# Simulated properties of FrMnCl3, polymorph S34

The nominal charges in FrMnCl3 are Fr +1, Mn +2 and Cl -1. A structure search gave the polymorphs and their orderings their names. “The learned potential” is the interatomic potential of that search. PET-MAD and PET-OMat are open learned potentials, and are named wherever they're used. Our DFT code, like VASP, is a plane-wave DFT code. r²SCAN+EpsX is a hybrid whose share of exact exchange is set by the crystal's calculated ε∞. These logs supplement a report on the compound, whose other calculations supply the inputs that aren't derived here.

S34, an ordered state, as partly relaxed in r²SCAN+rVV10 with no U, in fractional coordinates:
P1; a 7.297, b 7.297, c 12.000, α 89.9, β 89.9, γ 60.0
Fr 0.188 0.145 0.201
Fr 0.522 0.478 0.451
Fr 0.855 0.812 0.701
Fr 0.522 0.479 0.951
Mn 0.854 0.812 0.334
Mn 0.855 0.812 0.068
Mn 0.187 0.146 0.568
Mn 0.188 0.146 0.834
Cl 0.167 0.655 0.201
Cl 0.697 0.656 0.202
Cl 0.022 0.478 0.451
Cl 0.522 0.978 0.451
Cl 0.522 0.978 0.950
Cl 0.699 0.124 0.200
Cl 0.345 0.833 0.702
Cl 0.876 0.302 0.701
Cl 0.343 0.303 0.700
Cl 0.020 0.979 0.951
Cl 0.021 0.978 0.451
Cl 0.021 0.478 0.951
Fr has 12 Cl at 3.64–3.76 Å; Mn has 6 Cl at 2.52–2.55 Å.
By those neighbours, the Fr polyhedra share corners and faces with one another and form a three-dimensional network; the Mn polyhedra share corners and faces with one another and form a three-dimensional network. All the bonds between cations and anions together form a three-dimensional network.

A calculation below may use another cell or other axes, or relax the structure again.

## Magnetism of FrMnCl3, polymorph S34

These runs look for the magnetic ground state. They fix a Hubbard U, try several fillings of the open shells, and go on to compare spin orders where there are any to compare.

Starting structure, polymorph S34, from a relaxation in r²SCAN+rVV10 that didn't meet its tolerances
atoms  volume (Å³ an atom)
20     27.675

Our DFT code, linear response in r²SCAN+U, polymorph S34, in a first state, with U in = Mn 4.0 eV, cell repeated 1×1×1
Crystal: 20 atoms, lattice volume = 553.490 Å³
Mn (atom 12 and its equivalents): n₀ = 5.2001, χ₀ = -0.0473 eV⁻¹, χ = -0.0419 eV⁻¹, U = 2.742 eV
Mn (atom 13 and its equivalents): n₀ = 5.2005, χ₀ = -0.0474 eV⁻¹, χ = -0.0419 eV⁻¹, U = 2.746 eV
Mn (atom 14 and its equivalents): n₀ = 5.1996, χ₀ = -0.0472 eV⁻¹, χ = -0.0418 eV⁻¹, U = 2.735 eV
Mn (atom 15 and its equivalents): n₀ = 5.1997, χ₀ = -0.0472 eV⁻¹, χ = -0.0418 eV⁻¹, U = 2.737 eV

Our DFT code, linear response in r²SCAN+U, polymorph S34, in the lowest state of the search below, with U in = Mn 2.74 eV, cell repeated 1×1×1
Crystal: 20 atoms, lattice volume = 553.490 Å³
Mn (atom 12 and its equivalents): n₀ = 5.2239, χ₀ = -0.0556 eV⁻¹, χ = -0.0479 eV⁻¹, U = 2.900 eV
Mn (atom 13 and its equivalents): n₀ = 5.2243, χ₀ = -0.0557 eV⁻¹, χ = -0.0479 eV⁻¹, U = 2.904 eV
Mn (atom 14 and its equivalents): n₀ = 5.2234, χ₀ = -0.0555 eV⁻¹, χ = -0.0478 eV⁻¹, U = 2.894 eV
Mn (atom 15 and its equivalents): n₀ = 5.2235, χ₀ = -0.0555 eV⁻¹, χ = -0.0478 eV⁻¹, U = 2.895 eV

U by element, polymorph S34. The U used comes from the state before the last search, as the mean over that element's sites, and the last column is how far it moves when recalculated in that search's lowest state
element  U used (eV)  from             change (eV)
Mn       2.74         linear response  0.16

Occupation-matrix control in r²SCAN+U, polymorph S34, Mn with 5 electrons: 5 of 5 starts converged (the shell has 1 high-spin filling), and the lowest 5 are listed
start                        above lowest (eV an ion)  gap (eV)  moments (μB)
↑ z2 xz yz x2-y2 xy, ↓ none  0.0000                    4.08      Mn |m| 4.51 to 4.52
↑ xz yz xy, ↓ xz yz          2.4020                    3.76      Mn |m| 0.92 to 0.93
↑ xz yz x2-y2 xy, ↓ xz       2.5026                    0.70      Mn |m| 2.81 to 2.81
↑ xz yz x2-y2 xy, ↓ yz       2.5031                    0.69      Mn |m| 2.81 to 2.81
↑ xz yz xy, ↓ xz xy          3.7177                    2.09      Mn |m| 0.94 to 0.94

Our DFT code, U-ramping in r²SCAN+U, polymorph S34 (some columns)
ramp step   1: up U = 0.0000 eV  F+E_penalty+E_count = -87554.00872143 eV  (n_scf = 20, accepted)
ramp step   2: up U = 0.2500 eV  F+E_penalty+E_count = -87553.86021823 eV  (n_scf = 11, accepted)
ramp step   3: up U = 0.5000 eV  F+E_penalty+E_count = -87553.71476738 eV  (n_scf = 11, accepted)
ramp step   4: up U = 1.0000 eV  F+E_penalty+E_count = -87553.43277138 eV  (n_scf = 12, accepted)
ramp step   5: up U = 1.5000 eV  F+E_penalty+E_count = -87553.16224112 eV  (n_scf = 12, accepted)
ramp step   6: up U = 2.2500 eV  F+E_penalty+E_count = -87552.77690509 eV  (n_scf = 12, accepted)
ramp step   7: up U = 2.7400 eV  F+E_penalty+E_count = -87552.53776498 eV  (n_scf = 11, accepted)

The routes to the ground state at that U, polymorph S34. Each is named for its start, which the run is free to leave. The fillings tried have the nominal charge's count of electrons, or one within an electron of it. Where none of them beat the state that the search began with, an element's lowest filling is that state's
route                          E (eV)        gap (eV)  moments (μB)
lowest of all                  -87552.6267   5.055     Mn +4.49,-4.49,-4.49,+4.50
each element's lowest filling  -87552.53776  4.081     Mn +4.51,+4.51,+4.52,+4.52
Our code's search              -87552.6267   5.055     Mn +4.49,-4.49,-4.49,+4.50
U-ramping                      -87552.53776  4.081     Mn +4.51,+4.51,+4.52,+4.52

The state that goes on, after relaxation of the cell and atoms in r²SCAN+U+D4, polymorph S34
state      atoms  volume (Å³ an atom)  space group  E (eV)        gap (eV)  moments (μB)
filling 1  20     28.519               P6_3/mmc     -87554.45221  4.02      Mn +4.54,+4.54,+4.54,+4.54

The primitive cell to which the supercells and wavevectors below refer, and its spins, polymorph S34
a =  -3.6827  -6.3818   0.0052  (Å; length 7.368)
b =  -3.6829   6.3805  -0.0007  (Å; length 7.367)
c =  -0.0084   0.0010 -12.1357  (Å; length 12.136)
element  fractional position   moment (μB)
Mn       0.8542 0.1885 0.6660  +4.54
Mn       0.8542 0.1879 0.9328  +4.54
Mn       0.1871 0.8541 0.4328  +4.54
Mn       0.1876 0.8539 0.1661  +4.54

Collinear spin orders in r²SCAN+U, polymorph S34: the lowest 10 of 10, each against parallel spins in its own supercell (rows of the matrix on the primitive cell)
supercell    spins     above parallel (meV a primitive cell)  gap (eV)
100/010/001  uddu      -65.372                                4.96
100/010/002  uuduuddd  -54.843                                4.92
100/020/001  ududdudu  -52.730                                4.75
100/010/002  uuudduud  -49.338                                4.30
100/010/002  udududdu  -44.371                                4.33
100/010/001  uudd      -44.361                                4.91
100/020/001  udduduud  -39.050                                4.46
100/010/002  uuuuuddd  -38.503                                4.29
100/020/001  uuuudddd  -31.467                                4.72
100/010/001  udud      -23.400                                4.22

The order that is called the lowest from here on, polymorph S34
uddu in 100/010/001

Heisenberg fit, E = −Σ J s·s′ over pairs of unit spins within 7.0 Å, polymorph S34: 10 orders, rms energy 45.801 meV, rms miss of an order that is left out 1.288 meV
pair   distance (Å)  pairs a cell  J (meV)  error (meV)
Mn–Mn  3.24–3.24     2             -5.714   0.159
Mn–Mn  5.10–5.11     6             -3.659   0.056

Our DFT code, HSE06, polymorph S34, the lowest order, run in supercell 100/010/002
Crystal: 40 atoms, lattice volume = 1140.771 Å³
Magnetization: 0.0000 μB (220.0000 up, 220.0000 down)
Absolute magnetization: 38.8262 μB (∫|ρ↑−ρ↓|, with the PAW one-centre terms)
E sigma→0 (E₀):  -174914.474065 eV

Our DFT code, HSE06, polymorph S34, a rival (uuduuddd in 100/010/002), run in supercell 100/010/002
Crystal: 40 atoms, lattice volume = 1140.771 Å³
Magnetization: 0.0000 μB (220.0000 up, 220.0000 down)
Absolute magnetization: 39.0850 μB (∫|ρ↑−ρ↓|, with the PAW one-centre terms)
E sigma→0 (E₀):  -174914.441552 eV

That rival above the lowest order, polymorph S34. It is the closest among the orders that fit one supercell with the lowest, kept their moments before the hybrid and differ from it in the fitted pairs' alignments. The hybrid's difference is rounded to a hundredth of a meV
functional  meV a primitive cell
r²SCAN+U    10.529
HSE06       16.260

Classical Monte Carlo on the fitted couplings, without anisotropy, polymorph S34. The order parameter m is the root of the spins' share in their strongest wavevector, and the other columns are the largest cell's. χ is from the net moment's mean square with nothing subtracted, so in a cell with a net moment it grows with the cell
T (K)  m, 576 spins  m, 1024 spins  m, 3456 spins  C (k_B a spin)  χ (μB/T a spin)  net moment / saturation  wavevector
12.4   0.890         0.886          0.881          1.08            0.0286           0.004                    0 0 0
16.5   0.848         0.843          0.837          1.06            0.0254           0.005                    0 0 0
20.4   0.806         0.799          0.792          1.23            0.0245           0.005                    0 0 0
27.1   0.722         0.711          0.702          1.16            0.0277           0.006                    0 0 0
35.9   0.550         0.533          0.505          1.61            0.0324           0.008                    0 0 0
47.7   0.209         0.173          0.110          0.85            0.0312           0.009                    0.083 0 0
58.9   0.178         0.141          0.085          0.41            0.0341           0.010                    0 0.083 0
77     0.166         0.130          0.075          0.27            0.0305           0.011                    0.083 0 0.333

Peaks in that Monte Carlo, polymorph S34
spins  peak of m's variance (K)  maximum of smoothed C (K)  its height (k_B a spin)
576    40.63                     38.5                       2.01
1024   40.39                     35.9                       1.90
3456   40.26                     38.5                       1.88
peak of m's variance for 8 sets of couplings drawn from the fit's errors, each cooled through half as many temperatures, 576 spins (K): 40.47, 40.29, 41.06, 40.49, 40.7, 40.77, 40.35, 40.75
their standard deviation (K): 0.26
m at the lowest temperature (1.29 K), from the smallest cell to the largest: 0.989, 0.989, 0.989
the largest cell's strongest wavevector at the 53 temperatures below the peak: 0 0 0 at 53
its highest m there: 0.989

The lowest order after its own relaxation in r²SCAN+U+D4, polymorph S34
state         atoms  volume (Å³ an atom)  space group  E (eV)        gap (eV)  moments (μB)
lowest order  20     28.388               P6_3/mmc     -87554.51949  4.98      Mn +4.52,-4.52,-4.52,+4.52



Our DFT code, the lowest of the runs with spin–orbit coupling, polymorph S34. Fully relativistic potentials give this energy a zero of its own
Magnetization: |M| = 0.0000 μB,  M = (+0.0000, +0.0000, -0.0000) μB
E sigma→0 (E₀):  -87203.605912 eV
--- Hubbard shell moments (per corrected site; Tr N in electrons; μ in μ_B) ---
  shell 0 (Mn): Tr N=5.2236  μ_S=(+1.5458, +4.4841, -0.0147)  μ_L=(+0.0008, +0.0023, -0.0000)  μ=(+1.5466, +4.4864, -0.0147)
  shell 1 (Mn): Tr N=5.2236  μ_S=(-1.5458, -4.4841, +0.0147)  μ_L=(-0.0008, -0.0023, +0.0000)  μ=(-1.5466, -4.4864, +0.0147)
  shell 2 (Mn): Tr N=5.2236  μ_S=(-1.5458, -4.4841, +0.0147)  μ_L=(-0.0008, -0.0023, +0.0000)  μ=(-1.5466, -4.4864, +0.0147)
  shell 3 (Mn): Tr N=5.2236  μ_S=(+1.5458, +4.4841, -0.0147)  μ_L=(+0.0008, +0.0023, -0.0000)  μ=(+1.5466, +4.4864, -0.0147)

Our DFT code, high-frequency dielectric tensor by linear response in HSE06, polymorph S34, and the hybrid's share of exact exchange
  2.989   -0.000    0.000
 -0.000    2.989    0.000
  0.000    0.000    3.063
3 / trace = 3 / 9.042 = 0.332
Our DFT code warned that the k-mesh looks too coarse for this response.

On the structure relaxed in r2SCAN+EpsX+D4, polymorph S34 (20 atoms, P6_3/mmc, 27.933 Å³ an atom). The gaps are between the points of a coarse k-mesh, and so are upper limits
method and order                E (eV)        gap (eV)  net moment (μB)  moments (μB)
r2SCAN+EpsX+D4, lowest order    -87536.11531  7.483     0.0              Mn +4.55,-4.55,-4.55,+4.55
r2SCAN+EpsX+D4, parallel spins  -87536.03049  6.604     20.0             Mn +4.56,+4.56,+4.56,+4.56
HSE06+D4, lowest order          -87461.94342  5.509     0.0              Mn +4.48,-4.48,-4.48,+4.48

The lowest order's own cell after that relaxation, and its moments over 0.3 μB, polymorph S34
a =  -3.6620  -6.3443   0.0036  (Å; length 7.325)
b =  -3.6632   6.3435   0.0012  (Å; length 7.325)
c =  -0.0078  -0.0023 -12.0218  (Å; length 12.022)
element  fractional position   moment (μB)
Mn       0.8542 0.1878 0.6662  +4.55
Mn       0.8542 0.1878 0.9326  -4.55
Mn       0.1875 0.8545 0.4326  -4.55
Mn       0.1875 0.8545 0.1662  +4.55

### Limits

An order is the lowest only among the collinear ones that were tried, and on the one state of the open shells that they started from. Any temperature is for classical spins with fitted couplings. For an open f shell that isn't half filled, those leave out the shell's large anisotropy, and the temperature is no prediction.

## The Hubbard U of FrMnCl3, polymorph S34

Semilocal functionals spread the electrons of a partly filled d or f shell too far, because each electron partly repels itself. DFT+U adds a penalty on fractional occupations of that shell, and its strength U has to come from somewhere. Here it is calculated in two ways, in VASP 6.6.1 with r²SCAN.

The structure is polymorph S34. These are its lattice vectors in Å, and its atoms with their fractional coordinates:

```
   7.2993    0.0007   -0.0061
   3.6490    6.3192   -0.0104
   0.0056   -0.0094   12.0002
1 Cl 0.6554 0.1773 0.2005
2 Cl 0.6560 0.6465 0.2016
3 Cl 0.4778 0.4999 0.4505
4 Cl 0.9781 0.4996 0.4509
5 Cl 0.9780 0.4997 0.9503
6 Cl 0.1238 0.1773 0.1998
7 Cl 0.8327 0.8226 0.7016
8 Cl 0.3022 0.8223 0.7009
9 Cl 0.3032 0.3536 0.7000
10 Cl 0.9794 0.0003 0.9509
11 Cl 0.9784 0.0005 0.4509
12 Cl 0.4782 0.5004 0.9512
13 Mn 0.8121 0.3336 0.3340
14 Mn 0.8121 0.3334 0.0675
15 Mn 0.1457 0.6669 0.5676
16 Mn 0.1455 0.6663 0.8340
17 Fr 0.1449 0.6667 0.2009
18 Fr 0.4784 1.0000 0.4509
19 Fr 0.8117 0.3333 0.7009
20 Fr 0.4785 0.9998 0.9509
```

### The U that matches a hybrid functional

A hybrid functional removes part of the same self-interaction error as a U does, with no parameter for each element. So one way to fix U is to ask at which value r²SCAN+U leaves the same moment on the open shell as HSE06 does. That moment measures how far the shell's electrons are shared with its neighbours. All these runs have the cell of 20 atoms, a 2×2×1 k-mesh and a cutoff of 500 eV, so that they can be compared directly. The U has Dudarev's form, in which it stands for U − J. Every run starts from the orbitals at U = 4 eV, directly or through its neighbours in U, and is restarted if it doesn't settle, sometimes from free atoms. The inputs shown are excerpts, and the cycles shown are the last start's last. HSE06 has PRECFOCK = Fast. In the tables of moments, ion 13 is Mn, ion 14 is Mn, ion 15 is Mn, ion 16 is Mn.

#### r²SCAN+U at U = 0 eV

```
DAV:  10    -0.426106608830E+03   -0.33402E-04   -0.28357E-05  1640   0.766E-02    0.181E-02
DAV:  11    -0.426106624470E+03   -0.15640E-04   -0.12292E-05  1432   0.609E-02
   1 F= -.42610662E+03 E0= -.42610662E+03  d E =-.273185E-34  mag=    20.0000

 magnetization (x)
# of ion       s       p       d       f       tot
   13        0.022   0.021   4.358   0.000   4.401
   14        0.022   0.021   4.357   0.000   4.400
   15        0.022   0.021   4.359   0.000   4.401
   16        0.022   0.021   4.359   0.000   4.401
```

| Spin | Highest filled level (eV) | Lowest empty level (eV) |
| --- | --- | --- |
| 1 | 2.1198 | 5.6254 |
| 2 | 0.4870 | 4.6437 |

The gap is 4.6437 − (2.1198) = 2.5239 eV.

#### r²SCAN+U at U = 2 eV

```
DAV:  10    -0.423923440173E+03   -0.26151E-04   -0.31569E-05  1768   0.863E-02    0.137E-02
DAV:  11    -0.423923448764E+03   -0.85908E-05   -0.10108E-05  1432   0.641E-02
   1 F= -.42392345E+03 E0= -.42392345E+03  d E =-.976161E-58  mag=    20.0000

 magnetization (x)
# of ion       s       p       d       f       tot
   13        0.022   0.021   4.421   0.000   4.464
   14        0.022   0.021   4.420   0.000   4.463
   15        0.022   0.021   4.421   0.000   4.464
   16        0.022   0.021   4.421   0.000   4.464
```

| Spin | Highest filled level (eV) | Lowest empty level (eV) |
| --- | --- | --- |
| 1 | 1.7149 | 5.6304 |
| 2 | 0.4970 | 5.3175 |

The gap is 5.3175 − (1.7149) = 3.6026 eV.

#### r²SCAN+U at U = 4 eV

```
ENCUT = 500
LASPH = True
LMAXMIX = 6
EDIFF = 1.9999999999999998e-05
ISMEAR = 0
SIGMA = 0.03
ISPIN = 2
LDAU = True
LDAUTYPE = 2
LDAUL = -1 2 -1
LDAUU = 0 4 0
LDAUJ = 0 0 0
METAGGA = R2SCAN
ISTART = 0
ICHARG = 2
```

```
DAV:  17    -0.421938002887E+03    0.26980E-03   -0.10974E-04  2168   0.207E-01    0.303E-02
DAV:  18    -0.421938021628E+03   -0.18741E-04   -0.48231E-05  2008   0.685E-02
   1 F= -.42193802E+03 E0= -.42193802E+03  d E =-.536903E-32  mag=    19.9998

 magnetization (x)
# of ion       s       p       d       f       tot
   13        0.022   0.021   4.472   0.000   4.515
   14        0.022   0.021   4.472   0.000   4.514
   15        0.022   0.021   4.472   0.000   4.515
   16        0.022   0.021   4.472   0.000   4.515
```

| Spin | Highest filled level (eV) | Lowest empty level (eV) |
| --- | --- | --- |
| 1 | 1.3947 | 5.6407 |
| 2 | 0.5040 | 5.9411 |

The gap is 5.6407 − (1.3947) = 4.2460 eV.

#### r²SCAN+U at U = 6 eV

```
DAV:  11    -0.420116676844E+03    0.35287E-04   -0.10850E-04  2056   0.207E-01    0.131E-02
DAV:  12    -0.420116667268E+03    0.95766E-05   -0.99041E-06  1576   0.569E-02
   1 F= -.42011667E+03 E0= -.42011667E+03  d E =-.228427E-71  mag=    20.0000

 magnetization (x)
# of ion       s       p       d       f       tot
   13        0.022   0.021   4.514   0.000   4.557
   14        0.022   0.021   4.514   0.000   4.557
   15        0.022   0.021   4.515   0.000   4.558
   16        0.022   0.021   4.515   0.000   4.557
```

| Spin | Highest filled level (eV) | Lowest empty level (eV) |
| --- | --- | --- |
| 1 | 1.1491 | 5.6558 |
| 2 | 0.5095 | 6.4859 |

The gap is 5.6558 − (1.1491) = 4.5067 eV.

#### r²SCAN+U at U = 8 eV

```
DAV:   9    -0.418433370269E+03    0.72403E-03   -0.37933E-03  3096   0.922E-01    0.674E-02
DAV:  10    -0.418433365789E+03    0.44796E-05   -0.15644E-04  2440   0.128E-01
   1 F= -.41843337E+03 E0= -.41843337E+03  d E =-.559170E-29  mag=    20.0000

 magnetization (x)
# of ion       s       p       d       f       tot
   13        0.021   0.021   4.550   0.000   4.593
   14        0.021   0.021   4.550   0.000   4.592
   15        0.021   0.021   4.550   0.000   4.593
   16        0.021   0.021   4.550   0.000   4.593
```

| Spin | Highest filled level (eV) | Lowest empty level (eV) |
| --- | --- | --- |
| 1 | 0.9600 | 5.6725 |
| 2 | 0.5126 | 6.6252 |

The gap is 5.6725 − (0.9600) = 4.7125 eV.

#### r²SCAN+U at U = 10 eV

```
DAV:  10    -0.416868098144E+03    0.41345E-03   -0.21252E-03  3080   0.690E-01    0.687E-02
DAV:  11    -0.416868095192E+03    0.29524E-05   -0.70712E-05  1992   0.849E-02
   1 F= -.41686810E+03 E0= -.41686810E+03  d E =-.328691E-15  mag=    20.0000

 magnetization (x)
# of ion       s       p       d       f       tot
   13        0.021   0.021   4.581   0.000   4.623
   14        0.021   0.021   4.581   0.000   4.623
   15        0.021   0.021   4.581   0.000   4.623
   16        0.021   0.021   4.581   0.000   4.623
```

| Spin | Highest filled level (eV) | Lowest empty level (eV) |
| --- | --- | --- |
| 1 | 0.8176 | 5.6916 |
| 2 | 0.5149 | 6.6308 |

The gap is 5.6916 − (0.8176) = 4.8740 eV.

#### HSE06

```
ENCUT = 500
LASPH = True
LMAXMIX = 6
EDIFF = 7.999999999999999e-05
ISMEAR = 0
SIGMA = 0.03
ISPIN = 2
GGA = PE
LHFCALC = True
HFSCREEN = 0.20787
PRECFOCK = Fast
ISTART = 1
ICHARG = 0
```

```
DAV:   4    -0.126616220664E+03    0.19024E-04   -0.39329E-05  1288   0.971E-02    0.333E-02
DAV:   5    -0.126616211612E+03    0.90520E-05   -0.35098E-05  1248   0.800E-02
   1 F= -.12661621E+03 E0= -.12661621E+03  d E =-.490849E-25  mag=    20.0000

 magnetization (x)
# of ion       s       p       d       f       tot
   13        0.016   0.019   4.409   0.000   4.444
   14        0.016   0.019   4.409   0.000   4.444
   15        0.016   0.019   4.410   0.000   4.445
   16        0.016   0.019   4.410   0.000   4.445
```

| Spin | Highest filled level (eV) | Lowest empty level (eV) |
| --- | --- | --- |
| 1 | 1.1687 | 5.7944 |
| 2 | -0.0994 | 5.4708 |

The gap is 5.4708 − (1.1687) = 4.3021 eV.

#### Matching

The gap matches HSE06's at U = 4 + 2 × (4.3021 − 4.2460) / (4.5067 − 4.2460) = 4.43 eV. Between those runs, 0.1 eV of gap is worth 0.77 eV of U.

Mn's mean moment is 4.4095 μB in HSE06, and 4.3582 and 4.4207 at U = 0 and 2 eV. So U = 0 + 2 × (4.4095 − 4.3582) / (4.4207 − 4.3582) = 1.64 eV. Atom by atom the same working gives 1.62, 1.65, 1.65, 1.65, and those that match have a standard deviation of 0.01 eV. The moment changes by 0.0312 μB per eV there, so its last printed digit is worth 0.03 eV. In quadrature these give ± 0.03 eV, which is numerical only.

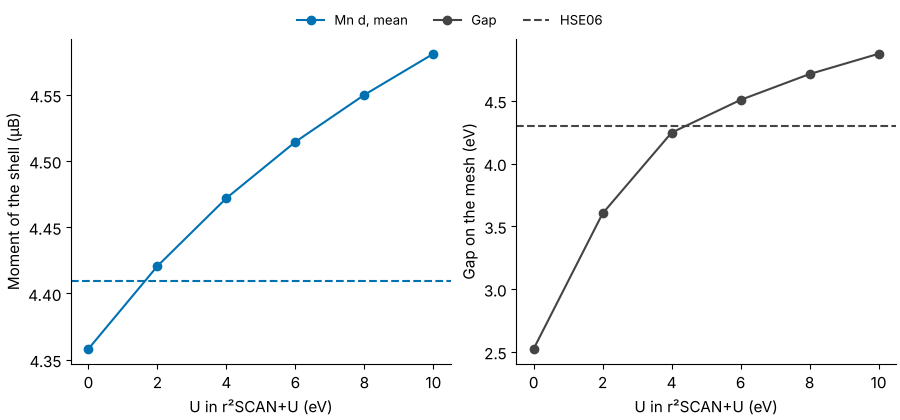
The open shell's moment (left) and the gap (right) in r²SCAN+U against U. The dashed lines are HSE06's values on the same cell and k-mesh.

### Linear response

The exact energy is straight between whole numbers of electrons, and a semilocal functional's is curved. DFT+U assumes that the same should hold for one shell. Linear response measures that curvature. The levels of one atom's shell are lowered by a small amount α, and the shell's electrons N are counted. With the density held the answer is χ₀ = dN/dα, which comes from the orbitals mixing anew, and in a metal also from their refilling. Once the density is self-consistent it is χ, which the electrons' repulsion has made smaller. Then U = 1/χ − 1/χ₀. In VASP the shift is LDAUTYPE = 3, whose LDAUU and LDAUJ lower the two spins' levels. It can't be joined with a U, so the state that answers is plain r²SCAN's. A meta-GGA's potential depends on the kinetic-energy density too, so that is held along with the density. The occupation matrices are held with them, which is why the bare count is read from the table of charges. Only the shifted atom's own answer is inverted, and not the matrix over all sites.

#### Mn (atom 13), in a cell of 20 atoms

The cell is the primitive one, which puts the shifted atom's nearest image 7.3 Å away, and the k-mesh is 3×3×2. The shifted atom is made a species of its own, so these outputs number the ions anew, with it as ion 1. Of the other Mn, ion 18 lies 3.2 Å from it, ion 19 lies 5.06 Å from it, ion 20 lies 7.33 Å from it.

The main lines of the ground state's input and its cycles, both from its last start if it needed several, the shell's occupation matrix for each spin, and the charges and moments:

```
ENCUT = 500
LASPH = True
LMAXMIX = 6
EDIFF = 4e-07
ISMEAR = 0
SIGMA = 0.03
ISPIN = 2
METAGGA = R2SCAN
LDAU = True
LDAUTYPE = 3
LDAUL = 2 -1 -1 2
LDAUU = 0 0 0 0
LDAUJ = 0 0 0 0
ISTART = 0
ICHARG = 2
```

```
       N       E                     dE             d eps       ncg     rms          rms(c)
DAV:   1     0.250373582613E+04    0.25037E+04   -0.73727E+04  5560   0.146E+03
DAV:   2     0.105251975432E+03   -0.23985E+04   -0.22763E+04  7784   0.816E+02
DAV:   3    -0.404111707445E+03   -0.50936E+03   -0.47543E+03  9056   0.413E+02
DAV:   4    -0.474488027011E+03   -0.70376E+02   -0.67272E+02  8784   0.209E+02
DAV:   5    -0.482627818266E+03   -0.81398E+01   -0.79169E+01  9376   0.627E+01
DAV:   6    -0.483706485226E+03   -0.10787E+01   -0.10523E+01  9480   0.167E+01    0.288E+01
DAV:   7    -0.428211715752E+03    0.55495E+02   -0.47707E+01  7616   0.703E+01    0.102E+01
DAV:   8    -0.426630665431E+03    0.15811E+01   -0.11352E+01  9048   0.282E+01    0.730E+00
DAV:   9    -0.426158151359E+03    0.47251E+00   -0.25360E+00  9048   0.150E+01    0.477E+00
DAV:  10    -0.426134829174E+03    0.23322E-01   -0.83696E-01  8872   0.596E+00    0.289E+00
DAV:  11    -0.426193016085E+03   -0.58187E-01   -0.35940E-01  7864   0.949E+00    0.935E-01
DAV:  12    -0.426184913831E+03    0.81023E-02   -0.43516E-02  8824   0.218E+00    0.577E-01
DAV:  13    -0.426185392243E+03   -0.47841E-03   -0.14099E-02  9120   0.124E+00    0.268E-01
DAV:  14    -0.426185769989E+03   -0.37775E-03   -0.24956E-03  9008   0.358E-01    0.174E-01
DAV:  15    -0.426185829827E+03   -0.59838E-04   -0.90773E-04  9168   0.247E-01    0.924E-02
DAV:  16    -0.426185597332E+03    0.23250E-03   -0.25912E-04  8872   0.105E-01    0.502E-02
DAV:  17    -0.426185397855E+03    0.19948E-03   -0.69658E-05  9360   0.509E-02    0.226E-02
DAV:  18    -0.426185333710E+03    0.64146E-04   -0.17835E-05  8848   0.408E-02    0.133E-02
DAV:  19    -0.426185372560E+03   -0.38850E-04   -0.75969E-06  8408   0.151E-02    0.833E-03
DAV:  20    -0.426185381743E+03   -0.91834E-05   -0.67808E-07  4560   0.874E-03    0.406E-03
DAV:  21    -0.426185388513E+03   -0.67693E-05   -0.44327E-07  4336   0.125E-02    0.150E-03
DAV:  22    -0.426185391572E+03   -0.30596E-05   -0.58219E-07  4216   0.849E-03    0.867E-04
DAV:  23    -0.426185389409E+03    0.21637E-05   -0.33413E-07  4024   0.106E-02    0.751E-04
DAV:  24    -0.426185390338E+03   -0.92981E-06   -0.22457E-07  3816   0.832E-03    0.336E-04
DAV:  25    -0.426185391045E+03   -0.70701E-06   -0.18247E-07  3792   0.681E-03    0.329E-04
DAV:  26    -0.426185391046E+03   -0.66211E-09   -0.16087E-07  3600   0.642E-03
   1 F= -.42618539E+03 E0= -.42618539E+03  d E =-.110748E-14  mag=    20.0000
```

```
spin component  1
  0.9071  0.0000 -0.0000  0.0106  0.0000
  0.0000  0.9149  0.0000  0.0000  0.0106
 -0.0000  0.0000  0.8984 -0.0000  0.0000
  0.0106  0.0000 -0.0000  0.9150  0.0000
  0.0000  0.0106  0.0000  0.0000  0.9071
spin component  2
  0.0293  0.0002 -0.0001  0.0224  0.0001
  0.0002  0.0472  0.0001  0.0002  0.0226
 -0.0001  0.0001  0.0150 -0.0000  0.0000
  0.0224  0.0002 -0.0000  0.0472  0.0002
  0.0001  0.0226  0.0000  0.0002  0.0295
```

```
 total charge
# of ion       s       p       d       f       tot
    1        2.081   6.029   4.689   0.006  12.805
   18        2.081   6.030   4.689   0.006  12.806
   19        2.081   6.029   4.689   0.006  12.805
   20        2.081   6.029   4.689   0.006  12.805

 magnetization (x)
# of ion       s       p       d       f       tot
    1        0.022   0.021   4.358   0.000   4.401
   18        0.022   0.021   4.357   0.000   4.400
   19        0.022   0.021   4.358   0.000   4.401
   20        0.022   0.021   4.358   0.000   4.401
```

The two traces add to 4.5425 + 0.1682 = 4.7107 d electrons. The table of charges is a slightly different projection, and has 4.689. A run with the density held has this input, and a self-consistent one ICHARG = 1 in place of 11:

```
ENCUT = 500
LASPH = True
LMAXMIX = 6
EDIFF = 4e-07
ISMEAR = 0
SIGMA = 0.03
ISPIN = 2
METAGGA = R2SCAN
LDAU = True
LDAUTYPE = 3
LDAUL = 2 -1 -1 2
LDAUU = 0.4 0.0 0.0 0.0
LDAUJ = 0.4 0.0 0.0 0.0
ISTART = 1
ICHARG = 11
```

With the density held, and LDAUU = 0 and LDAUJ = 0, which should give back the ground state:

```
DAV:   5    -0.426185391032E+03   -0.66975E-08   -0.68423E-08  3312   0.405E-03
DAV:   6    -0.426185391038E+03   -0.61555E-08   -0.60081E-08  3264   0.381E-03
   1 F= -.42618539E+03 E0= -.42618539E+03  d E =-.797174E-89  mag=    20.0000

 total charge
# of ion       s       p       d       f       tot
    1        2.081   6.029   4.689   0.006  12.805
   18        2.081   6.030   4.689   0.006  12.806
   19        2.081   6.029   4.689   0.006  12.805
   20        2.081   6.029   4.689   0.006  12.805

 magnetization (x)
# of ion       s       p       d       f       tot
    1        0.022   0.021   4.358   0.000   4.401
   18        0.022   0.021   4.357   0.000   4.400
   19        0.022   0.021   4.358   0.000   4.401
   20        0.022   0.021   4.358   0.000   4.401
```

With the density held, and LDAUU = 0.4 and LDAUJ = 0.4:

```
DAV:   5    -0.428076008774E+03   -0.89287E-07   -0.89592E-07  4048   0.137E-02
DAV:   6    -0.428076008831E+03   -0.57302E-07   -0.57156E-07  3560   0.826E-03
   1 F= -.42807601E+03 E0= -.42807601E+03  d E =-.901468E-15  mag=    20.0000

 total charge
# of ion       s       p       d       f       tot
    1        2.081   6.029   4.721   0.006  12.837
   18        2.081   6.030   4.689   0.006  12.806
   19        2.081   6.029   4.688   0.006  12.804
   20        2.081   6.029   4.689   0.006  12.805

 magnetization (x)
# of ion       s       p       d       f       tot
    1        0.022   0.021   4.357   0.000   4.400
   18        0.022   0.021   4.357   0.000   4.400
   19        0.022   0.021   4.358   0.000   4.401
   20        0.022   0.021   4.358   0.000   4.401
```

With the density held, and LDAUU = -0.4 and LDAUJ = -0.4:

```
DAV:   5    -0.424307425287E+03   -0.79988E-07   -0.79609E-07  3912   0.131E-02
DAV:   6    -0.424307425338E+03   -0.50615E-07   -0.50876E-07  3784   0.830E-03
   1 F= -.42430743E+03 E0= -.42430743E+03  d E =-.440671E-12  mag=    20.0000

 total charge
# of ion       s       p       d       f       tot
    1        2.081   6.029   4.658   0.006  12.774
   18        2.081   6.030   4.689   0.006  12.806
   19        2.082   6.029   4.689   0.006  12.805
   20        2.081   6.029   4.689   0.006  12.805

 magnetization (x)
# of ion       s       p       d       f       tot
    1        0.022   0.021   4.355   0.000   4.398
   18        0.022   0.021   4.357   0.000   4.400
   19        0.022   0.021   4.358   0.000   4.401
   20        0.022   0.021   4.358   0.000   4.401
```

Self-consistent, with LDAUU = 0.4 and LDAUJ = 0.4:

```
DAV:  12    -0.428073019599E+03   -0.11683E-05   -0.13994E-07  3312   0.745E-03    0.230E-04
DAV:  13    -0.428073019858E+03   -0.25980E-06   -0.13584E-07  3408   0.476E-03
   1 F= -.42807302E+03 E0= -.42807302E+03  d E =-.323317E-12  mag=    20.0000

spin component  1
  0.9088  0.0000 -0.0000  0.0103  0.0000
  0.0000  0.9165  0.0000  0.0000  0.0103
 -0.0000  0.0000  0.9004 -0.0000  0.0000
  0.0103  0.0000 -0.0000  0.9165  0.0000
  0.0000  0.0103  0.0000  0.0000  0.9089
spin component  2
  0.0310  0.0002 -0.0001  0.0236  0.0001
  0.0002  0.0498  0.0001  0.0002  0.0238
 -0.0001  0.0001  0.0158 -0.0000  0.0000
  0.0236  0.0002 -0.0000  0.0497  0.0002
  0.0001  0.0238  0.0000  0.0002  0.0311
```

The traces are 4.5511 + 0.1774 = 4.7285.

Self-consistent, with LDAUU = -0.4 and LDAUJ = -0.4:

```
DAV:  12    -0.424304886500E+03    0.14059E-05   -0.15908E-07  3312   0.712E-03    0.257E-04
DAV:  13    -0.424304886294E+03    0.20584E-06   -0.10832E-07  3328   0.465E-03
   1 F= -.42430489E+03 E0= -.42430489E+03  d E =-.284493E-14  mag=    20.0000

spin component  1
  0.9052  0.0000 -0.0000  0.0108  0.0000
  0.0000  0.9133  0.0000  0.0000  0.0109
 -0.0000  0.0000  0.8963 -0.0000  0.0000
  0.0108  0.0000 -0.0000  0.9133  0.0000
  0.0000  0.0109  0.0000  0.0000  0.9053
spin component  2
  0.0278  0.0002 -0.0001  0.0213  0.0001
  0.0002  0.0448  0.0001  0.0002  0.0215
 -0.0001  0.0001  0.0142 -0.0000  0.0000
  0.0213  0.0002 -0.0000  0.0448  0.0002
  0.0001  0.0215  0.0000  0.0002  0.0279
```

The traces are 4.5334 + 0.1595 = 4.6929.

With the density held, and LDAUU = 0.2 and LDAUJ = 0.2:

```
DAV:   5    -0.427129090438E+03   -0.59717E-07   -0.59738E-07  3408   0.111E-02
DAV:   6    -0.427129090478E+03   -0.39883E-07   -0.39985E-07  3312   0.771E-03
   1 F= -.42712909E+03 E0= -.42712909E+03  d E =-.397749E-13  mag=    20.0000

 total charge
# of ion       s       p       d       f       tot
    1        2.081   6.029   4.705   0.006  12.821
   18        2.081   6.030   4.689   0.006  12.806
   19        2.081   6.029   4.688   0.006  12.804
   20        2.081   6.029   4.689   0.006  12.805

 magnetization (x)
# of ion       s       p       d       f       tot
    1        0.022   0.021   4.358   0.000   4.401
   18        0.022   0.021   4.357   0.000   4.400
   19        0.022   0.021   4.358   0.000   4.401
   20        0.022   0.021   4.358   0.000   4.401
```

With the density held, and LDAUU = -0.2 and LDAUJ = -0.2:

```
DAV:   5    -0.425244851397E+03   -0.61755E-07   -0.61667E-07  3648   0.111E-02
DAV:   6    -0.425244851438E+03   -0.41484E-07   -0.41652E-07  3320   0.822E-03
   1 F= -.42524485E+03 E0= -.42524485E+03  d E =-.701512E-19  mag=    20.0000

 total charge
# of ion       s       p       d       f       tot
    1        2.081   6.029   4.673   0.006  12.790
   18        2.081   6.030   4.689   0.006  12.806
   19        2.081   6.029   4.689   0.006  12.805
   20        2.081   6.029   4.689   0.006  12.805

 magnetization (x)
# of ion       s       p       d       f       tot
    1        0.022   0.021   4.356   0.000   4.399
   18        0.022   0.021   4.357   0.000   4.400
   19        0.022   0.021   4.358   0.000   4.401
   20        0.022   0.021   4.358   0.000   4.401
```

Self-consistent, with LDAUU = 0.2 and LDAUJ = 0.2:

```
DAV:   9    -0.427128305834E+03   -0.56338E-06   -0.12071E-06  4264   0.121E-02    0.161E-03
DAV:  10    -0.427128306130E+03   -0.29554E-06   -0.30961E-07  3576   0.867E-03
   1 F= -.42712831E+03 E0= -.42712831E+03  d E =-.237119E-11  mag=    20.0000

spin component  1
  0.9080  0.0000 -0.0000  0.0104  0.0000
  0.0000  0.9157  0.0000  0.0000  0.0105
 -0.0000  0.0000  0.8994 -0.0000  0.0000
  0.0104  0.0000 -0.0000  0.9158  0.0000
  0.0000  0.0105  0.0000  0.0000  0.9080
spin component  2
  0.0301  0.0002 -0.0001  0.0230  0.0001
  0.0002  0.0484  0.0001  0.0002  0.0232
 -0.0001  0.0001  0.0154 -0.0000  0.0000
  0.0230  0.0002 -0.0000  0.0484  0.0002
  0.0001  0.0232  0.0000  0.0002  0.0303
```

The traces are 4.5469 + 0.1726 = 4.7195.

Self-consistent, with LDAUU = -0.2 and LDAUJ = -0.2:

```
DAV:   9    -0.425244256150E+03    0.43538E-06   -0.14054E-06  4424   0.111E-02    0.179E-03
DAV:  10    -0.425244256183E+03   -0.33277E-07   -0.35490E-07  3576   0.699E-03
   1 F= -.42524426E+03 E0= -.42524426E+03  d E =-.408131E-19  mag=    20.0000

spin component  1
  0.9062  0.0000 -0.0000  0.0107  0.0000
  0.0000  0.9141  0.0000  0.0000  0.0107
 -0.0000  0.0000  0.8973 -0.0000  0.0000
  0.0107  0.0000 -0.0000  0.9142  0.0000
  0.0000  0.0107  0.0000  0.0000  0.9062
spin component  2
  0.0285  0.0002 -0.0001  0.0219  0.0001
  0.0002  0.0460  0.0001  0.0002  0.0220
 -0.0001  0.0001  0.0146 -0.0000  0.0000
  0.0219  0.0002 -0.0000  0.0459  0.0002
  0.0001  0.0220  0.0000  0.0002  0.0287
```

The traces are 4.5380 + 0.1637 = 4.7017.

With the density held, and LDAUU = 0.4 and LDAUJ = -0.4:

```
DAV:   5    -0.427941271391E+03   -0.85722E-07   -0.85739E-07  3904   0.133E-02
DAV:   6    -0.427941271445E+03   -0.54013E-07   -0.53977E-07  3784   0.816E-03
   1 F= -.42794127E+03 E0= -.42794127E+03  d E =-.145733E-15  mag=    20.0000

 total charge
# of ion       s       p       d       f       tot
    1        2.081   6.029   4.691   0.006  12.807
   18        2.081   6.030   4.689   0.006  12.806
   19        2.081   6.029   4.689   0.006  12.805
   20        2.081   6.029   4.689   0.006  12.805

 magnetization (x)
# of ion       s       p       d       f       tot
    1        0.022   0.021   4.388   0.000   4.431
   18        0.022   0.021   4.357   0.000   4.400
   19        0.022   0.020   4.358   0.000   4.401
   20        0.022   0.021   4.358   0.000   4.401
```

With the density held, and LDAUU = -0.4 and LDAUJ = 0.4:

```
DAV:   5    -0.424442162670E+03   -0.83579E-07   -0.83462E-07  4056   0.135E-02
DAV:   6    -0.424442162724E+03   -0.53988E-07   -0.54055E-07  3560   0.840E-03
   1 F= -.42444216E+03 E0= -.42444216E+03  d E =-.209715E-11  mag=    20.0000

 total charge
# of ion       s       p       d       f       tot
    1        2.081   6.029   4.688   0.006  12.805
   18        2.081   6.030   4.689   0.006  12.806
   19        2.081   6.029   4.688   0.006  12.805
   20        2.081   6.029   4.689   0.006  12.805

 magnetization (x)
# of ion       s       p       d       f       tot
    1        0.022   0.021   4.324   0.000   4.367
   18        0.022   0.021   4.357   0.000   4.400
   19        0.022   0.021   4.358   0.000   4.402
   20        0.022   0.021   4.358   0.000   4.401
```

Self-consistent, with LDAUU = 0.4 and LDAUJ = -0.4:

```
DAV:  11    -0.427941625538E+03   -0.55665E-06   -0.21587E-07  3336   0.728E-03    0.571E-04
DAV:  12    -0.427941625690E+03   -0.15171E-06   -0.31602E-07  3496   0.660E-03
   1 F= -.42794163E+03 E0= -.42794163E+03  d E =-.502657E-14  mag=    20.0000

spin component  1
  0.9103  0.0000 -0.0000  0.0102  0.0000
  0.0000  0.9178  0.0000  0.0000  0.0102
 -0.0000  0.0000  0.9019 -0.0000  0.0000
  0.0102  0.0000 -0.0000  0.9179  0.0000
  0.0000  0.0102  0.0000  0.0000  0.9103
spin component  2
  0.0266  0.0002 -0.0001  0.0205  0.0001
  0.0002  0.0429  0.0001  0.0002  0.0206
 -0.0001  0.0001  0.0135 -0.0000  0.0000
  0.0205  0.0002 -0.0000  0.0429  0.0002
  0.0001  0.0206  0.0000  0.0002  0.0267
```

The traces are 4.5582 + 0.1526 = 4.7108.

Self-consistent, with LDAUU = -0.4 and LDAUJ = 0.4:

```
DAV:   9    -0.424442357747E+03    0.17427E-06   -0.88035E-07  4176   0.106E-02    0.162E-03
DAV:  10    -0.424442357756E+03   -0.90586E-08   -0.25434E-07  3816   0.709E-03
   1 F= -.42444236E+03 E0= -.42444236E+03  d E =-.347571E-72  mag=    20.0000

spin component  1
  0.9036  0.0000 -0.0000  0.0110  0.0000
  0.0000  0.9117  0.0000  0.0000  0.0110
 -0.0000  0.0000  0.8945 -0.0000  0.0000
  0.0110  0.0000 -0.0000  0.9118  0.0000
  0.0000  0.0110  0.0000  0.0000  0.9037
spin component  2
  0.0325  0.0002 -0.0001  0.0247  0.0001
  0.0002  0.0521  0.0001  0.0002  0.0249
 -0.0001  0.0001  0.0166 -0.0000  0.0000
  0.0247  0.0002 -0.0000  0.0521  0.0002
  0.0001  0.0249  0.0000  0.0002  0.0327
```

The traces are 4.5253 + 0.1860 = 4.7113.

For shifts of ±0.4 eV, χ₀ = (4.721 − 4.658) / 0.8 = 0.07875 and χ = (4.7285 − 4.6929) / 0.8 = 0.04450 electrons per eV. So U = 1/χ − 1/χ₀ = 22.47 − 12.70 = 9.77 eV, which the rounding of the printed numbers leaves uncertain by 0.12.

The energy falls by Nα + χα²/2, so the last cycles' energies give the same quantities by another road: χ₀ = (2 × (-426.1853910) − (-428.0760088) − (-424.3074253)) / 0.4² = 0.07908, and χ = (2 × (-426.1853910) − (-428.0730199) − (-424.3048863)) / 0.4² = 0.04453. From these U = 9.81 eV.

For shifts of ±0.2 eV, χ₀ = (4.705 − 4.673) / 0.4 = 0.08000 and χ = (4.7195 − 4.7017) / 0.4 = 0.04450 electrons per eV. So U = 1/χ − 1/χ₀ = 22.47 − 12.50 = 9.97 eV, which the rounding of the printed numbers leaves uncertain by 0.23.

The energy falls by Nα + χα²/2, so the last cycles' energies give the same quantities by another road: χ₀ = (2 × (-426.1853910) − (-427.1290905) − (-425.2448514)) / 0.2² = 0.07900, and χ = (2 × (-426.1853910) − (-427.1283061) − (-425.2442562)) / 0.2² = 0.04451. From these U = 9.81 eV.

For Hund's J the two spins are counted apart. With the density held they are half the sum and half the difference of the charge and the moment.

| Run | Lowering of ↑ (eV) | Of ↓ (eV) | ↑ electrons | ↓ electrons |
| --- | --- | --- | --- | --- |
| bare | 0.4 | 0.4 | 4.5390 | 0.1820 |
| bare | -0.4 | -0.4 | 4.5065 | 0.1515 |
| bare | 0.4 | -0.4 | 4.5395 | 0.1515 |
| bare | -0.4 | 0.4 | 4.5060 | 0.1820 |
| screened | 0.4 | 0.4 | 4.5511 | 0.1774 |
| screened | -0.4 | -0.4 | 4.5334 | 0.1595 |
| screened | 0.4 | -0.4 | 4.5582 | 0.1526 |
| screened | -0.4 | 0.4 | 4.5253 | 0.1860 |

Half the sum of the two kinds of shift's slopes is the answer to ↑ alone, and half their difference that to ↓ alone. With a row for each spin that answers and a column for each that is shifted, χ₀ = [[0.0412, -0.0006], [0.0000, 0.0381]] and χ = [[0.0316, -0.0095], [-0.0097, 0.0321]]. Then f = χ⁻¹ − χ₀⁻¹ = [[10.53, 9.91], [10.51, 8.07]] eV, and J = (f↑↓ + f↓↑ − f↑↑ − f↓↓) / 4 = 0.45 eV. With no numerical error f↑↓ and f↓↑ would be equal. That formula weighs the two spins equally. Under opposite shifts they really change by a = 0.0411 and b = -0.0417 per eV, and with those weights J = −((f↑↑ − f↓↑)a + (f↑↓ − f↓↓)b) / (2(a − b)) = 0.46 eV. The latter is the one quoted, and moving the printed numbers at random by their rounding moves it by 0.084 eV.

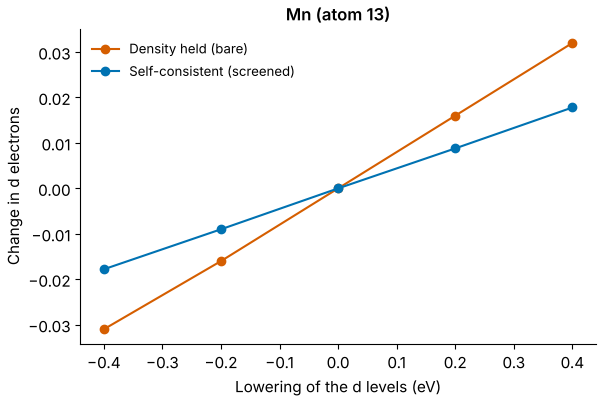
The electrons that one atom's shell gains as its levels are lowered, in the cell of 20 atoms. U is the inverse slope of the screened line less that of the bare one.

#### Results of the linear response

Mn (atom 13) has U = 9.77 eV in the cell of 20 atoms, from the counts. Its errors are 0.12 eV from the printed digits, 0.04 eV from the difference between counts and energies, 0.00 eV from halving the shift (by the energies), or 0.12 eV in quadrature. Its J is 0.46 ± 0.08 eV, with 0.08 from the printed digits, 0.00 from the weighting of the spins.

### The U that is adopted

All of this crystal's polymorphs share one U for each element, so that their results can be compared. It was fixed on polymorph S46, and is rounded to 0.1 eV. Mn takes the U that matches HSE06's moment, since a d shell's sharing of electrons with its neighbours sets bond lengths and magnetic couplings.

| Element | U (eV) | Fixed by |
| --- | --- | --- |
| Mn | 1.6 | HSE06's moment |

That U was fixed without the runs above, on state S46 of polymorph S46, which gave this scan.

| Functional | Mn d, mean (μB) | Gap (eV) |
| --- | --- | --- |
| r²SCAN+U, U = 0 eV | 4.343 | 2.364 |
| r²SCAN+U, U = 2 eV | 4.407 | 3.415 |
| r²SCAN+U, U = 4 eV | 4.460 | 4.338 |
| r²SCAN+U, U = 6 eV | 4.505 | 4.925 |
| r²SCAN+U, U = 8 eV | 4.542 | 5.111 |
| r²SCAN+U, U = 10 eV | 4.574 | 5.255 |
| HSE06 | 4.395 | 4.122 |

#### Matching, in state S46

The gap matches HSE06's at U = 2 + 2 × (4.1224 − 3.4152) / (4.3375 − 3.4152) = 3.53 eV. Between those runs, 0.1 eV of gap is worth 0.22 eV of U.

Mn's mean moment is 4.3950 μB in HSE06, and 4.3428 and 4.4073 at U = 0 and 2 eV. So U = 0 + 2 × (4.3950 − 4.3428) / (4.4073 − 4.3428) = 1.62 eV. Atom by atom the same working gives 1.62, 1.62, 1.63, 1.60, and those that match have a standard deviation of 0.01 eV. The moment changes by 0.0323 μB per eV there, so its last printed digit is worth 0.03 eV. In quadrature these give ± 0.03 eV, which is numerical only.

### Wall times of this state's scan and responses

```
VASP, r²SCAN+U at U = 4 eV, begun from free atoms: 20 atoms, 2×2×1 k-mesh, 167 s with any restarts, on 16 CPU cores (AMD EPYC)
VASP, r²SCAN+U at U = 2 eV, begun from another U's orbitals: 20 atoms, 2×2×1 k-mesh, 100 s with any restarts, on 16 CPU cores (AMD EPYC)
VASP, r²SCAN+U at U = 0 eV, begun from another U's orbitals: 20 atoms, 2×2×1 k-mesh, 94 s with any restarts, on 16 CPU cores (AMD EPYC)
VASP, r²SCAN+U at U = 6 eV, begun from another U's orbitals: 20 atoms, 2×2×1 k-mesh, 115 s with any restarts, on 16 CPU cores (AMD EPYC)
VASP, r²SCAN+U at U = 8 eV, begun from another U's orbitals: 20 atoms, 2×2×1 k-mesh, 98 s with any restarts, on 16 CPU cores (AMD EPYC)
VASP, r²SCAN+U at U = 10 eV, begun from another U's orbitals: 20 atoms, 2×2×1 k-mesh, 125 s with any restarts, on 16 CPU cores (AMD EPYC)
VASP, HSE06, begun from r²SCAN+U's orbitals: 20 atoms, 2×2×1 k-mesh, 1123 s with any restarts, on 16 CPU cores (AMD EPYC)
VASP, r²SCAN's ground state, from free atoms: 20 atoms, 3×3×2 k-mesh, 529 s with any restarts, on 16 CPU cores (Intel(R) Xeon(R) Processor)
VASP, r²SCAN, with the density held, after a shift of 0 eV on atom 13: 20 atoms, 3×3×2 k-mesh, 67 s with any restarts, on 16 CPU cores (Intel(R) Xeon(R) Processor)
VASP, r²SCAN, with the density held, after a shift of 0.4 eV on atom 13: 20 atoms, 3×3×2 k-mesh, 93 s with any restarts, on 16 CPU cores (Intel(R) Xeon(R) Processor)
VASP, r²SCAN, with the density held, after a shift of -0.4 eV on atom 13: 20 atoms, 3×3×2 k-mesh, 95 s with any restarts, on 16 CPU cores (Intel(R) Xeon(R) Processor)
VASP, r²SCAN, self-consistent, after a shift of 0.4 eV on atom 13: 20 atoms, 3×3×2 k-mesh, 235 s with any restarts, on 16 CPU cores (Intel(R) Xeon(R) Processor)
VASP, r²SCAN, self-consistent, after a shift of -0.4 eV on atom 13: 20 atoms, 3×3×2 k-mesh, 193 s with any restarts, on 16 CPU cores (Intel(R) Xeon(R) Processor)
VASP, r²SCAN, with the density held, after a shift of 0.2 eV on atom 13: 20 atoms, 3×3×2 k-mesh, 91 s with any restarts, on 16 CPU cores (Intel(R) Xeon(R) Processor)
VASP, r²SCAN, with the density held, after a shift of -0.2 eV on atom 13: 20 atoms, 3×3×2 k-mesh, 85 s with any restarts, on 16 CPU cores (Intel(R) Xeon(R) Processor)
VASP, r²SCAN, self-consistent, after a shift of 0.2 eV on atom 13: 20 atoms, 3×3×2 k-mesh, 195 s with any restarts, on 16 CPU cores (Intel(R) Xeon(R) Processor)
VASP, r²SCAN, self-consistent, after a shift of -0.2 eV on atom 13: 20 atoms, 3×3×2 k-mesh, 202 s with any restarts, on 16 CPU cores (Intel(R) Xeon(R) Processor)
VASP, r²SCAN, with the density held, after opposite shifts of 0.4 eV on atom 13: 20 atoms, 3×3×2 k-mesh, 100 s with any restarts, on 16 CPU cores (Intel(R) Xeon(R) Processor)
VASP, r²SCAN, with the density held, after opposite shifts of -0.4 eV on atom 13: 20 atoms, 3×3×2 k-mesh, 104 s with any restarts, on 16 CPU cores (Intel(R) Xeon(R) Processor)
VASP, r²SCAN, self-consistent, after opposite shifts of 0.4 eV on atom 13: 20 atoms, 3×3×2 k-mesh, 234 s with any restarts, on 16 CPU cores (Intel(R) Xeon(R) Processor)
VASP, r²SCAN, self-consistent, after opposite shifts of -0.4 eV on atom 13: 20 atoms, 3×3×2 k-mesh, 196 s with any restarts, on 16 CPU cores (Intel(R) Xeon(R) Processor)
```

### Limits

The open shells' moments start parallel. That need not be the lowest spin order, so gaps in another order or on another k-mesh will differ. There is no spin–orbit coupling, and the atoms are held where r²SCAN+rVV10 put them. The runs leave out rVV10. A U belongs to the projectors on which it acts, here those of VASP's Mn_sv_GW, and doesn't carry over to another code or another PAW file. Only the atoms named were shifted. Any other kind of site may answer differently, which the errors leave out. A matched U is a fit to HSE06, and the linear response's is a curvature of r²SCAN's energy, so the two need not agree, and neither's error covers their difference. The response is from one cell only, whose size is untested, for Mn (atom 13). The adopted U was fixed earlier, on state S46 of polymorph S46, and can differ from this state's.

## Charges and bonding of FrMnCl3 in polymorph S34

It is one ordered structure, in space group P1.

Bader's analysis divides space at the surfaces across which the electron density has no gradient, so that each nucleus has a basin. The basins were found in the density of all electrons, rebuilt from the projector-augmented waves, with the weights of Yu and Trinkle in critic2. The smooth valence density was then added up in them, since a grid can't resolve the cusps at the nuclei.

The cell has 20 atoms, and these vectors in Å, which fix the axes x, y and z and all fractional coordinates: a₁ = (7.2993, 0.0007, -0.0061); a₂ = (3.6490, 6.3192, -0.0104); a₃ = (0.0056, -0.0094, 12.0002). The density is that of r²SCAN+rVV10 in VASP at 600 eV, on a 4×4×2 mesh of k-points, and is tabulated on a grid of 128×128×200 points. A Hubbard U − J of 1.6 eV on the d shell of Mn is added, as calculated in VASP for this composition, chosen within the range tried to match HSE06's moment, and the structure is kept as it was relaxed, without a U and with the relaxation's own spins. The spins are in the lowest collinear order that was found for a cell of 20 atoms, with opposed sublattices.

```
       N       E                     dE             d eps       ncg     rms          rms(c)
DAV:   1     0.297817170149E+04    0.29782E+04   -0.80809E+04  9824   0.189E+03
DAV:   2     0.233785279338E+03   -0.27444E+04   -0.26600E+04 15644   0.104E+03
DAV:   3    -0.361058787037E+03   -0.59484E+03   -0.56010E+03 17136   0.527E+02
DAV:   4    -0.460268889801E+03   -0.99210E+02   -0.96633E+02 17216   0.273E+02
DAV:   5    -0.471890321995E+03   -0.11621E+02   -0.11404E+02 17208   0.122E+02
DAV:   6    -0.473796887062E+03   -0.19066E+01   -0.18744E+01 16792   0.375E+01    0.258E+01
DAV:   7    -0.419942883474E+03    0.53854E+02   -0.54987E+01 15680   0.870E+01    0.102E+01
DAV:   8    -0.419109397984E+03    0.83349E+00   -0.11390E+01 16984   0.346E+01    0.725E+00
DAV:   9    -0.418647021665E+03    0.46238E+00   -0.39655E+00 16248   0.281E+01    0.454E+00
DAV:  10    -0.418651832056E+03   -0.48104E-02   -0.11066E+00 16240   0.973E+00    0.305E+00
DAV:  11    -0.418704710549E+03   -0.52878E-01   -0.46143E-01 12352   0.153E+01    0.916E-01
DAV:  12    -0.418698837863E+03    0.58727E-02   -0.78049E-02 15088   0.537E+00    0.627E-01
DAV:  13    -0.418700313466E+03   -0.14756E-02   -0.27390E-02 16776   0.133E+00    0.298E-01
DAV:  14    -0.418701362013E+03   -0.10485E-02   -0.38946E-03 16572   0.655E-01    0.185E-01
DAV:  15    -0.418701237187E+03    0.12483E-03   -0.13123E-03 17080   0.522E-01    0.102E-01
DAV:  16    -0.418700868581E+03    0.36861E-03   -0.36189E-04 16104   0.162E-01    0.481E-02
DAV:  17    -0.418700722400E+03    0.14618E-03   -0.78301E-05 10648   0.176E-01    0.222E-02
DAV:  18    -0.418700748145E+03   -0.25745E-04   -0.26333E-05  8600   0.779E-02    0.132E-02
DAV:  19    -0.418700753483E+03   -0.53374E-05   -0.52268E-05  9796   0.547E-02
   1 F= -.41870075E+03 E0= -.41870075E+03  d E =-.423378E-14  mag=    -0.0000
```

This is critic2's table, with the atoms in order of atomic number. Volumes are in bohr³, each of 0.14818 Å³. The last column has the valence electrons in each basin, and the columns cp, ncp and mult, which label the sites, aren't used. Nor are Pop and Lap, the sums of the whole density and its Laplacian, which the cusps spoil.

```
* Integrated atomic properties
# Integrable properties 1 to 4
# Id   cp   ncp   Name  Z   mult     Volume            Pop             Lap          electrons
  1    1    1      Cl   17  --   2.00089666E+02  1.78693539E+01 -6.98946591E-03  7.76930106E+00
  2    2    2      Cl   17  --   2.00089091E+02  1.76765704E+01 -1.44217185E+01  7.76947533E+00
  3    3    3      Cl   17  --   1.95641163E+02  1.86302771E+01 -3.53146401E+01  7.78363988E+00
  4    4    4      Cl   17  --   1.95866209E+02  1.82554305E+01  3.94420797E-01  7.78381174E+00
  5    5    5      Cl   17  --   1.95873311E+02  1.87715397E+01 -3.22150784E+00  7.78406109E+00
  6    6    6      Cl   17  --   1.99864093E+02  1.78569763E+01 -1.46577868E+01  7.76876004E+00
  7    7    7      Cl   17  --   2.00075818E+02  1.75834401E+01 -5.58516817E+00  7.76909690E+00
  8    8    8      Cl   17  --   1.99920946E+02  1.79151095E+01  7.62410080E-01  7.76881198E+00
  9    9    9      Cl   17  --   2.00108014E+02  1.84212785E+01 -1.48269367E+01  7.76923826E+00
  10   10   10     Cl   17  --   1.95643693E+02  1.77733902E+01 -1.99204458E+01  7.78353868E+00
  11   11   11     Cl   17  --   1.96153360E+02  1.80262926E+01 -2.72364761E+01  7.78426703E+00
  12   12   12     Cl   17  --   1.95920884E+02  1.79310718E+01 -3.34236644E+01  7.78402531E+00
  13   13   13     Mn   25  --   7.49106055E+01  2.35868639E+01 -2.09152135E-01  1.35555896E+01
  14   14   14     Mn   25  --   7.48249789E+01  2.27546228E+01 -7.01404833E-01  1.35556383E+01
  15   15   15     Mn   25  --   7.50206181E+01  2.27593852E+01 -2.93113373E-01  1.35555688E+01
  16   16   16     Mn   25  --   7.49998445E+01  2.35357618E+01  6.47695185E-01  1.35556662E+01
  17   17   17     Fr   87  --   2.61164941E+02  8.42910962E+01  2.92595884E+01  8.11865090E+00
  18   18   18     Fr   87  --   2.69057053E+02  8.94688812E+01  6.24955020E+01  8.11107163E+00
  19   19   19     Fr   87  --   2.61000906E+02  8.44291449E+01  1.97691244E+01  8.11870781E+00
  20   20   20     Fr   87  --   2.68914849E+02  8.89062359E+01  5.64902633E+01  8.11108000E+00
------------------------------------------------------------------------------------------------
  Sum                            3.73514004E+03  6.56442722E+02 -4.42597070E-11  1.80000001E+02
```

critic2 took 12.8 s, reading the grids included, with 16 threads (AMD EPYC).

The basins hold 180.000 of the cell's 180 valence electrons, and fill 553.49 of its 553.49 Å³. An atom's charge is the valence count that the calculation gives it, less the electrons N in its basin. Its radius is that of a sphere of the basin's volume.

The moments are sums of VASP's spin density in soft-edged spheres round the atoms, as large as can be without overlapping (radii Mn 1.14 Å). They miss the spin between the spheres, so they can lie below VASP's projected moments.

| Site | Atoms | Fractional position | Valence | N | Charge (e) | Volume (Å³) | Radius (Å) | Moment in a sphere (μB) |
| --- | --- | --- | --- | --- | --- | --- | --- | --- |
| Fr1 | 1 | 0.145 0.667 0.201 | 9 | 8.119 | +0.881 | 38.70 | 2.10 | 0.00 |
| Fr2 | 1 | 0.478 0.000 0.451 | 9 | 8.111 | +0.889 | 39.87 | 2.12 | 0.00 |
| Fr3 | 1 | 0.812 0.333 0.701 | 9 | 8.119 | +0.881 | 38.68 | 2.10 | 0.00 |
| Fr4 | 1 | 0.479 0.000 0.951 | 9 | 8.111 | +0.889 | 39.85 | 2.12 | 0.00 |
| Mn1 | 1 | 0.812 0.334 0.334 | 15 | 13.556 | +1.444 | 11.10 | 1.38 | +4.47 |
| Mn2 | 1 | 0.812 0.333 0.068 | 15 | 13.556 | +1.444 | 11.09 | 1.38 | -4.47 |
| Mn3 | 1 | 0.146 0.667 0.568 | 15 | 13.556 | +1.444 | 11.12 | 1.38 | -4.47 |
| Mn4 | 1 | 0.146 0.666 0.834 | 15 | 13.556 | +1.444 | 11.11 | 1.38 | +4.47 |
| Cl1 | 1 | 0.655 0.177 0.201 | 7 | 7.769 | -0.769 | 29.65 | 1.92 | 0.00 |
| Cl2 | 1 | 0.656 0.647 0.202 | 7 | 7.769 | -0.769 | 29.65 | 1.92 | 0.00 |
| Cl3 | 1 | 0.478 0.500 0.451 | 7 | 7.784 | -0.784 | 28.99 | 1.91 | 0.00 |
| Cl4 | 1 | 0.978 0.500 0.451 | 7 | 7.784 | -0.784 | 29.02 | 1.91 | 0.00 |
| Cl5 | 1 | 0.978 0.500 0.950 | 7 | 7.784 | -0.784 | 29.03 | 1.91 | 0.00 |
| Cl6 | 1 | 0.124 0.177 0.200 | 7 | 7.769 | -0.769 | 29.62 | 1.92 | 0.00 |
| Cl7 | 1 | 0.833 0.823 0.702 | 7 | 7.769 | -0.769 | 29.65 | 1.92 | 0.00 |
| Cl8 | 1 | 0.302 0.822 0.701 | 7 | 7.769 | -0.769 | 29.63 | 1.92 | 0.00 |
| Cl9 | 1 | 0.303 0.354 0.700 | 7 | 7.769 | -0.769 | 29.65 | 1.92 | 0.00 |
| Cl10 | 1 | 0.979 0.000 0.951 | 7 | 7.784 | -0.784 | 28.99 | 1.91 | 0.00 |
| Cl11 | 1 | 0.978 0.000 0.451 | 7 | 7.784 | -0.784 | 29.07 | 1.91 | 0.00 |
| Cl12 | 1 | 0.478 0.500 0.951 | 7 | 7.784 | -0.784 | 29.03 | 1.91 | 0.00 |

For an error bar the charges were found again in r²SCAN+U with lighter settings: 500 eV, a 2×2×1 mesh, a grid of 108×108×180 points and no rVV10.

```
* Integrated atomic properties
# Integrable properties 1 to 4
# Id   cp   ncp   Name  Z   mult     Volume            Pop             Lap          electrons
  1    1    1      Cl   17  --   2.00060310E+02  1.88820100E+01  6.44363663E+00  7.77171801E+00
  2    2    2      Cl   17  --   2.00080169E+02  1.76976486E+01  1.32929506E+01  7.77186857E+00
  3    3    3      Cl   17  --   1.95685294E+02  1.78104670E+01  2.30847967E+01  7.78686924E+00
  4    4    4      Cl   17  --   1.95847233E+02  1.77233562E+01 -1.05014087E+00  7.78695739E+00
  5    5    5      Cl   17  --   1.95861053E+02  1.78500451E+01 -1.82916394E+00  7.78722621E+00
  6    6    6      Cl   17  --   1.99855095E+02  1.76857245E+01  1.74837881E+01  7.77109194E+00
  7    7    7      Cl   17  --   2.00064706E+02  1.79446655E+01  2.57501600E+01  7.77151911E+00
  8    8    8      Cl   17  --   1.99905474E+02  1.75542340E+01 -5.15385979E+00  7.77118061E+00
  9    9    9      Cl   17  --   2.00098325E+02  1.87375436E+01  1.95080142E+01  7.77162786E+00
  10   10   10     Cl   17  --   1.95689374E+02  1.85196568E+01  1.83760928E+01  7.78678912E+00
  11   11   11     Cl   17  --   1.96201696E+02  1.79869884E+01  1.65072313E+01  7.78750969E+00
  12   12   12     Cl   17  --   1.95961950E+02  1.77537562E+01  2.43849614E+01  7.78724290E+00
  13   13   13     Mn   25  --   7.47596255E+01  2.44976882E+01  4.67499630E-01  1.35492999E+01
  14   14   14     Mn   25  --   7.46737971E+01  2.41201091E+01  4.25189286E-01  1.35494096E+01
  15   15   15     Mn   25  --   7.48697959E+01  2.45751322E+01  6.61371455E-03  1.35493288E+01
  16   16   16     Mn   25  --   7.48456579E+01  2.42102819E+01 -1.33415670E-01  1.35493322E+01
  17   17   17     Fr   87  --   2.61352545E+02  8.57217144E+01 -3.60538901E+01  8.11662909E+00
  18   18   18     Fr   87  --   2.69147194E+02  8.61987930E+01 -3.99944526E+01  8.10885751E+00
  19   19   19     Fr   87  --   2.61175827E+02  8.61913864E+01 -3.92465941E+01  8.11667041E+00
  20   20   20     Fr   87  --   2.69004923E+02  8.62015836E+01 -4.22694174E+01  8.10887445E+00
------------------------------------------------------------------------------------------------
  Sum                            3.73514004E+03  6.57862785E+02 -2.21760388E-11  1.80000003E+02
```

critic2 took 5.7 s, reading the grids included, with 16 threads (AMD EPYC).

Then they were found with those settings in the hybrid HSE06, with no U.

```
       N       E                     dE             d eps       ncg     rms          rms(c)
DAV:   1    -0.126718496965E+03   -0.12672E+03   -0.25945E+00  2888   0.152E+01    0.496E+00
DAV:   2    -0.126747017889E+03   -0.28521E-01   -0.23289E-01  3468   0.445E+00    0.537E+00
DAV:   3    -0.126749263687E+03   -0.22458E-02   -0.29053E-02  3132   0.244E+00    0.432E+00
DAV:   4    -0.126749559182E+03   -0.29549E-03   -0.71198E-03  1792   0.977E-01    0.325E+00
DAV:   5    -0.126749533888E+03    0.25294E-04   -0.29786E-03  1672   0.463E-01    0.244E+00
DAV:   6    -0.126749471923E+03    0.61964E-04   -0.11935E-03  1536   0.494E-01    0.183E+00
DAV:   7    -0.126749421144E+03    0.50780E-04   -0.69362E-04  1420   0.325E-01    0.136E+00
DAV:   8    -0.126749399556E+03    0.21588E-04   -0.40459E-04  1296   0.394E-01    0.102E+00
DAV:   9    -0.126749402321E+03   -0.27648E-05   -0.35903E-04  1256   0.261E-01    0.756E-01
DAV:  10    -0.126749417295E+03   -0.14974E-04   -0.30484E-04  1212   0.339E-01    0.564E-01
DAV:  11    -0.126749436298E+03   -0.19003E-04   -0.26203E-04  1208   0.235E-01    0.414E-01
DAV:  12    -0.126749456965E+03   -0.20667E-04   -0.22409E-04  1208   0.286E-01    0.308E-01
DAV:  13    -0.126749475867E+03   -0.18902E-04   -0.18654E-04  1204   0.207E-01    0.223E-01
DAV:  14    -0.126749492899E+03   -0.17032E-04   -0.15808E-04  1184   0.238E-01
   1 F= -.12674949E+03 E0= -.12674949E+03  d E =-.115206E-65  mag=    -0.0000
```

```
* Integrated atomic properties
# Integrable properties 1 to 4
# Id   cp   ncp   Name  Z   mult     Volume            Pop             Lap          electrons
  1    1    1      Cl   17  --   2.00107578E+02  1.88807690E+01  6.25339971E+00  7.77060247E+00
  2    2    2      Cl   17  --   2.00126150E+02  1.76964000E+01  1.32208497E+01  7.77074902E+00
  3    3    3      Cl   17  --   1.95676789E+02  1.78091988E+01  2.27504379E+01  7.78567853E+00
  4    4    4      Cl   17  --   1.95843400E+02  1.77221064E+01 -8.09197616E-01  7.78578570E+00
  5    5    5      Cl   17  --   1.95856465E+02  1.78488105E+01 -1.71768431E+00  7.78607660E+00
  6    6    6      Cl   17  --   1.99899955E+02  1.76844512E+01  1.73438625E+01  7.76993919E+00
  7    7    7      Cl   17  --   2.00107199E+02  1.79434039E+01  2.55194883E+01  7.77035048E+00
  8    8    8      Cl   17  --   1.99952079E+02  1.75529894E+01 -5.00502200E+00  7.77002705E+00
  9    9    9      Cl   17  --   2.00143010E+02  1.87362745E+01  1.91366133E+01  7.77046873E+00
  10   10   10     Cl   17  --   1.95683277E+02  1.85183806E+01  1.80977688E+01  7.78561001E+00
  11   11   11     Cl   17  --   1.96196174E+02  1.79857397E+01  1.62982211E+01  7.78633649E+00
  12   12   12     Cl   17  --   1.95958151E+02  1.77524965E+01  2.42147380E+01  7.78607729E+00
  13   13   13     Mn   25  --   7.52009351E+01  2.45034746E+01  4.14967115E-01  1.35548346E+01
  14   14   14     Mn   25  --   7.51136975E+01  2.41259126E+01  4.56697225E-01  1.35549569E+01
  15   15   15     Mn   25  --   7.53079853E+01  2.45808495E+01 -6.71505873E-02  1.35547702E+01
  16   16   16     Mn   25  --   7.52860375E+01  2.42160233E+01 -1.53420931E-01  1.35548248E+01
  17   17   17     Fr   87  --   2.60839541E+02  8.57195641E+01 -3.57778942E+01  8.11478421E+00
  18   18   18     Fr   87  --   2.68662558E+02  8.61969473E+01 -3.94134377E+01  8.10665614E+00
  19   19   19     Fr   87  --   2.60661182E+02  8.61892447E+01 -3.89502254E+01  8.11479300E+00
  20   20   20     Fr   87  --   2.68517879E+02  8.61997279E+01 -4.18130110E+01  8.10668113E+00
------------------------------------------------------------------------------------------------
  Sum                            3.73514004E+03  6.57862764E+02 -2.62545541E-11  1.80000003E+02
```

The error bar is the root of the sum of the squares of the two changes in each element's mean. It covers the settings and the choice between these two functionals, and not the choice of how to divide space.

| Element | First run (e) | Lighter settings (e) | HSE06 (e) | ± |
| --- | --- | --- | --- | --- |
| Fr | +0.885 | +0.887 | +0.889 | 0.003 |
| Mn | +1.444 | +1.451 | +1.445 | 0.008 |
| Cl | -0.776 | -0.779 | -0.778 | 0.003 |

Hirshfeld's rule divides space otherwise. It shares the density at each point among the atoms in proportion to their free, neutral densities, and usually gives smaller charges. Here it was applied to the smooth valence density of the first run.

```
* Integrated atomic properties
# Integrable properties 1 to 4
# Id   cp   ncp   Name  Z   mult     Volume            Pop             Lap          electrons
  1    1    1      Cl   17  --   1.52879466E+02  1.72585955E+01 -1.26782511E+00  7.16472369E+00
  2    2    2      Cl   17  --   1.52866487E+02  1.70657735E+01 -1.26557270E+00  7.16485231E+00
  3    3    3      Cl   17  --   1.47213829E+02  1.80062600E+01 -1.31553132E+00  7.16602317E+00
  4    4    4      Cl   17  --   1.47326387E+02  1.76313401E+01 -1.31517946E+00  7.16610953E+00
  5    5    5      Cl   17  --   1.47309459E+02  1.81473992E+01 -1.31661645E+00  7.16629735E+00
  6    6    6      Cl   17  --   1.52712229E+02  1.72452713E+01 -1.26812726E+00  7.16330093E+00
  7    7    7      Cl   17  --   1.52881548E+02  1.69725141E+01 -1.26530005E+00  7.16434226E+00
  8    8    8      Cl   17  --   1.52752988E+02  1.73035245E+01 -1.26524358E+00  7.16344454E+00
  9    9    9      Cl   17  --   1.52887108E+02  1.78104865E+01 -1.26569725E+00  7.16461772E+00
  10   10   10     Cl   17  --   1.47225034E+02  1.71495102E+01 -1.31685968E+00  7.16606671E+00
  11   11   11     Cl   17  --   1.47442552E+02  1.74020065E+01 -1.31863536E+00  7.16633726E+00
  12   12   12     Cl   17  --   1.47334292E+02  1.73068177E+01 -1.31675631E+00  7.16615079E+00
  13   13   13     Mn   25  --   1.46979892E+02  2.47823524E+01  2.01227422E+00  1.47351848E+01
  14   14   14     Mn   25  --   1.46813260E+02  2.39507978E+01  2.01785903E+00  1.47358754E+01
  15   15   15     Mn   25  --   1.47136019E+02  2.39539925E+01  2.01508132E+00  1.47343414E+01
  16   16   16     Mn   25  --   1.47099934E+02  2.47305359E+01  2.01029933E+00  1.47345937E+01
  17   17   17     Fr   87  --   3.31426599E+02  8.49576345E+01  1.88523522E+00  8.78231505E+00
  18   18   18     Fr   87  --   3.41899731E+02  9.01171738E+01  1.83503162E+00  8.75625945E+00
  19   19   19     Fr   87  --   3.31229318E+02  8.50959918E+01  1.88527200E+00  8.78268398E+00
  20   20   20     Fr   87  --   3.41723911E+02  8.95547445E+01  1.83629180E+00  8.75648069E+00
------------------------------------------------------------------------------------------------
  Sum                            3.73514004E+03  6.56442722E+02 -1.26585631E-09  1.80000001E+02
```

critic2 took 34.7 s, reading the grids included, with 16 threads (AMD EPYC).

| Element | Valence | Mean N | Hirshfeld charge (e) | Bader charge (e) |
| --- | --- | --- | --- | --- |
| Fr | 9 | 8.769 | +0.231 | +0.885 |
| Mn | 15 | 14.735 | +0.265 | +1.444 |
| Cl | 7 | 7.165 | -0.165 | -0.776 |

The nominal charges are oxidation states that were assumed with the composition, and not calculated, so they need not be this structure's. Against them the mean Bader charges are Fr +0.89 for +1 (89%), Mn +1.44 for +2 (72%) and Cl -0.78 for -1 (78%).

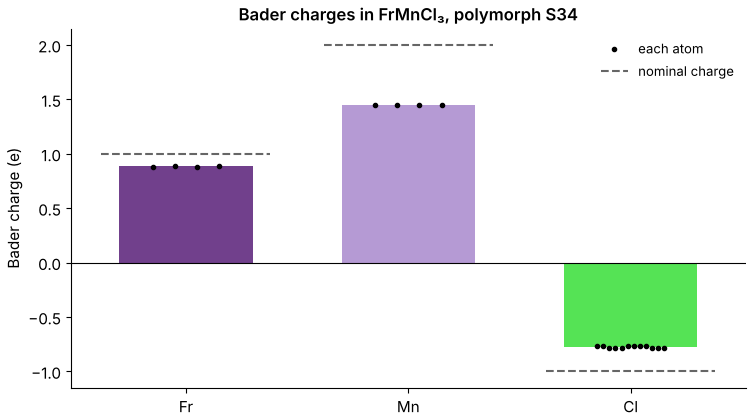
The Bader charge of each atom (dots) and each element's mean (bars), with the assumed nominal charges (dashed).

Neighbours are pairs with no third atom in the sphere that they span, and within 1.2 times either atom's nearest distance, with each distance scaled by the two covalent radii. A contact with under a fifth of the density of the densest one between the same elements is left out, as is one whose line dips twice. Along each pair's straight line the density of all electrons was interpolated, and its least value found. That lies close to the bond critical point of an unbent bond. It is low where closed shells touch, and higher where electrons are shared. Its place divides the distance into two radii.

| Pair | Distance (Å) | In the cell | Least density (e/Å³) | First radius (Å) | Second radius (Å) |
| --- | --- | --- | --- | --- | --- |
| Mn1–Cl4 | 2.523 | 1 | 0.293 | 1.14 | 1.39 |
| Mn2–Cl10 | 2.525 | 1 | 0.292 | 1.14 | 1.39 |
| Mn3–Cl3 | 2.525 | 1 | 0.292 | 1.14 | 1.39 |
| Mn2–Cl5 | 2.529 | 1 | 0.290 | 1.14 | 1.39 |
| Mn4–Cl12 | 2.530 | 1 | 0.289 | 1.14 | 1.39 |
| Mn2–Cl6 | 2.531 | 1 | 0.300 | 1.14 | 1.39 |
| Mn2–Cl12 | 2.531 | 1 | 0.288 | 1.14 | 1.39 |
| Mn1–Cl11 | 2.532 | 1 | 0.288 | 1.14 | 1.39 |
| Mn4–Cl10 | 2.532 | 1 | 0.288 | 1.14 | 1.39 |
| Mn1–Cl3 | 2.533 | 1 | 0.287 | 1.14 | 1.39 |
| Mn3–Cl11 | 2.533 | 1 | 0.287 | 1.14 | 1.39 |
| Mn4–Cl5 | 2.533 | 1 | 0.287 | 1.14 | 1.39 |
| Mn3–Cl4 | 2.537 | 1 | 0.285 | 1.14 | 1.40 |
| Mn3–Cl8 | 2.537 | 1 | 0.297 | 1.14 | 1.40 |
| Mn4–Cl7 | 2.537 | 1 | 0.296 | 1.14 | 1.40 |
| Mn1–Cl2 | 2.539 | 1 | 0.295 | 1.14 | 1.40 |
| Mn3–Cl9 | 2.541 | 1 | 0.294 | 1.14 | 1.40 |
| Mn2–Cl1 | 2.542 | 1 | 0.293 | 1.14 | 1.40 |
| Mn4–Cl8 | 2.542 | 1 | 0.293 | 1.14 | 1.40 |
| Mn1–Cl1 | 2.543 | 1 | 0.293 | 1.14 | 1.40 |
| Mn1–Cl6 | 2.544 | 1 | 0.292 | 1.14 | 1.40 |
| Mn4–Cl9 | 2.545 | 1 | 0.292 | 1.15 | 1.40 |
| Mn2–Cl2 | 2.548 | 1 | 0.290 | 1.15 | 1.40 |
| Mn3–Cl7 | 2.549 | 1 | 0.289 | 1.15 | 1.40 |
| Mn3–Mn4 | 3.196 | 1 | 0.098 | 1.60 | 1.60 |
| Mn1–Mn2 | 3.197 | 1 | 0.098 | 1.60 | 1.60 |
| Fr3–Cl9 | 3.640 | 1 | 0.062 | 1.89 | 1.75 |
| Fr4–Cl10 | 3.641 | 1 | 0.062 | 1.89 | 1.75 |
| Fr1–Cl2 | 3.645 | 1 | 0.062 | 1.90 | 1.75 |
| Fr2–Cl3 | 3.646 | 1 | 0.062 | 1.90 | 1.75 |
| Fr3–Cl8 | 3.646 | 1 | 0.062 | 1.90 | 1.75 |
| Fr4–Cl12 | 3.646 | 1 | 0.062 | 1.90 | 1.75 |
| Fr4–Cl5 | 3.647 | 1 | 0.062 | 1.90 | 1.75 |
| Fr2–Cl4 | 3.648 | 1 | 0.061 | 1.90 | 1.75 |
| Fr2–Cl11 | 3.648 | 1 | 0.061 | 1.90 | 1.75 |
| Fr2–Cl4 | 3.649 | 1 | 0.061 | 1.90 | 1.75 |
| Fr3–Cl7 | 3.649 | 1 | 0.061 | 1.90 | 1.75 |
| Fr1–Cl6 | 3.650 | 1 | 0.061 | 1.90 | 1.75 |
| Fr4–Cl5 | 3.650 | 1 | 0.061 | 1.90 | 1.75 |
| Fr1–Cl1 | 3.651 | 2 | 0.061 | 1.90 | 1.75 |
| Fr2–Cl11 | 3.651 | 1 | 0.061 | 1.90 | 1.75 |
| Fr2–Cl3 | 3.651 | 1 | 0.061 | 1.90 | 1.75 |
| Fr1–Cl6 | 3.652 | 1 | 0.061 | 1.90 | 1.75 |
| Fr4–Cl12 | 3.652 | 1 | 0.061 | 1.90 | 1.75 |
| Fr3–Cl7 | 3.653 | 1 | 0.061 | 1.90 | 1.75 |
| Fr3–Cl5 | 3.656 | 1 | 0.060 | 1.90 | 1.75 |
| Fr3–Cl8 | 3.656 | 1 | 0.060 | 1.90 | 1.75 |
| Fr4–Cl10 | 3.658 | 1 | 0.060 | 1.90 | 1.76 |
| Fr1–Cl2 | 3.659 | 1 | 0.060 | 1.90 | 1.76 |
| Fr3–Cl11 | 3.660 | 1 | 0.060 | 1.90 | 1.76 |
| Fr1–Cl12 | 3.661 | 1 | 0.060 | 1.90 | 1.76 |
| Fr1–Cl3 | 3.663 | 1 | 0.060 | 1.90 | 1.76 |
| Fr1–Cl11 | 3.664 | 1 | 0.060 | 1.91 | 1.76 |
| Fr3–Cl9 | 3.664 | 1 | 0.060 | 1.91 | 1.76 |
| Fr3–Cl4 | 3.665 | 1 | 0.059 | 1.91 | 1.76 |
| Fr3–Cl10 | 3.667 | 1 | 0.059 | 1.91 | 1.76 |
| Fr3–Cl12 | 3.669 | 1 | 0.059 | 1.91 | 1.76 |
| Fr1–Cl10 | 3.670 | 1 | 0.059 | 1.91 | 1.76 |
| Fr1–Cl4 | 3.671 | 1 | 0.059 | 1.91 | 1.76 |
| Fr1–Cl5 | 3.671 | 1 | 0.059 | 1.91 | 1.76 |
| Fr3–Cl3 | 3.672 | 1 | 0.059 | 1.91 | 1.76 |
| Fr2–Cl9 | 3.729 | 1 | 0.050 | 1.94 | 1.79 |
| Fr2–Cl2 | 3.729 | 1 | 0.050 | 1.94 | 1.79 |
| Fr4–Cl6 | 3.733 | 1 | 0.050 | 1.94 | 1.79 |
| Fr4–Cl7 | 3.736 | 1 | 0.050 | 1.94 | 1.79 |
| Fr4–Cl1 | 3.738 | 1 | 0.049 | 1.94 | 1.79 |
| Fr4–Cl8 | 3.740 | 1 | 0.049 | 1.94 | 1.80 |
| Fr2–Cl8 | 3.745 | 1 | 0.049 | 1.95 | 1.80 |
| Fr2–Cl1 | 3.750 | 1 | 0.048 | 1.95 | 1.80 |
| Fr4–Cl2 | 3.750 | 1 | 0.048 | 1.95 | 1.80 |
| Fr2–Cl7 | 3.752 | 1 | 0.048 | 1.95 | 1.80 |
| Fr4–Cl9 | 3.754 | 1 | 0.048 | 1.95 | 1.80 |
| Fr2–Cl6 | 3.756 | 1 | 0.048 | 1.95 | 1.80 |
| Fr3–Mn2 | 4.400 | 1 | 0.026 | 2.20 | 2.20 |
| Fr1–Mn3 | 4.401 | 1 | 0.026 | 2.24 | 2.16 |
| Fr1–Mn4 | 4.402 | 1 | 0.026 | 2.20 | 2.20 |
| Fr3–Mn1 | 4.403 | 1 | 0.026 | 2.20 | 2.20 |
| Fr2–Mn3 | 4.436 | 1 | 0.025 | 2.22 | 2.22 |
| Fr2–Mn1 | 4.436 | 1 | 0.025 | 2.22 | 2.22 |
| Fr4–Mn2 | 4.441 | 1 | 0.025 | 2.22 | 2.22 |
| Fr4–Mn4 | 4.442 | 1 | 0.025 | 2.22 | 2.22 |

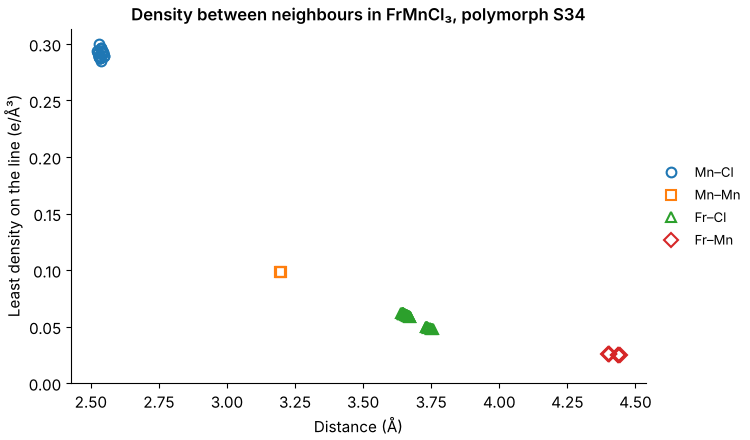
The least electron density on the straight line between each pair of neighbours, against their distance.

This is the density in e/Å³ along the densest contact of each pair of elements, against the share of the way from the first atom to the second.

| Share | Mn–Cl, 2.53 Å | Mn–Mn, 3.20 Å | Fr–Cl, 3.64 Å | Fr–Mn, 4.40 Å |
| --- | --- | --- | --- | --- |
| 0.15 | 15.8 | 8.6 | 10.2 | 4.38 |
| 0.20 | 7.32 | 2.76 | 2.88 | 1.42 |
| 0.25 | 2.97 | 0.9 | 1.26 | 0.636 |
| 0.30 | 1.23 | 0.348 | 0.655 | 0.284 |
| 0.35 | 0.576 | 0.18 | 0.338 | 0.124 |
| 0.40 | 0.35 | 0.124 | 0.173 | 0.0567 |
| 0.45 | 0.3 | 0.104 | 0.0935 | 0.032 |
| 0.50 | 0.337 | 0.0981 | 0.0643 | 0.0258 |
| 0.55 | 0.442 | 0.104 | 0.0687 | 0.0284 |
| 0.60 | 0.625 | 0.124 | 0.108 | 0.0367 |
| 0.65 | 0.908 | 0.18 | 0.201 | 0.051 |
| 0.70 | 1.3 | 0.348 | 0.394 | 0.0816 |
| 0.75 | 1.75 | 0.9 | 0.765 | 0.168 |
| 0.80 | 2.23 | 2.76 | 1.37 | 0.529 |
| 0.85 | 5.01 | 8.6 | 2.05 | 2.38 |

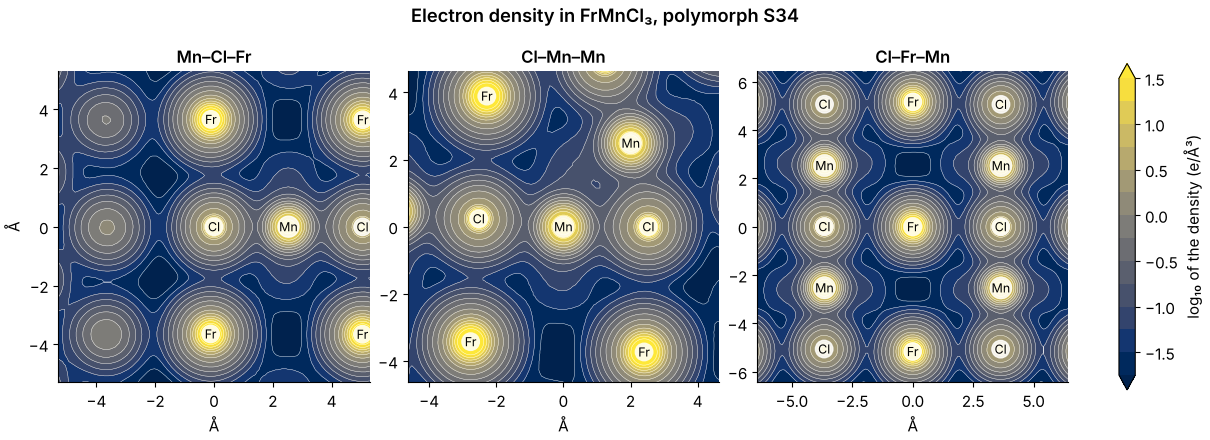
The density of all electrons in planes through Mn–Cl–Fr, Cl–Mn–Mn and Cl–Fr–Mn, with contours a quarter of a decade apart. Atoms within 0.35 Å of a plane are labelled.

The electron localisation function, ELF, is near 1 where electrons pair, 0.5 in a uniform gas, and near 0 between closed shells. It was found from the smooth valence orbitals, as the mean of the two spins', on a grid of 48×48×72 points, so it is only qualitative near a nucleus, and means nothing inside the cores. These are its values along the same lines.

| Share | Mn–Cl | Mn–Mn | Fr–Cl | Fr–Mn |
| --- | --- | --- | --- | --- |
| 0.25 | 0.62 | 0.29 | 0.90 | 0.87 |
| 0.30 | 0.36 | 0.12 | 0.87 | 0.79 |
| 0.35 | 0.15 | 0.08 | 0.80 | 0.50 |
| 0.40 | 0.10 | 0.07 | 0.56 | 0.12 |
| 0.45 | 0.20 | 0.08 | 0.16 | 0.02 |
| 0.50 | 0.44 | 0.08 | 0.04 | 0.01 |
| 0.55 | 0.65 | 0.08 | 0.06 | 0.02 |
| 0.60 | 0.80 | 0.07 | 0.32 | 0.03 |
| 0.65 | 0.86 | 0.08 | 0.68 | 0.04 |
| 0.70 | 0.87 | 0.11 | 0.83 | 0.05 |
| 0.75 | 0.84 | 0.30 | 0.88 | 0.08 |

| Pair | Mean ELF where the density is least |
| --- | --- |
| Mn–Cl | 0.19 |
| Mn–Mn | 0.08 |
| Fr–Cl | 0.03 |
| Fr–Mn | 0.01 |

Its maxima above 0.6 that lie over 0.45 Å from every nucleus mark bonding pairs, lone pairs, or the closed outer shell of an anion or a cation. One this close to a heavy atom can lie inside its core. In a void with almost no density the function is unreliable. Those over 0.5 Å beyond the nearest atom's covalent radius aren't listed. This is the highest beside each site.

| Nearest site | ELF | Fractional position | Distance (Å) | Next nearest | Its distance (Å) |
| --- | --- | --- | --- | --- | --- |
| Fr3 | 0.90 | 0.750 0.271 0.667 | 0.89 | Cl9 | 3.03 |
| Fr1 | 0.90 | 0.021 0.729 0.167 | 0.89 | Cl2 | 3.04 |
| Fr4 | 0.90 | 0.417 0.938 0.986 | 0.89 | Cl10 | 3.02 |
| Fr2 | 0.90 | 0.354 0.062 0.486 | 0.89 | Cl4 | 3.02 |
| Cl6 | 0.90 | 0.167 0.250 0.194 | 0.74 | Mn2 | 2.80 |
| Cl8 | 0.90 | 0.229 0.938 0.708 | 0.74 | Mn4 | 2.79 |
| Cl9 | 0.90 | 0.229 0.312 0.694 | 0.74 | Mn3 | 2.80 |
| Cl7 | 0.90 | 0.792 0.938 0.708 | 0.74 | Mn4 | 2.79 |
| Cl1 | 0.90 | 0.729 0.062 0.194 | 0.74 | Mn2 | 2.79 |
| Cl2 | 0.90 | 0.542 0.688 0.208 | 0.74 | Mn1 | 2.78 |
| Cl5 | 0.89 | 0.896 0.521 0.903 | 0.78 | Mn2 | 2.65 |
| Cl3 | 0.89 | 0.417 0.479 0.403 | 0.79 | Mn3 | 2.64 |
| Cl12 | 0.89 | 0.417 0.583 0.000 | 0.80 | Mn2 | 2.66 |
| Cl4 | 0.89 | 0.000 0.417 0.500 | 0.80 | Mn1 | 2.65 |
| Cl11 | 0.89 | 0.958 0.938 0.403 | 0.79 | Mn3 | 2.64 |
| Cl10 | 0.89 | 0.000 0.062 0.903 | 0.79 | Mn2 | 2.64 |
| Mn2 | 0.71 | 0.812 0.333 0.028 | 0.48 | Cl5 | 2.30 |
| Mn3 | 0.71 | 0.146 0.667 0.528 | 0.48 | Cl3 | 2.29 |

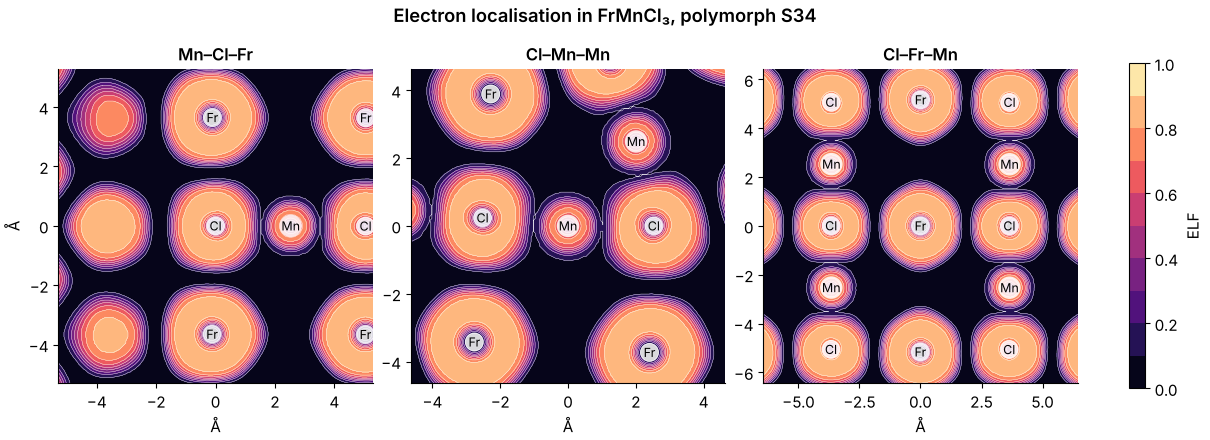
The electron localisation function of the valence electrons in planes through Mn–Cl–Fr, Cl–Mn–Mn and Cl–Fr–Mn. Atoms within 0.35 Å of a plane are labelled, and values inside their cores mean nothing. Any specks or ragged edges where the density is low are numerical noise.

VASP averages an electron's electrostatic energy in the smooth density over a small sphere round each nucleus. Between atoms of one element, a lower energy tends to bind the core electrons more tightly. It isn't a core level, which also feels exchange and correlation, and the true shape of the atom's own shells inside its sphere. So calculated core levels can split by more or less. These are VASP's values in eV, with the atoms in order of atomic number.

```
 average (electrostatic) potential at core
       1-150.7056       2-150.7058       3-150.8423       4-150.8440       5-150.8416
       6-150.7173       7-150.7141       8-150.7212       9-150.7104      10-150.8377
      11-150.8477      12-150.8436      13 -96.3745      14 -96.3680      15 -96.3839
      16 -96.3797      17 -55.5329      18 -55.7376      19 -55.5320      20 -55.7339
```

| Site | Energy at the core (eV) | Below the element's mean (eV) | Madelung potential of the Bader charges (V) | Of the nominal charges (V) |
| --- | --- | --- | --- | --- |
| Fr1 | -55.533 | -0.10 | -6.40 | -7.48 |
| Fr2 | -55.738 | +0.10 | -6.63 | -7.79 |
| Fr3 | -55.532 | -0.10 | -6.41 | -7.48 |
| Fr4 | -55.734 | +0.10 | -6.64 | -7.80 |
| Mn1 | -96.374 | 0.00 | -12.36 | -16.58 |
| Mn2 | -96.368 | -0.01 | -12.37 | -16.59 |
| Mn3 | -96.384 | +0.01 | -12.35 | -16.56 |
| Mn4 | -96.380 | 0.00 | -12.35 | -16.57 |
| Cl1 | -150.706 | -0.07 | +6.82 | +9.05 |
| Cl2 | -150.706 | -0.07 | +6.82 | +9.05 |
| Cl3 | -150.842 | +0.06 | +7.20 | +9.47 |
| Cl4 | -150.844 | +0.07 | +7.21 | +9.47 |
| Cl5 | -150.842 | +0.06 | +7.20 | +9.46 |
| Cl6 | -150.717 | -0.06 | +6.84 | +9.08 |
| Cl7 | -150.714 | -0.06 | +6.82 | +9.05 |
| Cl8 | -150.721 | -0.06 | +6.84 | +9.08 |
| Cl9 | -150.710 | -0.07 | +6.82 | +9.05 |
| Cl10 | -150.838 | +0.06 | +7.20 | +9.46 |
| Cl11 | -150.848 | +0.07 | +7.21 | +9.47 |
| Cl12 | -150.844 | +0.07 | +7.20 | +9.46 |

The Madelung potentials are Ewald sums over point charges at the other nuclei. A higher one binds electrons more tightly, but it leaves out the atom's own charge and the shapes of its neighbours, so it need not follow small shifts. Their energy, E = ½ Σ qV, is -4.00 eV per atom with the Bader charges and -6.86 with the nominal ones.

## Elastic constants of FrMnCl3, polymorph S34

The elastic tensor says how hard the crystal is to deform in each way, and so whether it is mechanically stable, how stiff a polycrystal or a film of it would be, and how fast sound travels in it. It is found here by straining the cell a little, relaxing the atoms and reading the stress.

### The set-up

The calculations are in VASP, with the projector augmented-wave method, plane waves up to 600 eV and r²SCAN+rVV10 with a Hubbard U of 1.6 eV on Mn's d shell (fitted to HSE06's moment). The cell has 20 atoms, and its k-mesh is 3×3×2, centred on Γ. There is no spin–orbit coupling. Every distorted cell keeps that mesh and the same Fourier grids, of which the finer is 150×150×250, so that the errors of the grids cancel between cells. VASP calculates one fixed geometry at a time, which is called a point, and a quasi-Newton optimiser outside it moves the atoms between points, with a first guess at the curvatures that it corrects as it goes. The U comes from a separate calculation on this compound, and is held fixed as the cell is strained. No error bar here covers its uncertainty. The spins are in the lowest collinear order that was found for this structure. The cell's moment is 0.00 μB, and the moments within the atoms' spheres are -4.48, 4.48, 4.48, -4.48 μB on Mn.

The U and these settings move the minimum a little, so the cell was relaxed again, from where an earlier relaxation had ended, and then the atoms alone. The points' volumes were 553.49, 564.63, 557.18, 552.57, 554.64, 556.52, 553.49, 555.75, 554.11, 554.77, 554.12, 554.13, 554.00, 554.04, 554.04, 554.16, 554.13, 554.15, 554.08, 554.05, 554.05, 554.05, 554.05, 554.05, 554.05, 554.05, 554.05, 554.05, 554.05 and 554.05 Å³. The second is a deliberate change, which tests the stress against the energy. A soft crystal's stress depends strongly on where its atoms sit, so the limit on forces is 3 meV/Å, or 6 after eight points. A relaxation that never meets its limits ends by calculating its best geometry again. VASP's input for the last of these points was:

```
ENCUT = 600
PREC = Normal
LASPH = True
GGA_COMPAT = False
LMAXMIX = 6
LREAL = False
ISIF = 2
ALGO = Normal
EDIFF = 1e-06
NELM = 100
NELMIN = 14
NBANDS = 109
ISMEAR = 0
SIGMA = 0.03
NGXF = 150
NGYF = 150
NGZF = 250
NGX = 48
NGY = 48
NGZ = 80
AMIX = 0.2
AMIX_MAG = 0.6
BMIX_MAG = 0.3
AMIN = 0.03
ISPIN = 2
MAGMOM = 0.0 0.0 0.0 0.0 0.0 0.0 0.0 0.0 0.0 0.0 0.0 0.0 -4.393 4.392 4.393 -4.393 0.0 0.0 0.0 0.0
LDAU = True
LDAUTYPE = 2
LDAUL = -1 2 -1
LDAUU = 0.0 1.6 0.0
LDAUJ = 0 0 0
METAGGA = R2SCAN
LUSE_VDW = True
IVDW_NL = 2
BPARAM = 11.95
CPARAM = 0.0093
```

At the first point the electrons settled in these cycles, whose columns are the step, the energy in eV, its change, the change of the band energy, the number of evaluations, and the residuals of the orbitals and of the density:

```
DAV:   1     0.291431911171E+04    0.29143E+04   -0.80303E+04  5048   0.181E+03
DAV:   2     0.206368322009E+03   -0.27080E+04   -0.26093E+04  7912   0.972E+02
DAV:   3    -0.374440338000E+03   -0.58081E+03   -0.54646E+03  8936   0.506E+02
DAV:   4    -0.463268077034E+03   -0.88828E+02   -0.86405E+02  8952   0.269E+02
DAV:   5    -0.472724978020E+03   -0.94569E+01   -0.92557E+01  8912   0.108E+02
DAV:   6    -0.474429164930E+03   -0.17042E+01   -0.16662E+01  8816   0.323E+01    0.232E+01
DAV:   7    -0.419265404066E+03    0.55164E+02   -0.60039E+01  8184   0.875E+01    0.117E+01
DAV:   8    -0.418998231343E+03    0.26717E+00   -0.10251E+01  8816   0.316E+01    0.813E+00
DAV:   9    -0.418679844304E+03    0.31839E+00   -0.35362E+00  8296   0.260E+01    0.465E+00
DAV:  10    -0.418654568252E+03    0.25276E-01   -0.98053E-01  8456   0.850E+00    0.326E+00
DAV:  11    -0.418705062179E+03   -0.50494E-01   -0.48037E-01  6544   0.112E+01    0.896E-01
DAV:  12    -0.418700522567E+03    0.45396E-02   -0.75471E-02  8400   0.444E+00    0.693E-01
DAV:  13    -0.418701260745E+03   -0.73818E-03   -0.21408E-02  8336   0.986E-01    0.338E-01
DAV:  14    -0.418702197702E+03   -0.93696E-03   -0.41606E-03  8656   0.760E-01    0.197E-01
DAV:  15    -0.418702091733E+03    0.10597E-03   -0.12319E-03  8760   0.593E-01    0.110E-01
DAV:  16    -0.418701659586E+03    0.43215E-03   -0.49715E-04  8032   0.140E-01    0.545E-02
DAV:  17    -0.418701534026E+03    0.12556E-03   -0.12871E-04  8536   0.165E-01    0.285E-02
DAV:  18    -0.418701531932E+03    0.20947E-05   -0.36223E-05  8368   0.593E-02    0.166E-02
DAV:  19    -0.418701554789E+03   -0.22858E-04   -0.79469E-06  5560   0.309E-02    0.795E-03
DAV:  20    -0.418701573013E+03   -0.18224E-04   -0.90039E-06  5000   0.221E-02    0.422E-03
DAV:  21    -0.418701571156E+03    0.18573E-05   -0.10917E-06  3696   0.197E-02    0.267E-03
DAV:  22    -0.418701574599E+03   -0.34436E-05   -0.72959E-07  3624   0.204E-02    0.142E-03
DAV:  23    -0.418701578909E+03   -0.43098E-05   -0.84398E-07  3616   0.146E-02    0.910E-04
DAV:  24    -0.418701579451E+03   -0.54165E-06   -0.62550E-07  3600   0.169E-02
```

For each point the next listing has VASP's last cycle, its energy in eV and its stress, and then the largest force. The stress is in kbar, in the order xx, yy, zz, xy, yz, zx, and is positive in compression. Below, stresses are multiplied by −0.1, to be in GPa and positive in tension, and are put in the order xx, yy, zz, yz, xz, xy.

```
point 1
DAV:  24    -0.418701579451E+03   -0.54165E-06   -0.62550E-07  3600   0.169E-02
   1 F= -.41870158E+03 E0= -.41870158E+03  d E =-.226896E-18  mag=    -0.0000
  in kB      -0.66047    -0.74106    -1.39900     0.01885     0.12014    -0.16170
  largest force 102.3 meV/Å
point 2
DAV:  17    -0.418678760488E+03   -0.42053E-06   -0.39771E-07  3008   0.115E-02
   1 F= -.41867876E+03 E0= -.41867876E+03  d E =-.222167E-17  mag=    -0.0000
  in kB      -5.58766    -5.59903    -8.40519     0.02896     0.12738    -0.17928
  largest force 150.7 meV/Å
point 3
DAV:  15    -0.418688870136E+03    0.62735E-06   -0.18216E-06  3696   0.168E-02
   1 F= -.41868887E+03 E0= -.41868887E+03  d E =-.552438E-14  mag=     0.0000
  in kB      -5.35814    -5.71128    -2.95931     0.01653     0.10594     0.06220
  largest force 220.4 meV/Å
point 4
DAV:  15    -0.418695328791E+03   -0.20736E-08   -0.23133E-06  3704   0.280E-02
   1 F= -.41869533E+03 E0= -.41869533E+03  d E =-.634964E-14  mag=    -0.0000
  in kB      -2.87437    -2.86727    -3.09664     0.07066    -0.01449     0.19314
  largest force 187.8 meV/Å
point 5
DAV:  18    -0.418698904289E+03   -0.27059E-07   -0.58920E-07  3120   0.153E-02
   1 F= -.41869890E+03 E0= -.41869890E+03  d E =-.335095E-11  mag=     0.0000
  in kB      -3.28638    -3.08321    -2.70314    -0.00023    -0.25193    -0.03782
  largest force 169.6 meV/Å
point 6
DAV:  12    -0.418685585302E+03    0.26636E-06   -0.42735E-06  4824   0.339E-02
   1 F= -.41868559E+03 E0= -.41868559E+03  d E =-.285430E-12  mag=    -0.0000
  in kB      -4.58668    -4.51339    -3.15472    -0.09436    -0.40789     0.08730
  largest force 297.9 meV/Å
point 7
DAV:  17    -0.418701872797E+03    0.40283E-06   -0.12026E-06  3520   0.183E-02
   1 F= -.41870187E+03 E0= -.41870187E+03  d E =-.907655E-11  mag=    -0.0000
  in kB      -2.06557    -2.34446    -2.78575    -0.03209     0.15921     0.06346
  largest force 117.3 meV/Å
point 8
DAV:  12    -0.418694465856E+03    0.96017E-07   -0.16939E-06  4088   0.306E-02
   1 F= -.41869447E+03 E0= -.41869447E+03  d E =-.110353E-13  mag=     0.0000
  in kB      -4.63523    -4.47808    -2.76197     0.05501    -0.00340     0.17484
  largest force 169.2 meV/Å
point 9
DAV:  12    -0.418704305629E+03    0.88608E-06   -0.12645E-06  3584   0.214E-02
   1 F= -.41870431E+03 E0= -.41870431E+03  d E =-.206780E-87  mag=    -0.0000
  in kB      -2.30145    -1.97256    -2.26901    -0.00344    -0.19412    -0.06418
  largest force 45.3 meV/Å
point 10
DAV:  13    -0.418700178112E+03   -0.19912E-06   -0.86325E-07  3176   0.178E-02
   1 F= -.41870018E+03 E0= -.41870018E+03  d E =-.529285E-85  mag=    -0.0000
  in kB      -2.29268    -2.35831    -1.86149     0.05989    -0.04258    -0.10256
  largest force 114.0 meV/Å
point 11
DAV:  13    -0.418705029667E+03   -0.25994E-06   -0.13403E-06  3232   0.213E-02
   1 F= -.41870503E+03 E0= -.41870503E+03  d E =-.742749E-89  mag=    -0.0000
  in kB      -2.17609    -2.50524    -2.37463    -0.02010     0.20513     0.10887
  largest force 29.9 meV/Å
point 12
DAV:  13    -0.418704607244E+03   -0.29857E-06   -0.90342E-07  3200   0.139E-02
   1 F= -.41870461E+03 E0= -.41870461E+03  d E =-.118567E-10  mag=    -0.0000
  in kB      -2.61616    -2.44023    -2.41032     0.01983    -0.05055    -0.04882
  largest force 49.7 meV/Å
point 13
DAV:  10    -0.418705109839E+03   -0.91766E-06   -0.12632E-06  3472   0.229E-02
   1 F= -.41870511E+03 E0= -.41870511E+03  d E =-.108224E-10  mag=    -0.0000
  in kB      -2.42441    -2.23953    -2.32750     0.01905    -0.17001    -0.07666
  largest force 24.0 meV/Å
point 14
DAV:  11    -0.418704729841E+03   -0.33942E-07   -0.77903E-07  3376   0.139E-02
   1 F= -.41870473E+03 E0= -.41870473E+03  d E =-.115351E-10  mag=    -0.0000
  in kB      -2.39512    -2.13781    -2.24136     0.01145    -0.18536    -0.12453
  largest force 39.3 meV/Å
point 15
DAV:   9    -0.418705260619E+03   -0.91821E-06   -0.48230E-06  4712   0.251E-02
   1 F= -.41870526E+03 E0= -.41870526E+03  d E =-.180171E-88  mag=    -0.0000
  in kB      -2.24080    -2.32811    -2.28774    -0.00333     0.11231     0.06072
  largest force 26.5 meV/Å
point 16
DAV:  11    -0.418704721710E+03    0.27717E-06   -0.97947E-07  3280   0.149E-02
   1 F= -.41870472E+03 E0= -.41870472E+03  d E =-.121047E-10  mag=    -0.0000
  in kB      -2.31099    -2.32999    -2.33795    -0.02052     0.18070     0.08348
  largest force 44.7 meV/Å
point 17
DAV:   9    -0.418705182533E+03   -0.37526E-06   -0.59670E-06  5072   0.246E-02
   1 F= -.41870518E+03 E0= -.41870518E+03  d E =-.731946E-89  mag=    -0.0000
  in kB      -2.39770    -2.37327    -2.36309     0.00014    -0.07590    -0.03806
  largest force 29.4 meV/Å
point 18
DAV:   9    -0.418705045824E+03   -0.34512E-06   -0.26055E-06  4048   0.209E-02
   1 F= -.41870505E+03 E0= -.41870505E+03  d E =-.122381E-10  mag=    -0.0000
  in kB      -2.30954    -2.36526    -2.34626     0.01120    -0.14699    -0.07332
  largest force 28.7 meV/Å
point 19
DAV:  10    -0.418705281604E+03    0.10374E-06   -0.11757E-06  3336   0.222E-02
   1 F= -.41870528E+03 E0= -.41870528E+03  d E =-.919533E-89  mag=    -0.0000
  in kB      -2.36962    -2.20636    -2.31300    -0.01364     0.09262     0.04307
  largest force 21.6 meV/Å
point 20
DAV:  10    -0.418705286164E+03    0.98730E-06   -0.10992E-06  3176   0.194E-02
   1 F= -.41870529E+03 E0= -.41870529E+03  d E =-.153475E-88  mag=    -0.0000
  in kB      -2.21734    -2.44350    -2.31973     0.02248    -0.00421     0.01004
  largest force 20.0 meV/Å
point 21
DAV:   5    -0.418705285623E+03   -0.61264E-07   -0.32258E-07  2744   0.106E-02
   1 F= -.41870529E+03 E0= -.41870529E+03  d E =-.150284E-88  mag=    -0.0000
  in kB      -2.19645    -2.42581    -2.30153     0.02295    -0.00409     0.00976
  largest force 17.0 meV/Å
point 22
DAV:  13    -0.418703690621E+03    0.20093E-06   -0.92046E-07  3112   0.175E-02
   1 F= -.41870369E+03 E0= -.41870369E+03  d E =-.379902E-87  mag=    -0.0000
  in kB      -2.22285    -2.22151    -2.20027    -0.01018    -0.01207     0.02918
  largest force 67.5 meV/Å
point 23
DAV:  11    -0.418705382245E+03    0.64915E-06   -0.42052E-06  4216   0.154E-02
   1 F= -.41870538E+03 E0= -.41870538E+03  d E =-.324177E-89  mag=    -0.0000
  in kB      -2.21945    -2.37429    -2.29178     0.01491    -0.00564     0.01026
  largest force 13.1 meV/Å
point 24
DAV:   7    -0.418705166894E+03    0.33815E-06   -0.82281E-06  5936   0.283E-02
   1 F= -.41870517E+03 E0= -.41870517E+03  d E =-.489582E-89  mag=    -0.0000
  in kB      -2.27195    -2.33401    -2.33543     0.00524    -0.00022     0.01410
  largest force 32.5 meV/Å
point 25
DAV:  14    -0.418705367804E+03    0.93263E-07   -0.46530E-07  3040   0.124E-02
   1 F= -.41870537E+03 E0= -.41870537E+03  d E =-.192529E-89  mag=    -0.0000
  in kB      -2.24367    -2.37383    -2.28266     0.01170    -0.00455     0.00976
  largest force 17.6 meV/Å
point 26
DAV:  14    -0.418705302442E+03   -0.27365E-06   -0.54355E-07  3136   0.145E-02
   1 F= -.41870530E+03 E0= -.41870530E+03  d E =-.220853E-89  mag=    -0.0000
  in kB      -2.23883    -2.37960    -2.31500     0.01232    -0.00486     0.01135
  largest force 25.6 meV/Å
point 27
DAV:  14    -0.418705381173E+03   -0.28046E-06   -0.50507E-07  3144   0.149E-02
   1 F= -.41870538E+03 E0= -.41870538E+03  d E =-.220954E-89  mag=    -0.0000
  in kB      -2.21321    -2.38804    -2.32514     0.01854    -0.00449     0.00988
  largest force 15.8 meV/Å
point 28
DAV:  14    -0.418705362583E+03   -0.35044E-06   -0.38452E-07  3024   0.118E-02
   1 F= -.41870536E+03 E0= -.41870536E+03  d E =-.248918E-89  mag=    -0.0000
  in kB      -2.18877    -2.38824    -2.26463     0.02569    -0.00591     0.00821
  largest force 20.3 meV/Å
point 29
DAV:  14    -0.418705416291E+03    0.76361E-08   -0.34346E-07  2912   0.886E-03
   1 F= -.41870542E+03 E0= -.41870542E+03  d E =-.253155E-89  mag=    -0.0000
  in kB      -2.21912    -2.37406    -2.30248     0.01317    -0.00420     0.00903
  largest force 4.7 meV/Å
point 30
DAV:  14    -0.418705416404E+03    0.24702E-08   -0.42383E-08  2568   0.414E-03
   1 F= -.41870542E+03 E0= -.41870542E+03  d E =-.248577E-89  mag=    -0.0000
  in kB      -2.21892    -2.37453    -2.30225     0.01320    -0.00423     0.00897
  largest force 5.3 meV/Å
```

The last point's cell, and its atoms' positions in Å and forces in eV/Å, follow. The atoms are in the order 12 Cl, 4 Mn and 4 Fr.

```
  volume of cell :      554.05
      direct lattice vectors                 reciprocal lattice vectors
    -3.650711296  6.323759608  0.001631913    -0.000017583  0.158123642 -0.000055043
    -7.298645647 -0.000809122  0.007055031    -0.137002807 -0.079091865  0.000150890
     0.010807095  0.004179557 12.003281341     0.000080527  0.000024989  0.083310471

 POSITION                                       TOTAL-FORCE (eV/Angst)
 -----------------------------------------------------------------------------------
     -3.67442      4.14209      2.41270        -0.001742      0.000919     -0.000295
     -7.11498      4.14135      2.41588         0.000179     -0.000323     -0.000532
     -5.39162      3.02796      5.41505         0.000401      0.000604     -0.000392
     -7.21733      6.18960      5.41698         0.002446     -0.001020     -0.001696
     -7.21113      6.19100     11.41701        -0.003005      0.001702     -0.002138
     -1.74437      0.79865      2.41127         0.000331      0.001420      0.001142
     -9.03882      5.25861      8.41883         0.000567     -0.001558      0.001113
     -7.10968      1.91414      8.41821        -0.000615      0.001082     -0.000123
     -3.66746      1.91471      8.41491        -0.003041     -0.001661     -0.000075
     -3.56188      6.19134     11.41393         0.001269      0.000647     -0.000502
    -10.86594      6.18914      5.42034        -0.002996     -0.001770     -0.003064
     -5.38572      3.02961     11.41750         0.000007     -0.000623     -0.000255
     -5.39421      5.13699      4.00577         0.000700     -0.001260     -0.000020
     -5.39687      5.13594      0.82102         0.001095     -0.003526      0.002804
     -5.39076      0.92114      6.82431         0.001761      0.003827      0.003158
     -5.38807      0.92276     10.00852         0.002677      0.001331      0.000316
     -5.39341      0.91862      2.41511        -0.000025      0.000015     -0.000060
     -1.74227      3.02791      5.41232         0.000144      0.000491     -0.000007
     -5.38908      5.13583      8.41536        -0.000279      0.000078      0.000519
     -1.73664      3.02986     11.41290         0.000126     -0.000372      0.000109
 -----------------------------------------------------------------------------------
    total drift:                               -0.012466      0.021792     -0.001587
```

This is the unstrained structure of polymorph S34. Reduced by its symmetry, with the conventional cell in Å and degrees and one atom of each site, it is:

```
P63/mmc; a 7.300, b 7.300, c 12.003, α 90.0, β 90.0, γ 120.0
Fr 2c 0.333 0.667 0.250
Fr 2a 0.000 0.000 0.500
Mn 4f 0.667 0.333 0.383
Cl 6h 0.824 0.176 0.250
Cl 6g 0.500 0.000 0.500
Fr has 12 Cl at 3.65–3.74 Å; Mn has 6 Cl at 2.53–2.55 Å.
```

Tensors and directions refer to the frame that has x along a and z along c. In it the conventional cell's vectors, in Å, are:

```
a = 7.2986 0.0008 -0.0071
b = -3.6507 6.3238 0.0016
c = 0.0108 0.0042 12.0033
```

### The strained cells

Hooke's law in Voigt's notation is σ = C ε, where the indices 1 to 6 stand for xx, yy, zz, yz, xz and xy, and a shear is the engineering strain, twice the tensor's entry. The symmetry of this cell leaves 21 independent constants. Each strain gives six stresses, and 6 strains fix them all. Each is taken with both signs, and half the difference of the two stresses is used, which cancels the stress at rest and the term of second order. In each run the first point has the atoms carried along by the strain, and the later ones relax them at a fixed cell. The last geometry is calculated again, from its own orbitals, since the stress settles later than the energy. The forces' change between such repeats is their noise, and can take them a little over the limit.

Strain 1 is ε₁ = 1%.

```
point 1
DAV:  22    -0.418694320655E+03   -0.59415E-07   -0.84526E-07  3600   0.188E-02
   1 F= -.41869432E+03 E0= -.41869432E+03  d E =-.269422E-23  mag=     0.0000
  in kB      -8.43305    -4.62036    -4.40607     0.00517    -0.00434     0.00921
  largest force 87.2 meV/Å
point 2
DAV:  17    -0.418692400765E+03   -0.25269E-06   -0.25063E-07  3104   0.812E-03
   1 F= -.41869240E+03 E0= -.41869240E+03  d E =-.105094E-22  mag=    -0.0000
  in kB      -5.02185    -2.91968    -2.95288     0.00847    -0.01092     0.01992
  largest force 141.7 meV/Å
point 3
DAV:  12    -0.418696826853E+03   -0.45764E-06   -0.15079E-06  3416   0.210E-02
   1 F= -.41869683E+03 E0= -.41869683E+03  d E =-.335079E-11  mag=    -0.0000
  in kB      -7.40544    -4.06072    -3.97006     0.00982    -0.00678     0.00993
  largest force 29.3 meV/Å
point 4
DAV:  12    -0.418694401569E+03    0.10238E-06   -0.91839E-07  3200   0.163E-02
   1 F= -.41869440E+03 E0= -.41869440E+03  d E =-.190806E-87  mag=    -0.0000
  in kB      -6.54491    -3.94701    -3.86947    -0.00658    -0.02106     0.03021
  largest force 88.4 meV/Å
point 5
DAV:  14    -0.418697227116E+03   -0.38096E-06   -0.57966E-07  2960   0.112E-02
   1 F= -.41869723E+03 E0= -.41869723E+03  d E =-.134839E-88  mag=    -0.0000
  in kB      -7.05566    -4.07138    -3.89798     0.00751    -0.00623     0.00809
  largest force 11.2 meV/Å
point 6
DAV:  14    -0.418696811637E+03    0.54817E-07   -0.42984E-07  2976   0.122E-02
   1 F= -.41869681E+03 E0= -.41869681E+03  d E =-.164533E-86  mag=    -0.0000
  in kB      -6.73244    -3.97531    -3.68801    -0.00056    -0.00783     0.00452
  largest force 48.8 meV/Å
point 7
DAV:  14    -0.418697304148E+03   -0.14829E-06   -0.47203E-07  2904   0.115E-02
   1 F= -.41869730E+03 E0= -.41869730E+03  d E =-.367522E-87  mag=    -0.0000
  in kB      -6.89046    -3.99074    -3.84899     0.00814    -0.00688     0.00924
  largest force 11.7 meV/Å
point 8
DAV:  14    -0.418697212089E+03   -0.30100E-06   -0.54159E-07  3088   0.162E-02
   1 F= -.41869721E+03 E0= -.41869721E+03  d E =-.809159E-87  mag=    -0.0000
  in kB      -6.83533    -4.04683    -3.81519     0.00258    -0.00858     0.01263
  largest force 29.2 meV/Å
point 9
DAV:  14    -0.418697239978E+03   -0.90859E-07   -0.51059E-07  3112   0.115E-02
   1 F= -.41869724E+03 E0= -.41869724E+03  d E =-.234703E-87  mag=    -0.0000
  in kB      -6.91010    -4.13623    -3.85043     0.00184    -0.00926     0.01324
  largest force 19.1 meV/Å
point 10
DAV:  14    -0.418697277797E+03   -0.39068E-07   -0.48821E-07  2936   0.103E-02
   1 F= -.41869728E+03 E0= -.41869728E+03  d E =-.242086E-87  mag=    -0.0000
  in kB      -6.94278    -4.07784    -3.87604     0.00657    -0.00791     0.01156
  largest force 9.3 meV/Å
point 11
DAV:  14    -0.418697143599E+03   -0.27383E-07   -0.30517E-07  2672   0.962E-03
   1 F= -.41869714E+03 E0= -.41869714E+03  d E =-.167624E-87  mag=    -0.0000
  in kB      -6.97084    -4.14192    -3.85807     0.00386    -0.00784     0.01543
  largest force 26.9 meV/Å
point 12
DAV:  14    -0.418697261014E+03    0.18880E-06   -0.43589E-07  2872   0.125E-02
   1 F= -.41869726E+03 E0= -.41869726E+03  d E =-.556680E-87  mag=    -0.0000
  in kB      -6.89266    -4.03172    -3.79772     0.00561    -0.00716     0.00816
  largest force 18.8 meV/Å
point 13
DAV:  14    -0.418697251673E+03   -0.12966E-07   -0.29445E-07  2608   0.818E-03
   1 F= -.41869725E+03 E0= -.41869725E+03  d E =-.740950E-87  mag=    -0.0000
  in kB      -6.83488    -3.99644    -3.84697     0.00342    -0.00636     0.01037
  largest force 16.5 meV/Å
point 14
DAV:  14    -0.418697280520E+03   -0.11587E-06   -0.39851E-07  2768   0.121E-02
   1 F= -.41869728E+03 E0= -.41869728E+03  d E =-.284167E-87  mag=    -0.0000
  in kB      -6.94130    -4.08856    -3.86348     0.01001    -0.00690     0.01099
  largest force 16.1 meV/Å
point 15
DAV:  14    -0.418697269995E+03   -0.42452E-07   -0.30880E-07  2752   0.106E-02
   1 F= -.41869727E+03 E0= -.41869727E+03  d E =-.497168E-87  mag=    -0.0000
  in kB      -6.93135    -4.04490    -3.85539     0.00596    -0.00835     0.00990
  largest force 14.1 meV/Å
point 16
DAV:  14    -0.418697274155E+03    0.43110E-07   -0.22313E-07  2744   0.892E-03
   1 F= -.41869727E+03 E0= -.41869727E+03  d E =-.105401E-86  mag=    -0.0000
  in kB      -6.89526    -4.01934    -3.84972     0.00343    -0.00718     0.00890
  largest force 15.7 meV/Å
point 17
DAV:  14    -0.418697242637E+03    0.22035E-07   -0.31614E-07  2728   0.108E-02
   1 F= -.41869724E+03 E0= -.41869724E+03  d E =-.246206E-86  mag=    -0.0000
  in kB      -6.89249    -4.04288    -3.83695     0.00780    -0.00685     0.00958
  largest force 15.7 meV/Å
point 18
DAV:  14    -0.418697266854E+03   -0.96508E-07   -0.32485E-07  2840   0.120E-02
   1 F= -.41869727E+03 E0= -.41869727E+03  d E =-.441942E-87  mag=    -0.0000
  in kB      -6.93054    -4.07937    -3.87253     0.01222    -0.00833     0.01097
  largest force 14.7 meV/Å
point 19
DAV:  14    -0.418697277927E+03   -0.27128E-07   -0.28432E-07  2640   0.935E-03
   1 F= -.41869728E+03 E0= -.41869728E+03  d E =-.581587E-87  mag=    -0.0000
  in kB      -6.95253    -4.08824    -3.88628     0.00652    -0.00811     0.01177
  largest force 8.0 meV/Å
point 20
DAV:  14    -0.418697278084E+03   -0.76907E-08   -0.51438E-08  2584   0.348E-03
   1 F= -.41869728E+03 E0= -.41869728E+03  d E =-.640076E-87  mag=    -0.0000
  in kB      -6.94785    -4.08325    -3.88134     0.00649    -0.00794     0.01163
  largest force 7.8 meV/Å
```

The last point's cell, positions and forces are:

```
  volume of cell :      559.59
      direct lattice vectors                 reciprocal lattice vectors
    -3.687218400  6.323759600  0.001631900    -0.000017408  0.158123643 -0.000055044
    -7.371632100 -0.000809100  0.007055000    -0.135646344 -0.079091865  0.000150890
     0.010915200  0.004179600 12.003281300     0.000079729  0.000024989  0.083310472

 POSITION                                       TOTAL-FORCE (eV/Angst)
 -----------------------------------------------------------------------------------
     -3.72659      4.14223      2.41206        -0.000245      0.000477      0.001779
     -7.17077      4.14171      2.41619        -0.001453     -0.001071     -0.001361
     -5.44454      3.02820      5.41453         0.000145     -0.001074      0.001122
     -7.28828      6.18939      5.41632        -0.000341      0.000150      0.000910
     -7.28461      6.19174     11.41794         0.002310     -0.001391      0.001496
     -1.76210      0.79770      2.41157         0.000524     -0.003181      0.000822
     -9.12936      5.25965      8.41886         0.000665      0.001972      0.000600
     -7.16543      1.91383      8.41755         0.003347     -0.001090      0.001011
     -3.71970      1.91445      8.41507        -0.004755     -0.002713     -0.001575
    -10.96939      6.19141     11.42144        -0.000971     -0.000342      0.000142
    -10.97376      6.18923      5.41950        -0.004788     -0.002942     -0.003827
     -5.44057      3.02973     11.41778        -0.000257      0.000974     -0.000014
     -5.44831      5.13746      4.00824         0.003975      0.005295      0.003240
     -5.45036      5.13691      0.81830        -0.001567      0.002426     -0.003712
     -5.44462      0.91899      6.81978         0.004127      0.002862      0.005906
     -5.44104      0.92077     10.01212        -0.001409      0.000840     -0.006133
     -5.44764      0.90968      2.41550         0.000096      0.000800     -0.000276
     -9.13098      3.02720      5.41906        -0.000044     -0.000422      0.001596
     -5.44329      5.14509      8.41584        -0.000069     -0.000959      0.000165
     -1.75474      3.03026     11.41439         0.000712     -0.000612     -0.001891
 -----------------------------------------------------------------------------------
    total drift:                               -0.005561      0.018800     -0.011602
```

Strain 1 reversed is ε₁ = −1%.

```
point 1
DAV:  25    -0.418693285329E+03    0.36346E-06   -0.47286E-07  3584   0.129E-02
   1 F= -.41869329E+03 E0= -.41869329E+03  d E =-.658754E-17  mag=    -0.0000
  in kB       4.51312    -0.00073    -0.03710     0.01993    -0.00441     0.00854
  largest force 88.7 meV/Å
point 2
DAV:  11    -0.418692469759E+03   -0.81567E-06   -0.25592E-06  4088   0.174E-02
   1 F= -.41869247E+03 E0= -.41869247E+03  d E =-.725525E-17  mag=     0.0000
  in kB       1.52162    -1.64504    -1.25233     0.02777    -0.00356     0.00797
  largest force 97.3 meV/Å
point 3
DAV:  13    -0.418695287668E+03    0.27771E-06   -0.68570E-07  3200   0.145E-02
   1 F= -.41869529E+03 E0= -.41869529E+03  d E =-.428266E-86  mag=    -0.0000
  in kB       3.51428    -0.58933    -0.57311     0.02263    -0.00388     0.00751
  largest force 31.5 meV/Å
point 4
DAV:  12    -0.418694464758E+03    0.33109E-07   -0.52914E-07  3256   0.158E-02
   1 F= -.41869446E+03 E0= -.41869446E+03  d E =-.619077E-89  mag=     0.0000
  in kB       2.69775    -0.65675    -0.37290     0.02760    -0.00563     0.00854
  largest force 82.8 meV/Å
point 5
DAV:  14    -0.418695667873E+03   -0.27602E-06   -0.56610E-07  3088   0.133E-02
   1 F= -.41869567E+03 E0= -.41869567E+03  d E =-.831573E-85  mag=    -0.0000
  in kB       3.18342    -0.63938    -0.60938     0.02446    -0.00325     0.00723
  largest force 13.9 meV/Å
point 6
DAV:  14    -0.418695609149E+03   -0.56910E-06   -0.36607E-07  2976   0.918E-03
   1 F= -.41869561E+03 E0= -.41869561E+03  d E =-.285283E-85  mag=    -0.0000
  in kB       2.87147    -0.74569    -0.64133     0.02484    -0.00207     0.00688
  largest force 25.9 meV/Å
point 7
DAV:  14    -0.418695248187E+03   -0.26492E-06   -0.98380E-07  3144   0.175E-02
   1 F= -.41869525E+03 E0= -.41869525E+03  d E =-.456591E-86  mag=    -0.0000
  in kB       2.75233    -0.67260    -0.63522     0.02900    -0.00553     0.00568
  largest force 48.2 meV/Å
point 8
DAV:  14    -0.418695730303E+03   -0.27616E-06   -0.10896E-06  3248   0.141E-02
   1 F= -.41869573E+03 E0= -.41869573E+03  d E =-.325227E-85  mag=    -0.0000
  in kB       2.93816    -0.62757    -0.63056     0.02580    -0.00295     0.00676
  largest force 8.8 meV/Å
point 9
DAV:  14    -0.418695625157E+03    0.24548E-06   -0.33415E-07  2920   0.967E-03
   1 F= -.41869563E+03 E0= -.41869563E+03  d E =-.492012E-85  mag=    -0.0000
  in kB       2.99219    -0.56224    -0.60416     0.02016    -0.00406     0.00558
  largest force 22.1 meV/Å
point 10
DAV:  14    -0.418695732947E+03    0.25670E-07   -0.43557E-07  3048   0.125E-02
   1 F= -.41869573E+03 E0= -.41869573E+03  d E =-.479019E-85  mag=    -0.0000
  in kB       2.94927    -0.62960    -0.62781     0.02206    -0.00324     0.00579
  largest force 8.0 meV/Å
point 11
DAV:  14    -0.418695718359E+03    0.17604E-07   -0.29591E-07  2712   0.976E-03
   1 F= -.41869572E+03 E0= -.41869572E+03  d E =-.278864E-85  mag=    -0.0000
  in kB       2.95840    -0.63256    -0.61144     0.02444    -0.00190     0.00535
  largest force 12.6 meV/Å
point 12
DAV:  14    -0.418695739273E+03   -0.37271E-07   -0.24167E-07  2664   0.723E-03
   1 F= -.41869574E+03 E0= -.41869574E+03  d E =-.221746E-85  mag=    -0.0000
  in kB       2.94688    -0.61395    -0.62221     0.02613    -0.00331     0.00525
  largest force 6.8 meV/Å
point 13
DAV:  14    -0.418695697496E+03   -0.67350E-07   -0.19833E-07  2696   0.818E-03
   1 F= -.41869570E+03 E0= -.41869570E+03  d E =-.129037E-85  mag=    -0.0000
  in kB       2.91607    -0.62297    -0.63540     0.02702    -0.00317     0.00705
  largest force 13.3 meV/Å
point 14
DAV:  14    -0.418695727031E+03    0.30555E-07   -0.15531E-07  2672   0.660E-03
   1 F= -.41869573E+03 E0= -.41869573E+03  d E =-.161239E-85  mag=    -0.0000
  in kB       2.92459    -0.64846    -0.63449     0.02447    -0.00498     0.00683
  largest force 7.8 meV/Å
point 15
DAV:  14    -0.418695662870E+03    0.95908E-07   -0.24632E-07  2720   0.940E-03
   1 F= -.41869566E+03 E0= -.41869566E+03  d E =-.705703E-85  mag=    -0.0000
  in kB       2.96958    -0.61372    -0.60230     0.02291    -0.00240     0.00495
  largest force 17.1 meV/Å
point 16
DAV:  14    -0.418695741688E+03    0.52569E-08   -0.28645E-07  2696   0.106E-02
   1 F= -.41869574E+03 E0= -.41869574E+03  d E =-.302780E-85  mag=    -0.0000
  in kB       2.94727    -0.61107    -0.62404     0.02590    -0.00244     0.00641
  largest force 5.5 meV/Å
point 17
DAV:  14    -0.418695741941E+03   -0.53114E-08   -0.66560E-08  2632   0.557E-03
   1 F= -.41869574E+03 E0= -.41869574E+03  d E =-.304847E-85  mag=    -0.0000
  in kB       2.93446    -0.62370    -0.63635     0.02581    -0.00230     0.00657
  largest force 4.5 meV/Å
```

The last point's cell, positions and forces are:

```
  volume of cell :      548.51
      direct lattice vectors                 reciprocal lattice vectors
    -3.614204200  6.323759600  0.001631900    -0.000017760  0.158123643 -0.000055044
    -7.225659100 -0.000809100  0.007055000    -0.138386676 -0.079091867  0.000150890
     0.010699000  0.004179600 12.003281300     0.000081340  0.000024989  0.083310472

 POSITION                                       TOTAL-FORCE (eV/Angst)
 -----------------------------------------------------------------------------------
     -3.62203      4.14116      2.41259        -0.000730      0.000009      0.000738
     -7.05923      4.14031      2.41554         0.002234      0.000949      0.000873
     -5.33793      3.02754      5.41484         0.000518      0.000048     -0.001440
     -7.14518      6.18940      5.41618        -0.000242      0.000175     -0.000128
     -7.13912      6.19103     11.41717        -0.001944      0.001738     -0.001372
     -1.72655      0.79973      2.41156        -0.000005      0.002700      0.000857
     -8.94830      5.25732      8.41921        -0.000117     -0.000235     -0.000344
     -7.05369      1.91505      8.41815        -0.001000      0.000093     -0.000506
     -3.61649      1.91521      8.41474         0.002643      0.001147     -0.000293
     -3.52691      6.19117     11.41382         0.003315      0.002333     -0.001938
     -3.53232      6.18962      5.41256         0.002512      0.000947      0.000885
     -5.33219      3.03035     11.41738         0.000211     -0.001047     -0.000417
     -5.33981      5.13447      4.00255        -0.002458     -0.002252      0.000558
     -5.34208      5.13399      0.82628        -0.001978     -0.003538      0.000829
     -5.33640      0.92347      6.82854        -0.002524     -0.000382      0.002614
     -5.33350      0.92553     10.00596        -0.002431     -0.003307     -0.000916
     -5.33937      0.92768      2.41455         0.000017      0.000233      0.000396
     -1.72501      3.02805      5.41105         0.000651      0.000261      0.001359
     -5.33546      5.12706      8.41501         0.000333     -0.000029      0.000066
     -1.71927      3.02993     11.41321         0.000996      0.000156     -0.001822
 -----------------------------------------------------------------------------------
    total drift:                               -0.014289      0.017587      0.012119
```

Strain 2 is ε₂ = 1%.

```
point 1
DAV:  26    -0.418694300177E+03   -0.10684E-06   -0.48543E-07  3296   0.141E-02
   1 F= -.41869430E+03 E0= -.41869430E+03  d E =-.480459E-20  mag=    -0.0000
  in kB      -4.44429    -8.58377    -4.41203     0.00994    -0.00423     0.00870
  largest force 94.6 meV/Å
point 2
DAV:  13    -0.418692969640E+03    0.41803E-06   -0.50176E-06  4880   0.164E-02
   1 F= -.41869297E+03 E0= -.41869297E+03  d E =-.132392E-87  mag=    -0.0000
  in kB      -2.71298    -5.25299    -2.99219     0.02348    -0.01083     0.01427
  largest force 145.3 meV/Å
point 3
DAV:  12    -0.418696875615E+03   -0.98804E-06   -0.10747E-06  3408   0.179E-02
   1 F= -.41869688E+03 E0= -.41869688E+03  d E =-.747783E-89  mag=    -0.0000
  in kB      -3.82663    -7.44514    -3.95266     0.01193    -0.00416     0.01153
  largest force 24.3 meV/Å
point 4
DAV:  13    -0.418693026698E+03   -0.54839E-06   -0.18946E-06  3808   0.196E-02
   1 F= -.41869303E+03 E0= -.41869303E+03  d E =-.284719E-86  mag=    -0.0000
  in kB      -3.60429    -6.44541    -3.67275    -0.00749    -0.02183     0.03872
  largest force 111.7 meV/Å
point 5
DAV:  14    -0.418697168304E+03   -0.64971E-06   -0.72935E-07  3120   0.166E-02
   1 F= -.41869717E+03 E0= -.41869717E+03  d E =-.124610E-87  mag=    -0.0000
  in kB      -3.88475    -7.11530    -3.88447     0.01751    -0.00427     0.00869
  largest force 11.3 meV/Å
point 6
DAV:  14    -0.418696531222E+03    0.70908E-07   -0.49847E-07  2856   0.135E-02
   1 F= -.41869653E+03 E0= -.41869653E+03  d E =-.565875E-86  mag=    -0.0000
  in kB      -3.83237    -6.88929    -3.71205     0.01764    -0.01124     0.00415
  largest force 45.6 meV/Å
point 7
DAV:  14    -0.418697187860E+03   -0.69449E-08   -0.34397E-07  2768   0.122E-02
   1 F= -.41869719E+03 E0= -.41869719E+03  d E =-.164536E-86  mag=    -0.0000
  in kB      -3.80710    -7.07231    -3.84420     0.01080    -0.00583     0.01044
  largest force 13.2 meV/Å
point 8
DAV:  14    -0.418697124938E+03    0.23988E-06   -0.43320E-07  3008   0.126E-02
   1 F= -.41869712E+03 E0= -.41869712E+03  d E =-.630715E-86  mag=    -0.0000
  in kB      -3.77567    -7.05401    -3.82290     0.01161    -0.00897     0.01121
  largest force 20.7 meV/Å
point 9
DAV:  14    -0.418697146571E+03    0.83710E-08   -0.44000E-07  2968   0.137E-02
   1 F= -.41869715E+03 E0= -.41869715E+03  d E =-.182899E-86  mag=    -0.0000
  in kB      -3.93058    -7.09626    -3.87398     0.01763    -0.00700     0.01051
  largest force 16.3 meV/Å
point 10
DAV:  14    -0.418697162474E+03    0.77853E-09   -0.23076E-07  2688   0.894E-03
   1 F= -.41869716E+03 E0= -.41869716E+03  d E =-.228586E-86  mag=    -0.0000
  in kB      -3.90593    -7.08796    -3.82945     0.01671    -0.00731     0.01164
  largest force 18.8 meV/Å
point 11
DAV:  14    -0.418697028346E+03   -0.79926E-07   -0.28281E-07  2800   0.922E-03
   1 F= -.41869703E+03 E0= -.41869703E+03  d E =-.136570E-85  mag=    -0.0000
  in kB      -3.74265    -7.06480    -3.91111     0.00839    -0.00627     0.00974
  largest force 34.1 meV/Å
point 12
DAV:  14    -0.418697213801E+03   -0.81127E-08   -0.35873E-07  2880   0.906E-03
   1 F= -.41869721E+03 E0= -.41869721E+03  d E =-.100475E-85  mag=    -0.0000
  in kB      -3.85071    -7.08665    -3.85043     0.01417    -0.00559     0.01140
  largest force 9.7 meV/Å
point 13
DAV:  14    -0.418697088150E+03    0.19398E-06   -0.40764E-07  3032   0.967E-03
   1 F= -.41869709E+03 E0= -.41869709E+03  d E =-.450513E-86  mag=    -0.0000
  in kB      -3.85454    -7.06607    -3.85533     0.01373    -0.00658     0.01030
  largest force 23.6 meV/Å
point 14
DAV:  14    -0.418697163696E+03    0.91710E-07   -0.33917E-07  3000   0.912E-03
   1 F= -.41869716E+03 E0= -.41869716E+03  d E =-.770778E-86  mag=    -0.0000
  in kB      -3.87040    -7.08106    -3.90573     0.01436    -0.00710     0.01081
  largest force 16.2 meV/Å
point 15
DAV:  14    -0.418697217816E+03   -0.41950E-07   -0.31379E-07  2760   0.102E-02
   1 F= -.41869722E+03 E0= -.41869722E+03  d E =-.828298E-86  mag=    -0.0000
  in kB      -3.83521    -7.07502    -3.85938     0.01244    -0.00860     0.01099
  largest force 9.3 meV/Å
point 16
DAV:  14    -0.418697151390E+03   -0.44089E-07   -0.36133E-07  2696   0.120E-02
   1 F= -.41869715E+03 E0= -.41869715E+03  d E =-.165364E-85  mag=    -0.0000
  in kB      -3.82888    -7.07163    -3.78891     0.01413    -0.00649     0.00920
  largest force 21.3 meV/Å
point 17
DAV:  14    -0.418697217149E+03   -0.45653E-07   -0.25585E-07  2720   0.783E-03
   1 F= -.41869722E+03 E0= -.41869722E+03  d E =-.142561E-85  mag=    -0.0000
  in kB      -3.83620    -7.05885    -3.84595     0.01597    -0.00731     0.01057
  largest force 8.9 meV/Å
point 18
DAV:  14    -0.418697221603E+03   -0.24538E-07   -0.23537E-07  2512   0.884E-03
   1 F= -.41869722E+03 E0= -.41869722E+03  d E =-.116262E-85  mag=    -0.0000
  in kB      -3.85213    -7.07982    -3.84327     0.01228    -0.00594     0.00975
  largest force 7.0 meV/Å
point 19
DAV:  14    -0.418697221734E+03    0.24280E-07   -0.42371E-08  2528   0.364E-03
   1 F= -.41869722E+03 E0= -.41869722E+03  d E =-.138712E-85  mag=    -0.0000
  in kB      -3.84761    -7.07568    -3.83958     0.01205    -0.00591     0.00978
  largest force 6.2 meV/Å
```

The last point's cell, positions and forces are:

```
  volume of cell :      559.59
      direct lattice vectors                 reciprocal lattice vectors
    -3.650711300  6.386997200  0.001631900    -0.000017582  0.156558062 -0.000055044
    -7.298645600 -0.000817200  0.007055000    -0.137002808 -0.078308778  0.000150890
     0.010807100  0.004221400 12.003281300     0.000080527  0.000024742  0.083310472

 POSITION                                       TOTAL-FORCE (eV/Angst)
 -----------------------------------------------------------------------------------
     -3.67559      4.19212      2.41223        -0.000329      0.000080      0.000495
     -7.11449      4.19129      2.41585        -0.000132     -0.000173     -0.000915
     -5.39092      3.05834      5.41489         0.000384      0.000117     -0.000051
     -7.21634      6.25148      5.41638        -0.000650      0.000864      0.000995
     -7.21186      6.25370     11.41785         0.000119     -0.000443      0.000068
     -1.74455      0.78836      2.41136         0.000044      0.001742      0.000196
     -9.03865      5.32879      8.41903         0.000233      0.000418      0.000383
     -7.10818      1.92481      8.41792        -0.000128      0.000089      0.000470
     -3.66921      1.92501      8.41509        -0.000259     -0.000363     -0.000842
    -10.86066      6.25320     11.42182         0.000209      0.000381     -0.001076
     -3.56740      6.25163      5.41230        -0.000542     -0.000155     -0.000928
     -5.38626      3.05998     11.41754        -0.000326      0.000730      0.000448
     -5.39461      5.18546      4.00778         0.003638     -0.000954      0.004939
     -5.39671      5.18436      0.81801        -0.000784     -0.001545     -0.003845
     -5.39069      0.93221      6.82044         0.001266      0.000319     -0.000359
     -5.38731      0.93362     10.01181        -0.002655     -0.001159     -0.000388
     -5.39363      0.93667      2.41552         0.000224     -0.000158     -0.000049
     -9.04026      3.05777      5.41888        -0.000914     -0.000347      0.001463
     -5.38897      5.17938      8.41579        -0.000309      0.000168      0.000109
     -1.73701      3.06042     11.41450         0.000913      0.000391     -0.001112
 -----------------------------------------------------------------------------------
    total drift:                               -0.011239      0.007482     -0.011164
```

Strain 2 reversed is ε₂ = −1%.

```
point 1
DAV:  22    -0.418693775554E+03   -0.46494E-06   -0.83591E-07  3672   0.203E-02
   1 F= -.41869378E+03 E0= -.41869378E+03  d E =-.833065E-12  mag=    -0.0000
  in kB       0.22840     4.36930     0.02136     0.01582    -0.00451     0.00908
  largest force 103.5 meV/Å
point 2
DAV:  12    -0.418693078840E+03   -0.76059E-06   -0.65943E-07  3336   0.175E-02
   1 F= -.41869308E+03 E0= -.41869308E+03  d E =-.305649E-14  mag=     0.0000
  in kB      -1.37017     1.32637    -1.21431     0.02111    -0.00495     0.00762
  largest force 114.5 meV/Å
point 3
DAV:  13    -0.418695888045E+03    0.32960E-06   -0.89157E-07  3192   0.134E-02
   1 F= -.41869589E+03 E0= -.41869589E+03  d E =-.147626E-84  mag=    -0.0000
  in kB      -0.43166     3.23094    -0.60811     0.01876    -0.00358     0.00894
  largest force 31.8 meV/Å
point 4
DAV:  15    -0.418693977960E+03   -0.75288E-06   -0.48277E-07  3160   0.145E-02
   1 F= -.41869398E+03 E0= -.41869398E+03  d E =-.978519E-11  mag=     0.0000
  in kB      -0.49272     2.34666    -0.33163     0.02201    -0.00869     0.01177
  largest force 108.3 meV/Å
point 5
DAV:  14    -0.418696267485E+03    0.76259E-07   -0.71407E-07  3152   0.173E-02
   1 F= -.41869627E+03 E0= -.41869627E+03  d E =-.153000E-85  mag=    -0.0000
  in kB      -0.38377     2.94575    -0.55343     0.01899    -0.00283     0.00815
  largest force 10.3 meV/Å
point 6
DAV:  14    -0.418695812069E+03   -0.96671E-06   -0.75486E-07  3168   0.163E-02
   1 F= -.41869581E+03 E0= -.41869581E+03  d E =-.103743E-85  mag=    -0.0000
  in kB      -0.51563     2.60861    -0.66778     0.02676    -0.00138     0.00760
  largest force 51.7 meV/Å
point 7
DAV:  14    -0.418696281265E+03   -0.30272E-06   -0.11437E-06  3224   0.132E-02
   1 F= -.41869628E+03 E0= -.41869628E+03  d E =-.447156E-86  mag=    -0.0000
  in kB      -0.47186     2.71840    -0.62402     0.02191    -0.00084     0.00766
  largest force 9.4 meV/Å
point 8
DAV:  14    -0.418696194785E+03   -0.10091E-06   -0.41868E-07  2880   0.135E-02
   1 F= -.41869619E+03 E0= -.41869619E+03  d E =-.378470E-86  mag=    -0.0000
  in kB      -0.45124     2.59352    -0.66277     0.02001     0.00021     0.00615
  largest force 16.3 meV/Å
point 9
DAV:  14    -0.418696296065E+03    0.58466E-07   -0.20621E-07  2704   0.721E-03
   1 F= -.41869630E+03 E0= -.41869630E+03  d E =-.585443E-86  mag=    -0.0000
  in kB      -0.40463     2.69916    -0.62442     0.01906    -0.00167     0.00808
  largest force 5.4 meV/Å
point 10
DAV:  14    -0.418696296126E+03   -0.38744E-08   -0.42977E-08  2656   0.418E-03
   1 F= -.41869630E+03 E0= -.41869630E+03  d E =-.584821E-86  mag=    -0.0000
  in kB      -0.40598     2.69766    -0.62592     0.01901    -0.00158     0.00811
  largest force 5.0 meV/Å
```

The last point's cell, positions and forces are:

```
  volume of cell :      548.51
      direct lattice vectors                 reciprocal lattice vectors
    -3.650711300  6.260522000  0.001631900    -0.000017582  0.159720851 -0.000055044
    -7.298645600 -0.000801000  0.007055000    -0.137002808 -0.079890774  0.000150890
     0.010807100  0.004137800 12.003281300     0.000080527  0.000025242  0.083310472

 POSITION                                       TOTAL-FORCE (eV/Angst)
 -----------------------------------------------------------------------------------
     -3.67347      4.09165      2.41304         0.000235      0.000474     -0.001694
     -7.11611      4.09065      2.41559         0.000298      0.000959      0.000232
     -5.39198      2.99777      5.41468         0.000374     -0.003102      0.001447
     -7.21736      6.12793      5.41623        -0.000662      0.000263     -0.000372
     -7.21079      6.12905     11.41671        -0.001726      0.001522     -0.001268
     -1.74423      0.80880      2.41147        -0.000059     -0.001440      0.000312
     -9.03882      5.18760      8.41913        -0.000017      0.001084     -0.000486
     -7.11029      1.90413      8.41855        -0.002734      0.000362     -0.002297
     -3.66758      1.90425      8.41470         0.003010      0.000482     -0.000454
     -3.56164      6.12930     11.41391        -0.000349      0.000417      0.000489
     -3.56829      6.12818      5.41224         0.004034      0.001729      0.002296
     -5.38525      2.99967     11.41705        -0.000113      0.001721      0.001508
     -5.39382      5.08702      4.00277        -0.003438      0.000757     -0.000555
     -5.39687      5.08647      0.82633         0.001083     -0.002340     -0.000072
     -5.39039      0.90956      6.82900        -0.002300     -0.000196      0.000112
     -5.38789      0.91180     10.00563         0.001762     -0.003103      0.001505
     -5.39331      0.90044      2.41451         0.000056      0.000158     -0.000116
     -1.74241      2.99810      5.41154         0.000454     -0.000482     -0.000244
     -5.38918      5.09413      8.41494         0.000153     -0.000333      0.000143
     -9.03498      2.99859     11.41990        -0.000061      0.001068     -0.000488
 -----------------------------------------------------------------------------------
    total drift:                               -0.013559      0.015288      0.012207
```

Strain 3 is ε₃ = 1%.

```
point 1
DAV:  24    -0.418693871377E+03    0.21967E-06   -0.62472E-07  3536   0.167E-02
   1 F= -.41869387E+03 E0= -.41869387E+03  d E =-.256974E-20  mag=     0.0000
  in kB      -4.33430    -4.48735    -8.74316     0.01365    -0.00405     0.00769
  largest force 45.7 meV/Å
point 2
DAV:  17    -0.418685181693E+03   -0.93258E-06   -0.40839E-07  2984   0.723E-03
   1 F= -.41868518E+03 E0= -.41868518E+03  d E =-.106328E-86  mag=    -0.0000
  in kB      -2.82834    -3.04077    -6.83579     0.02700    -0.01460     0.01056
  largest force 195.6 meV/Å
point 3
DAV:  13    -0.418694814880E+03   -0.50377E-06   -0.30611E-06  4448   0.149E-02
   1 F= -.41869481E+03 E0= -.41869481E+03  d E =-.831563E-23  mag=     0.0000
  in kB      -3.60704    -3.77954    -8.25418     0.01873    -0.00548     0.00784
  largest force 17.7 meV/Å
point 4
DAV:  11    -0.418694056299E+03    0.16133E-06   -0.11547E-06  3456   0.131E-02
   1 F= -.41869406E+03 E0= -.41869406E+03  d E =-.229585E-21  mag=     0.0000
  in kB      -3.68159    -3.84371    -8.14359     0.01592    -0.01432     0.01154
  largest force 49.9 meV/Å
point 5
DAV:  14    -0.418694896680E+03    0.27053E-06   -0.34002E-07  2880   0.122E-02
   1 F= -.41869490E+03 E0= -.41869490E+03  d E =-.268546E-21  mag=     0.0000
  in kB      -3.76169    -3.92547    -8.25764     0.01711    -0.00494     0.00731
  largest force 7.1 meV/Å
point 6
DAV:  14    -0.418694798978E+03   -0.58382E-07   -0.21821E-07  2704   0.801E-03
   1 F= -.41869480E+03 E0= -.41869480E+03  d E =-.188399E-21  mag=     0.0000
  in kB      -3.82458    -3.99627    -8.28337     0.01637    -0.00622     0.00624
  largest force 16.1 meV/Å
point 7
DAV:  14    -0.418694828942E+03    0.70224E-07   -0.30923E-07  2728   0.118E-02
   1 F= -.41869483E+03 E0= -.41869483E+03  d E =-.406016E-21  mag=     0.0000
  in kB      -3.77317    -3.94668    -8.28635     0.02035    -0.00628     0.00789
  largest force 17.9 meV/Å
point 8
DAV:  14    -0.418694877539E+03   -0.38577E-07   -0.20873E-07  2704   0.910E-03
   1 F= -.41869488E+03 E0= -.41869488E+03  d E =-.410404E-21  mag=     0.0000
  in kB      -3.77200    -3.93559    -8.26993     0.01763    -0.00759     0.00642
  largest force 9.6 meV/Å
point 9
DAV:  14    -0.418694836423E+03   -0.56883E-07   -0.26858E-07  2752   0.107E-02
   1 F= -.41869484E+03 E0= -.41869484E+03  d E =-.370799E-21  mag=     0.0000
  in kB      -3.79043    -3.95390    -8.28203     0.01688    -0.00667     0.00783
  largest force 14.0 meV/Å
point 10
DAV:  14    -0.418694837790E+03    0.93885E-07   -0.42008E-07  2816   0.135E-02
   1 F= -.41869484E+03 E0= -.41869484E+03  d E =-.428107E-21  mag=     0.0000
  in kB      -3.76195    -3.92789    -8.26103     0.01689    -0.00276     0.00712
  largest force 17.1 meV/Å
point 11
DAV:  14    -0.418694857062E+03   -0.13024E-08   -0.38710E-07  2792   0.114E-02
   1 F= -.41869486E+03 E0= -.41869486E+03  d E =-.465886E-21  mag=     0.0000
  in kB      -3.74437    -3.91792    -8.24524     0.01640    -0.00410     0.00706
  largest force 17.2 meV/Å
point 12
DAV:  14    -0.418694866412E+03    0.30548E-07   -0.19493E-07  2656   0.823E-03
   1 F= -.41869487E+03 E0= -.41869487E+03  d E =-.476931E-21  mag=     0.0000
  in kB      -3.76496    -3.92396    -8.27468     0.01823    -0.00718     0.00774
  largest force 12.4 meV/Å
point 13
DAV:  14    -0.418694475764E+03    0.16615E-07   -0.34445E-07  2968   0.117E-02
   1 F= -.41869448E+03 E0= -.41869448E+03  d E =-.458599E-21  mag=     0.0000
  in kB      -3.78499    -3.93779    -8.28457     0.01470    -0.00756     0.00703
  largest force 33.6 meV/Å
point 14
DAV:  14    -0.418694893617E+03   -0.21235E-07   -0.29752E-07  2776   0.111E-02
   1 F= -.41869489E+03 E0= -.41869489E+03  d E =-.380477E-21  mag=     0.0000
  in kB      -3.76628    -3.93954    -8.25445     0.01654    -0.00601     0.00742
  largest force 8.3 meV/Å
point 15
DAV:  14    -0.418694871808E+03   -0.13309E-06   -0.83786E-07  3128   0.107E-02
   1 F= -.41869487E+03 E0= -.41869487E+03  d E =-.400433E-21  mag=     0.0000
  in kB      -3.76470    -3.92732    -8.26156     0.01890    -0.00588     0.00781
  largest force 12.3 meV/Å
point 16
DAV:  14    -0.418694732679E+03    0.14925E-06   -0.46278E-07  3080   0.106E-02
   1 F= -.41869473E+03 E0= -.41869473E+03  d E =-.662859E-21  mag=     0.0000
  in kB      -3.75752    -3.90404    -8.27407     0.01855    -0.00663     0.00888
  largest force 26.3 meV/Å
point 17
DAV:  14    -0.418694896735E+03   -0.29377E-07   -0.47375E-07  2776   0.142E-02
   1 F= -.41869490E+03 E0= -.41869490E+03  d E =-.441885E-21  mag=     0.0000
  in kB      -3.76196    -3.93299    -8.27314     0.01533    -0.00677     0.00662
  largest force 9.4 meV/Å
point 18
DAV:  14    -0.418694893129E+03   -0.14246E-07   -0.26852E-07  2664   0.922E-03
   1 F= -.41869489E+03 E0= -.41869489E+03  d E =-.406844E-21  mag=     0.0000
  in kB      -3.76366    -3.93437    -8.26477     0.02303    -0.00591     0.00649
  largest force 9.8 meV/Å
point 19
DAV:  14    -0.418694896540E+03    0.49520E-07   -0.21776E-07  2624   0.757E-03
   1 F= -.41869490E+03 E0= -.41869490E+03  d E =-.442848E-21  mag=     0.0000
  in kB      -3.75922    -3.92320    -8.25613     0.01763    -0.00498     0.00738
  largest force 8.8 meV/Å
point 20
DAV:  14    -0.418694896615E+03   -0.16480E-08   -0.43334E-08  2528   0.415E-03
   1 F= -.41869490E+03 E0= -.41869490E+03  d E =-.441335E-21  mag=     0.0000
  in kB      -3.75589    -3.91987    -8.25277     0.01730    -0.00496     0.00743
  largest force 7.3 meV/Å
```

The last point's cell, positions and forces are:

```
  volume of cell :      559.59
      direct lattice vectors                 reciprocal lattice vectors
    -3.650711300  6.323759600  0.001648200    -0.000017582  0.158123643 -0.000054499
    -7.298645600 -0.000809100  0.007125600    -0.137002808 -0.079091866  0.000149396
     0.010807100  0.004179600 12.123314100     0.000080527  0.000024990  0.082485615

 POSITION                                       TOTAL-FORCE (eV/Angst)
 -----------------------------------------------------------------------------------
     -3.67904      4.14453      2.43701        -0.001416      0.000930     -0.001596
     -7.11042      4.14395      2.43982        -0.002414     -0.001882     -0.000010
     -5.39132      3.02802      5.46878        -0.000277     -0.002073      0.001333
     -7.21693      6.18962      5.47077        -0.000132     -0.000029     -0.000436
     -7.21078      6.19080     11.53133        -0.003850      0.001962     -0.003311
     -1.74449      0.79346      2.43521         0.000469      0.002037      0.001780
     -9.03891      5.26374      8.50279         0.000672     -0.000818      0.001180
     -7.10509      1.91165      8.50253        -0.003135      0.002021     -0.001857
     -3.67245      1.91208      8.49894        -0.000419     -0.000740     -0.000359
    -10.86003      6.19047     11.53528        -0.000838     -0.000587      0.000793
    -10.86597      6.18912      5.47381        -0.000775     -0.000287     -0.000912
     -5.38536      3.02921     11.53158        -0.000182      0.002263      0.001869
     -5.39435      5.13638      4.04349         0.002006      0.001536      0.001797
     -5.39762      5.13635      0.83255         0.005178     -0.003872     -0.000466
     -5.39090      0.92132      6.89550         0.001219      0.002370     -0.002345
     -5.38854      0.92351     10.10632         0.004821     -0.003322      0.004294
     -5.39336      0.91860      2.43933         0.000108      0.000112     -0.000666
     -1.74214      3.02794      5.46607        -0.000152      0.000071     -0.001282
     -5.38908      5.13588      8.49965        -0.000603      0.000053     -0.000512
     -9.03515      3.02899     11.53449        -0.000280      0.000256      0.000705
 -----------------------------------------------------------------------------------
    total drift:                               -0.011158      0.022823      0.003376
```

Strain 3 reversed is ε₃ = −1%.

```
point 1
DAV:  22    -0.418693384527E+03   -0.78694E-06   -0.82482E-07  3664   0.211E-02
   1 F= -.41869338E+03 E0= -.41869338E+03  d E =-.205507E-19  mag=    -0.0000
  in kB       0.11423    -0.04026     4.56910     0.01150    -0.00406     0.01029
  largest force 46.0 meV/Å
point 2
DAV:  12    -0.418689169867E+03    0.76721E-06   -0.11445E-06  3392   0.147E-02
   1 F= -.41868917E+03 E0= -.41868917E+03  d E =-.516526E-20  mag=    -0.0000
  in kB      -1.13020    -1.31981     3.07349     0.01778    -0.00199     0.01124
  largest force 138.2 meV/Å
point 3
DAV:  11    -0.418694051670E+03    0.21307E-06   -0.90189E-07  3504   0.200E-02
   1 F= -.41869405E+03 E0= -.41869405E+03  d E =-.268592E-15  mag=    -0.0000
  in kB      -0.42774    -0.59615     4.14407     0.01486    -0.00398     0.01010
  largest force 11.0 meV/Å
point 4
DAV:   8    -0.418693998794E+03    0.30395E-06   -0.19928E-06  4016   0.182E-02
   1 F= -.41869400E+03 E0= -.41869400E+03  d E =-.253730E-14  mag=    -0.0000
  in kB      -0.47066    -0.63623     4.04938     0.01624    -0.00411     0.00923
  largest force 25.0 meV/Å
point 5
DAV:  14    -0.418693943492E+03   -0.22185E-06   -0.54495E-07  3128   0.192E-02
   1 F= -.41869394E+03 E0= -.41869394E+03  d E =-.101240E-13  mag=    -0.0000
  in kB      -0.50530    -0.67671     3.98428     0.02050    -0.00224     0.00961
  largest force 30.0 meV/Å
point 6
DAV:  14    -0.418694052799E+03   -0.15583E-06   -0.45137E-07  3104   0.153E-02
   1 F= -.41869405E+03 E0= -.41869405E+03  d E =-.204808E-13  mag=    -0.0000
  in kB      -0.53725    -0.70785     4.06114     0.01639    -0.00273     0.00955
  largest force 12.5 meV/Å
point 7
DAV:  14    -0.418694005739E+03   -0.10903E-07   -0.35178E-07  2712   0.121E-02
   1 F= -.41869401E+03 E0= -.41869401E+03  d E =-.341877E-13  mag=    -0.0000
  in kB      -0.53954    -0.71137     4.02694     0.01843    -0.00328     0.01056
  largest force 13.9 meV/Å
point 8
DAV:  14    -0.418694038908E+03    0.26012E-07   -0.22451E-07  2704   0.774E-03
   1 F= -.41869404E+03 E0= -.41869404E+03  d E =-.498217E-13  mag=    -0.0000
  in kB      -0.50720    -0.67953     4.02868     0.01698    -0.00199     0.00933
  largest force 12.7 meV/Å
point 9
DAV:  14    -0.418693999220E+03   -0.99797E-07   -0.21920E-07  2752   0.838E-03
   1 F= -.41869400E+03 E0= -.41869400E+03  d E =-.548187E-13  mag=    -0.0000
  in kB      -0.54171    -0.71256     4.06430     0.01334    -0.00291     0.00963
  largest force 15.4 meV/Å
point 10
DAV:  14    -0.418694053749E+03    0.50099E-07   -0.18498E-07  2656   0.742E-03
   1 F= -.41869405E+03 E0= -.41869405E+03  d E =-.655033E-13  mag=    -0.0000
  in kB      -0.53237    -0.69942     4.04719     0.01750    -0.00338     0.00973
  largest force 6.5 meV/Å
point 11
DAV:  14    -0.418694007547E+03    0.13570E-07   -0.24629E-07  2728   0.963E-03
   1 F= -.41869401E+03 E0= -.41869401E+03  d E =-.645744E-13  mag=    -0.0000
  in kB      -0.52080    -0.69483     4.03913     0.01763    -0.00257     0.00909
  largest force 17.4 meV/Å
point 12
DAV:  14    -0.418694059097E+03    0.96334E-08   -0.24544E-07  2680   0.935E-03
   1 F= -.41869406E+03 E0= -.41869406E+03  d E =-.708578E-13  mag=    -0.0000
  in kB      -0.52260    -0.69387     4.03466     0.01599    -0.00301     0.00993
  largest force 7.0 meV/Å
point 13
DAV:  14    -0.418694018340E+03   -0.52903E-07   -0.27385E-07  2680   0.884E-03
   1 F= -.41869402E+03 E0= -.41869402E+03  d E =-.635592E-13  mag=    -0.0000
  in kB      -0.56214    -0.73089     4.05031     0.01553    -0.00457     0.00852
  largest force 15.0 meV/Å
point 14
DAV:  14    -0.418694058156E+03    0.52569E-07   -0.29263E-07  2648   0.106E-02
   1 F= -.41869406E+03 E0= -.41869406E+03  d E =-.732600E-13  mag=    -0.0000
  in kB      -0.53067    -0.69857     4.03657     0.01658    -0.00320     0.00947
  largest force 6.3 meV/Å
point 15
DAV:  14    -0.418694036682E+03    0.11118E-07   -0.31653E-07  2632   0.101E-02
   1 F= -.41869404E+03 E0= -.41869404E+03  d E =-.761996E-13  mag=    -0.0000
  in kB      -0.52968    -0.70191     4.03501     0.01570    -0.00160     0.00871
  largest force 13.2 meV/Å
point 16
DAV:  14    -0.418694056757E+03   -0.12242E-07   -0.22540E-07  2712   0.953E-03
   1 F= -.41869406E+03 E0= -.41869406E+03  d E =-.673178E-13  mag=    -0.0000
  in kB      -0.53094    -0.70471     4.03886     0.01627    -0.00246     0.01052
  largest force 5.9 meV/Å
point 17
DAV:  14    -0.418694056812E+03   -0.14261E-08   -0.35353E-08  2672   0.344E-03
   1 F= -.41869406E+03 E0= -.41869406E+03  d E =-.675154E-13  mag=    -0.0000
  in kB      -0.53252    -0.70622     4.03743     0.01643    -0.00243     0.01051
  largest force 5.4 meV/Å
```

The last point's cell, positions and forces are:

```
  volume of cell :      548.51
      direct lattice vectors                 reciprocal lattice vectors
    -3.650711300  6.323759600  0.001615600    -0.000017582  0.158123643 -0.000055600
    -7.298645600 -0.000809100  0.006984400    -0.137002808 -0.079091866  0.000152414
     0.010807100  0.004179600 11.883248500     0.000080526  0.000024989  0.084151991

 POSITION                                       TOTAL-FORCE (eV/Angst)
 -----------------------------------------------------------------------------------
     -3.66983      4.13938      2.38832        -0.000660      0.000398      0.000487
     -7.12001      4.13834      2.39135         0.002293      0.001392      0.001563
     -5.39130      3.02807      5.36092        -0.000195     -0.000736     -0.001644
     -7.21644      6.18930      5.36265        -0.002955      0.000804      0.000353
     -7.21133      6.19117     11.30260        -0.001548      0.001796      0.000070
     -1.74430      0.80436      2.38726        -0.000142     -0.000806     -0.000800
     -9.03885      5.25312      8.33507        -0.000210     -0.000119     -0.001855
     -7.11437      1.91698      8.33405        -0.001186      0.000484     -0.000564
     -3.66392      1.91696      8.33065         0.002465      0.001342      0.000486
     -3.56222      6.19110     11.29972         0.001594      0.001874      0.000379
     -3.56797      6.18942      5.35840         0.004384      0.002014      0.002424
     -5.38560      3.03012     11.30356        -0.000129     -0.003711     -0.002009
     -5.39352      5.13739      3.96743        -0.003580     -0.003369      0.000211
     -5.39698      5.13507      0.81138         0.000501      0.001636      0.001016
     -5.39013      0.92200      6.75433        -0.001803     -0.003524     -0.001168
     -5.38817      0.92262      9.91066         0.000951      0.000340      0.002143
     -5.39330      0.91869      2.39091        -0.000176      0.000176      0.000008
     -9.04062      3.02709      5.36477         0.000305      0.000867     -0.000046
     -5.38921      5.13588      8.33142         0.000338      0.000045     -0.000459
     -9.03523      3.02938     11.30640        -0.000247     -0.000904     -0.000596
 -----------------------------------------------------------------------------------
    total drift:                               -0.011835      0.018300     -0.000101
```

Strain 4 is ε₄ = 1.5%.

```
point 1
DAV:  22    -0.418697993946E+03   -0.57881E-06   -0.89549E-07  3704   0.199E-02
   1 F= -.41869799E+03 E0= -.41869799E+03  d E =-.856886E-18  mag=     0.0000
  in kB      -2.13715    -2.24089    -2.12850     0.01244    -2.80401     0.00900
  largest force 44.7 meV/Å
point 2
DAV:  10    -0.418699091334E+03   -0.45369E-06   -0.14664E-06  3536   0.257E-02
   1 F= -.41869909E+03 E0= -.41869909E+03  d E =-.569060E-15  mag=    -0.0000
  in kB      -2.20263    -2.36414    -2.15323     0.02410    -2.24360     0.01071
  largest force 23.5 meV/Å
point 3
DAV:  14    -0.418697753034E+03    0.72003E-07   -0.68427E-07  3080   0.150E-02
   1 F= -.41869775E+03 E0= -.41869775E+03  d E =-.438656E-12  mag=    -0.0000
  in kB      -2.17390    -2.34670    -2.34112     0.02199    -2.17525     0.01897
  largest force 62.8 meV/Å
point 4
DAV:  13    -0.418699253143E+03   -0.17651E-07   -0.69715E-07  3168   0.171E-02
   1 F= -.41869925E+03 E0= -.41869925E+03  d E =-.644912E-12  mag=    -0.0000
  in kB      -2.20973    -2.34814    -2.20360     0.01540    -2.32121     0.00633
  largest force 14.1 meV/Å
point 5
DAV:  14    -0.418699095529E+03    0.15759E-06   -0.47418E-07  3040   0.938E-03
   1 F= -.41869910E+03 E0= -.41869910E+03  d E =-.291519E-11  mag=    -0.0000
  in kB      -2.17215    -2.31590    -2.20105     0.01593    -2.35694    -0.00083
  largest force 33.0 meV/Å
point 6
DAV:  14    -0.418699228962E+03   -0.36158E-07   -0.57718E-07  3120   0.115E-02
   1 F= -.41869923E+03 E0= -.41869923E+03  d E =-.520369E-11  mag=    -0.0000
  in kB      -2.17412    -2.33281    -2.19212     0.02118    -2.31451     0.00492
  largest force 17.6 meV/Å
point 7
DAV:  14    -0.418699157715E+03   -0.25884E-06   -0.58603E-07  3184   0.170E-02
   1 F= -.41869916E+03 E0= -.41869916E+03  d E =-.769098E-11  mag=    -0.0000
  in kB      -2.16262    -2.33199    -2.18182     0.02668    -2.28840     0.00365
  largest force 26.8 meV/Å
point 8
DAV:  14    -0.418699265805E+03    0.24203E-07   -0.44353E-07  3040   0.130E-02
   1 F= -.41869927E+03 E0= -.41869927E+03  d E =-.590839E-11  mag=    -0.0000
  in kB      -2.19684    -2.33123    -2.18436     0.01496    -2.30520     0.00424
  largest force 11.8 meV/Å
point 9
DAV:  14    -0.418699223125E+03   -0.11245E-07   -0.18309E-07  2736   0.810E-03
   1 F= -.41869922E+03 E0= -.41869922E+03  d E =-.687444E-11  mag=    -0.0000
  in kB      -2.20598    -2.33516    -2.20070     0.01443    -2.29600     0.00503
  largest force 16.6 meV/Å
point 10
DAV:  14    -0.418699081932E+03   -0.81258E-07   -0.34572E-07  2912   0.987E-03
   1 F= -.41869908E+03 E0= -.41869908E+03  d E =-.110961E-10  mag=    -0.0000
  in kB      -2.20311    -2.35769    -2.18109     0.02263    -2.29386     0.00449
  largest force 28.2 meV/Å
point 11
DAV:  14    -0.418699284446E+03    0.28102E-06   -0.40629E-07  2976   0.932E-03
   1 F= -.41869928E+03 E0= -.41869928E+03  d E =-.117200E-10  mag=    -0.0000
  in kB      -2.18420    -2.33304    -2.17687     0.02021    -2.29964     0.00452
  largest force 10.9 meV/Å
point 12
DAV:  14    -0.418699253126E+03   -0.18597E-07   -0.37885E-07  2880   0.119E-02
   1 F= -.41869925E+03 E0= -.41869925E+03  d E =-.136915E-89  mag=    -0.0000
  in kB      -2.18897    -2.33383    -2.23406     0.01692    -2.30408     0.00550
  largest force 18.5 meV/Å
point 13
DAV:  14    -0.418699276746E+03    0.20284E-06   -0.26514E-07  2728   0.726E-03
   1 F= -.41869928E+03 E0= -.41869928E+03  d E =-.112909E-10  mag=    -0.0000
  in kB      -2.22509    -2.36034    -2.18848     0.01376    -2.30457     0.00455
  largest force 13.9 meV/Å
point 14
DAV:  14    -0.418699291630E+03   -0.53344E-07   -0.45194E-07  2872   0.100E-02
   1 F= -.41869929E+03 E0= -.41869929E+03  d E =-.277103E-89  mag=    -0.0000
  in kB      -2.16745    -2.32392    -2.17963     0.02305    -2.29915     0.00392
  largest force 7.6 meV/Å
point 15
DAV:  14    -0.418699280343E+03   -0.65193E-08   -0.27266E-07  2656   0.884E-03
   1 F= -.41869928E+03 E0= -.41869928E+03  d E =-.170615E-89  mag=    -0.0000
  in kB      -2.19716    -2.33657    -2.20310     0.01702    -2.30165     0.00372
  largest force 7.4 meV/Å
point 16
DAV:  14    -0.418699266962E+03   -0.26695E-07   -0.34604E-07  2816   0.854E-03
   1 F= -.41869927E+03 E0= -.41869927E+03  d E =-.130849E-10  mag=    -0.0000
  in kB      -2.23525    -2.35645    -2.21230     0.00989    -2.30421     0.00409
  largest force 8.4 meV/Å
point 17
DAV:  14    -0.418699296888E+03   -0.64192E-07   -0.23113E-07  2664   0.877E-03
   1 F= -.41869930E+03 E0= -.41869930E+03  d E =-.201906E-89  mag=    -0.0000
  in kB      -2.19078    -2.34024    -2.18601     0.01764    -2.30214     0.00394
  largest force 2.9 meV/Å
point 18
DAV:  14    -0.418699297043E+03   -0.31741E-07   -0.44563E-08  2624   0.315E-03
   1 F= -.41869930E+03 E0= -.41869930E+03  d E =-.208482E-89  mag=    -0.0000
  in kB      -2.18386    -2.33366    -2.17920     0.01763    -2.30196     0.00395
  largest force 2.7 meV/Å
```

The last point's cell, positions and forces are:

```
  volume of cell :      554.01
      direct lattice vectors                 reciprocal lattice vectors
    -3.650711300  6.323771800  0.049060100    -0.000017582  0.158132951 -0.001241041
    -7.298645600 -0.000756200  0.007048900    -0.137002808 -0.079097447  0.000744121
     0.010807100  0.094204200 12.003312600     0.000080526 -0.000599873  0.083314971

 POSITION                                       TOTAL-FORCE (eV/Angst)
 -----------------------------------------------------------------------------------
     -3.67445      4.15986      2.45140        -0.000603      0.000610     -0.000320
     -7.11499      4.15888      2.45493         0.000245      0.000684     -0.000101
     -5.39083      3.06856      5.43783        -0.000547     -0.000054      0.000105
     -7.21683      6.23064      5.46290         0.000617     -0.000943      0.000302
     -7.21228      6.27713     11.46424         0.000437     -0.000102     -0.001858
     -1.74413      0.81677      2.40123        -0.000325     -0.000505      0.000282
     -9.03869      5.32139      8.47437        -0.000265     -0.000612      0.000177
     -7.10974      1.97769      8.42427        -0.000875      0.000928     -0.000450
     -3.66816      1.97773      8.42164         0.000848      0.001027     -0.000438
     -3.56228      6.27743     11.46030         0.000261     -0.000607     -0.000596
    -10.86556      6.22997      5.46555        -0.000844     -0.000518      0.001162
     -5.38645      3.11534     11.43996         0.000696      0.000319     -0.000284
     -5.39412      5.17250      4.04425         0.000563      0.000026      0.001733
     -5.39670      5.13503      0.86012         0.000814     -0.000325      0.000486
     -5.39019      0.96628      6.83223        -0.000980     -0.000647     -0.001660
     -5.38814      1.00399     10.01547         0.000316     -0.000745      0.002555
     -5.39327      0.93640      2.42182        -0.000063     -0.000045      0.000243
     -9.04066      3.06793      5.44142         0.000724      0.000382      0.000028
     -5.38914      5.19977      8.45399        -0.000083      0.000203     -0.000526
     -1.73669      3.11551     11.43618        -0.000937      0.000922     -0.000840
 -----------------------------------------------------------------------------------
    total drift:                               -0.009841      0.012444      0.003157
```

Strain 4 reversed is ε₄ = −1.5%.

```
point 1
DAV:  26    -0.418698032241E+03   -0.35631E-06   -0.44040E-07  3184   0.133E-02
   1 F= -.41869803E+03 E0= -.41869803E+03  d E =-.269207E-18  mag=    -0.0000
  in kB      -2.14371    -2.24769    -2.13819     0.01268     2.79497     0.00915
  largest force 45.2 meV/Å
point 2
DAV:  10    -0.418699067090E+03    0.64267E-06   -0.12041E-06  3424   0.259E-02
   1 F= -.41869907E+03 E0= -.41869907E+03  d E =-.394808E-14  mag=    -0.0000
  in kB      -2.21046    -2.37603    -2.18177     0.02101     2.22625     0.01158
  largest force 27.1 meV/Å
point 3
DAV:  14    -0.418690170498E+03   -0.55524E-06   -0.96367E-07  3104   0.163E-02
   1 F= -.41869017E+03 E0= -.41869017E+03  d E =-.237926E-12  mag=    -0.0000
  in kB      -2.06252    -2.28041    -2.12673    -0.00764     1.78447     0.05190
  largest force 141.1 meV/Å
point 4
DAV:  14    -0.418698927109E+03    0.52375E-06   -0.10688E-06  3176   0.181E-02
   1 F= -.41869893E+03 E0= -.41869893E+03  d E =-.245901E-12  mag=     0.0000
  in kB      -2.14588    -2.29129    -2.22183     0.01501     2.32219     0.01257
  largest force 37.8 meV/Å
point 5
DAV:  14    -0.418699299840E+03   -0.74633E-07   -0.29322E-07  2824   0.970E-03
   1 F= -.41869930E+03 E0= -.41869930E+03  d E =-.398526E-12  mag=     0.0000
  in kB      -2.18574    -2.33319    -2.17165     0.01724     2.28074     0.01212
  largest force 14.1 meV/Å
point 6
DAV:  14    -0.418699261800E+03    0.98080E-07   -0.28742E-07  2736   0.842E-03
   1 F= -.41869926E+03 E0= -.41869926E+03  d E =-.907591E-12  mag=     0.0000
  in kB      -2.15971    -2.31961    -2.19584     0.01545     2.27394     0.01805
  largest force 20.0 meV/Å
point 7
DAV:  14    -0.418699145922E+03    0.12997E-06   -0.44855E-07  2968   0.130E-02
   1 F= -.41869915E+03 E0= -.41869915E+03  d E =-.173651E-11  mag=     0.0000
  in kB      -2.17575    -2.33325    -2.18899     0.01355     2.26949     0.01560
  largest force 24.6 meV/Å
point 8
DAV:  14    -0.418699336184E+03    0.22563E-07   -0.39341E-07  2888   0.128E-02
   1 F= -.41869934E+03 E0= -.41869934E+03  d E =-.213809E-11  mag=     0.0000
  in kB      -2.17701    -2.31875    -2.16758     0.01606     2.28462     0.01483
  largest force 11.6 meV/Å
point 9
DAV:  14    -0.418699246137E+03   -0.85885E-07   -0.32488E-07  2944   0.101E-02
   1 F= -.41869925E+03 E0= -.41869925E+03  d E =-.383989E-11  mag=    -0.0000
  in kB      -2.18447    -2.32352    -2.22837     0.01555     2.29579     0.01578
  largest force 25.2 meV/Å
point 10
DAV:  14    -0.418699292498E+03   -0.35999E-06   -0.44762E-07  3104   0.140E-02
   1 F= -.41869929E+03 E0= -.41869929E+03  d E =-.435641E-11  mag=     0.0000
  in kB      -2.18925    -2.33991    -2.17127     0.01382     2.28594     0.01549
  largest force 19.8 meV/Å
point 11
DAV:  14    -0.418699226205E+03   -0.23701E-06   -0.43634E-07  3136   0.147E-02
   1 F= -.41869923E+03 E0= -.41869923E+03  d E =-.690856E-11  mag=     0.0000
  in kB      -2.18811    -2.35716    -2.18638     0.01643     2.27595     0.01418
  largest force 24.1 meV/Å
point 12
DAV:  14    -0.418699330121E+03    0.38097E-07   -0.44497E-07  3120   0.121E-02
   1 F= -.41869933E+03 E0= -.41869933E+03  d E =-.883090E-11  mag=     0.0000
  in kB      -2.19871    -2.33969    -2.22522     0.01478     2.28465     0.01567
  largest force 10.6 meV/Å
point 13
DAV:  14    -0.418699309244E+03    0.13650E-06   -0.29833E-07  2744   0.857E-03
   1 F= -.41869931E+03 E0= -.41869931E+03  d E =-.100855E-10  mag=     0.0000
  in kB      -2.18548    -2.31570    -2.14550     0.01827     2.29075     0.01545
  largest force 19.6 meV/Å
point 14
DAV:  14    -0.418699338634E+03   -0.25560E-07   -0.25220E-07  2696   0.931E-03
   1 F= -.41869934E+03 E0= -.41869934E+03  d E =-.128193E-10  mag=     0.0000
  in kB      -2.16869    -2.31828    -2.17879     0.01633     2.28465     0.01459
  largest force 8.0 meV/Å
point 15
DAV:  14    -0.418699311393E+03   -0.15400E-07   -0.21726E-07  2648   0.816E-03
   1 F= -.41869931E+03 E0= -.41869931E+03  d E =-.216743E-89  mag=     0.0000
  in kB      -2.20061    -2.36106    -2.20678     0.01440     2.28422     0.01447
  largest force 11.6 meV/Å
point 16
DAV:  14    -0.418699347530E+03    0.46348E-08   -0.30096E-07  2664   0.963E-03
   1 F= -.41869935E+03 E0= -.41869935E+03  d E =-.130188E-10  mag=     0.0000
  in kB      -2.20054    -2.33915    -2.18851     0.01533     2.28916     0.01419
  largest force 5.7 meV/Å
point 17
DAV:  14    -0.418699347901E+03    0.44991E-07   -0.87590E-08  2632   0.786E-03
   1 F= -.41869935E+03 E0= -.41869935E+03  d E =-.143117E-89  mag=     0.0000
  in kB      -2.16191    -2.29988    -2.15019     0.01526     2.28888     0.01427
  largest force 3.3 meV/Å
```

The last point's cell, positions and forces are:

```
  volume of cell :      554.01
      direct lattice vectors                 reciprocal lattice vectors
    -3.650711300  6.323747400 -0.045796300    -0.000017582  0.158132124  0.001130947
    -7.298645600 -0.000862000  0.007061100    -0.137002808 -0.079095183 -0.000442324
     0.010807100 -0.085845000 12.003250000     0.000080527  0.000649854  0.083315345

 POSITION                                       TOTAL-FORCE (eV/Angst)
 -----------------------------------------------------------------------------------
     -3.67449      4.12358      2.37335        -0.000570      0.000359      0.000171
     -7.11529      4.12266      2.37669         0.000620      0.000745      0.000637
     -5.39127      2.98744      5.39250         0.000427      0.000231     -0.001014
     -7.21684      6.14935      5.37015         0.000072     -0.000446     -0.000107
     -7.21168      6.10566     11.37040         0.000622     -0.000333      0.000948
     -1.74436      0.78033      2.42125        -0.000543     -0.000003     -0.000454
     -9.03879      5.19523      8.36360        -0.000350      0.000595     -0.000814
     -7.10979      1.85153      8.41186         0.000669      0.000053      0.000401
     -3.66796      1.85167      8.40857        -0.000319      0.000310      0.000288
     -3.56183      6.10587     11.36738        -0.000916     -0.000164      0.000661
    -10.86609      6.14871      5.37315         0.001435     -0.000160      0.000549
     -5.38592      2.94414     11.39431         0.000130     -0.000287      0.000286
     -5.39372      5.10058      3.96729         0.000173     -0.002433      0.000205
     -5.39723      5.13483      0.78308        -0.000039      0.000757     -0.000526
     -5.39045      0.87674      6.81848        -0.000406     -0.000620     -0.003230
     -5.38779      0.84117     10.00191         0.000030      0.000063      0.001170
     -5.39339      0.90015      2.40829         0.000106      0.000205      0.000122
     -9.04066      2.98687      5.39666        -0.000546      0.000620     -0.000866
     -5.38910      5.07354      8.37685        -0.000381     -0.000090     -0.000313
     -1.73666      2.94404     11.39009        -0.000215      0.000599      0.001885
 -----------------------------------------------------------------------------------
    total drift:                               -0.009552      0.014028     -0.002581
```

Strain 5 is ε₅ = 1.5%.

```
point 1
DAV:  21    -0.418697995961E+03   -0.34229E-06   -0.98445E-07  3664   0.199E-02
   1 F= -.41869800E+03 E0= -.41869800E+03  d E =-.405301E-39  mag=    -0.0000
  in kB      -2.11722    -2.31811    -2.16169     0.01288    -0.00449    -2.79421
  largest force 37.7 meV/Å
point 2
DAV:  10    -0.418698730317E+03   -0.95606E-08   -0.10784E-06  3256   0.235E-02
   1 F= -.41869873E+03 E0= -.41869873E+03  d E =-.610432E-24  mag=    -0.0000
  in kB      -2.08741    -2.32346    -2.06708     0.01975    -0.00763    -2.21938
  largest force 45.4 meV/Å
point 3
DAV:  12    -0.418683237155E+03    0.30348E-06   -0.13937E-06  3552   0.204E-02
   1 F= -.41868324E+03 E0= -.41868324E+03  d E =-.610496E-16  mag=    -0.0000
  in kB      -1.88682    -2.15794    -2.00375    -0.03313    -0.04416    -1.30106
  largest force 198.3 meV/Å
point 4
DAV:  13    -0.418698541701E+03   -0.27999E-06   -0.94245E-07  3304   0.204E-02
   1 F= -.41869854E+03 E0= -.41869854E+03  d E =-.431880E-13  mag=    -0.0000
  in kB      -2.23763    -2.36808    -2.38431     0.02297    -0.00900    -2.28168
  largest force 45.3 meV/Å
point 5
DAV:  14    -0.418699159450E+03   -0.21244E-06   -0.43141E-07  2912   0.123E-02
   1 F= -.41869916E+03 E0= -.41869916E+03  d E =-.850672E-12  mag=    -0.0000
  in kB      -2.14366    -2.35637    -2.13615     0.01919    -0.00877    -2.25969
  largest force 21.1 meV/Å
point 6
DAV:  14    -0.418699172529E+03   -0.19460E-07   -0.35021E-07  2816   0.114E-02
   1 F= -.41869917E+03 E0= -.41869917E+03  d E =-.417687E-11  mag=    -0.0000
  in kB      -2.07562    -2.28251    -2.16754     0.01132    -0.01428    -2.24350
  largest force 24.0 meV/Å
point 7
DAV:  14    -0.418698980990E+03   -0.73818E-07   -0.49587E-07  3048   0.112E-02
   1 F= -.41869898E+03 E0= -.41869898E+03  d E =-.729750E-11  mag=    -0.0000
  in kB      -2.11608    -2.27947    -2.23990     0.01565    -0.01873    -2.26589
  largest force 39.1 meV/Å
point 8
DAV:  14    -0.418699274037E+03   -0.16443E-06   -0.41359E-07  2960   0.118E-02
   1 F= -.41869927E+03 E0= -.41869927E+03  d E =-.641099E-11  mag=    -0.0000
  in kB      -2.16505    -2.35499    -2.16760     0.01447    -0.01147    -2.27222
  largest force 13.4 meV/Å
point 9
DAV:  14    -0.418699197676E+03   -0.62864E-08   -0.38723E-07  2952   0.122E-02
   1 F= -.41869920E+03 E0= -.41869920E+03  d E =-.789139E-11  mag=    -0.0000
  in kB      -2.20405    -2.38649    -2.23689     0.01954    -0.00768    -2.30210
  largest force 26.5 meV/Å
point 10
DAV:  14    -0.418699266031E+03    0.22952E-06   -0.34757E-07  2984   0.945E-03
   1 F= -.41869927E+03 E0= -.41869927E+03  d E =-.111767E-10  mag=    -0.0000
  in kB      -2.15271    -2.34191    -2.20880     0.02091    -0.01121    -2.29221
  largest force 12.8 meV/Å
point 11
DAV:  14    -0.418699142209E+03    0.40171E-07   -0.62224E-07  3192   0.164E-02
   1 F= -.41869914E+03 E0= -.41869914E+03  d E =-.471137E-89  mag=    -0.0000
  in kB      -2.13769    -2.31662    -2.18100     0.02368    -0.00989    -2.30902
  largest force 28.0 meV/Å
point 12
DAV:  14    -0.418699248389E+03    0.38046E-07   -0.39347E-07  3072   0.925E-03
   1 F= -.41869925E+03 E0= -.41869925E+03  d E =-.132586E-10  mag=    -0.0000
  in kB      -2.18066    -2.35511    -2.20025     0.01333    -0.00916    -2.29512
  largest force 10.1 meV/Å
point 13
DAV:  14    -0.418699277864E+03   -0.90331E-08   -0.19980E-07  2664   0.672E-03
   1 F= -.41869928E+03 E0= -.41869928E+03  d E =-.123880E-10  mag=    -0.0000
  in kB      -2.18123    -2.36968    -2.18202     0.01212    -0.01101    -2.28826
  largest force 9.2 meV/Å
point 14
DAV:  14    -0.418699277376E+03   -0.16946E-07   -0.22985E-07  2680   0.752E-03
   1 F= -.41869928E+03 E0= -.41869928E+03  d E =-.265500E-89  mag=    -0.0000
  in kB      -2.12458    -2.32179    -2.19096     0.02154    -0.01178    -2.28994
  largest force 11.2 meV/Å
point 15
DAV:  14    -0.418699286771E+03    0.16145E-07   -0.19178E-07  2664   0.681E-03
   1 F= -.41869929E+03 E0= -.41869929E+03  d E =-.225523E-89  mag=    -0.0000
  in kB      -2.16070    -2.34294    -2.18907     0.02124    -0.01171    -2.29354
  largest force 7.8 meV/Å
point 16
DAV:  14    -0.418699280618E+03    0.37908E-08   -0.25419E-07  2672   0.786E-03
   1 F= -.41869928E+03 E0= -.41869928E+03  d E =-.175744E-89  mag=    -0.0000
  in kB      -2.18849    -2.36254    -2.18826     0.01134    -0.00955    -2.29518
  largest force 7.2 meV/Å
point 17
DAV:  14    -0.418699292580E+03   -0.13679E-08   -0.14338E-07  2608   0.712E-03
   1 F= -.41869929E+03 E0= -.41869929E+03  d E =-.220031E-89  mag=    -0.0000
  in kB      -2.16874    -2.35600    -2.20041     0.00983    -0.01099    -2.29051
  largest force 4.4 meV/Å
point 18
DAV:  14    -0.418699292605E+03    0.34706E-08   -0.29931E-08  2616   0.353E-03
   1 F= -.41869929E+03 E0= -.41869929E+03  d E =-.224949E-89  mag=    -0.0000
  in kB      -2.16755    -2.35500    -2.19910     0.00983    -0.01097    -2.29036
  largest force 3.1 meV/Å
```

The last point's cell, positions and forces are:

```
  volume of cell :      554.01
      direct lattice vectors                 reciprocal lattice vectors
    -3.650699100  6.323759600 -0.025748400    -0.000017170  0.158123643 -0.000054915
    -7.298592700 -0.000809100 -0.047684800    -0.137011646 -0.079091867  0.001178477
     0.100831700  0.004179600 12.003362400    -0.000544332  0.000024989  0.083314554

 POSITION                                       TOTAL-FORCE (eV/Angst)
 -----------------------------------------------------------------------------------
     -3.65665      4.14229      2.37092         0.000772     -0.000471      0.001110
     -7.09727      4.14119      2.37624         0.000987      0.000583      0.000432
     -5.35036      3.02820      5.37483        -0.000319      0.000290     -0.000982
     -7.17624      6.19011      5.36218         0.000152     -0.000950     -0.000217
     -7.12604      6.19098     11.36269        -0.000276      0.000453      0.001107
     -1.72639      0.79878      2.39837         0.000000     -0.000037      0.000278
     -8.97553      5.25806      8.35109        -0.000010      0.000981     -0.000489
     -7.04643      1.91412      8.37864        -0.000288      0.000029     -0.000327
     -3.60452      1.91446      8.37349        -0.001081     -0.000699      0.000304
     -3.47665      6.19121     11.38706         0.000523      0.000798      0.000081
    -10.82542      6.18941      5.33834        -0.000116     -0.000734     -0.000968
     -5.30058      3.02955     11.37717        -0.000113     -0.000357     -0.000193
     -5.35781      5.13650      3.96557        -0.000486      0.000259     -0.000893
     -5.39665      5.13541      0.78119        -0.001644      0.001135      0.000270
     -5.34505      0.92167      6.78392         0.000627     -0.000584      0.002963
     -5.30673      0.92251      9.96830         0.000635      0.000054     -0.000899
     -5.37534      0.91941      2.37453        -0.000300     -0.000218     -0.000077
     -8.99982      3.02731      5.35113        -0.000095      0.000147     -0.000549
     -5.32606      5.13530      8.37517         0.000296     -0.000223     -0.000081
     -1.65139      3.02998     11.40080         0.000735     -0.000455     -0.000870
 -----------------------------------------------------------------------------------
    total drift:                               -0.009823      0.020462     -0.001136
```

Strain 5 reversed is ε₅ = −1.5%.

```
point 1
DAV:  22    -0.418697927713E+03   -0.32787E-06   -0.81325E-07  3576   0.201E-02
   1 F= -.41869793E+03 E0= -.41869793E+03  d E =-.191380E-25  mag=    -0.0000
  in kB      -2.08930    -2.29019    -2.12781     0.01230    -0.00400     2.81264
  largest force 38.2 meV/Å
point 2
DAV:  12    -0.418698980723E+03    0.46649E-06   -0.69808E-07  3104   0.181E-02
   1 F= -.41869898E+03 E0= -.41869898E+03  d E =-.188434E-16  mag=    -0.0000
  in kB      -2.15186    -2.37698    -2.13256     0.02410    -0.00587     2.25109
  largest force 22.4 meV/Å
point 3
DAV:  13    -0.418691748528E+03    0.11330E-06   -0.67247E-07  3352   0.147E-02
   1 F= -.41869175E+03 E0= -.41869175E+03  d E =-.697081E-13  mag=    -0.0000
  in kB      -2.11257    -2.29706    -2.20721    -0.01917     0.00274     1.90750
  largest force 141.6 meV/Å
point 4
DAV:  13    -0.418698459245E+03   -0.43779E-06   -0.63898E-07  3280   0.145E-02
   1 F= -.41869846E+03 E0= -.41869846E+03  d E =-.706815E-12  mag=    -0.0000
  in kB      -2.17344    -2.30575    -2.32297     0.01230    -0.00349     2.31125
  largest force 51.2 meV/Å
point 5
DAV:  14    -0.418699174210E+03   -0.41979E-07   -0.40149E-07  2792   0.132E-02
   1 F= -.41869917E+03 E0= -.41869917E+03  d E =-.878657E-12  mag=    -0.0000
  in kB      -2.17958    -2.37890    -2.17760     0.01960    -0.00463     2.29372
  largest force 12.9 meV/Å
point 6
DAV:  14    -0.418699117274E+03    0.46810E-07   -0.31969E-07  2768   0.826E-03
   1 F= -.41869912E+03 E0= -.41869912E+03  d E =-.420910E-11  mag=    -0.0000
  in kB      -2.09981    -2.29375    -2.18281     0.02065    -0.00155     2.31265
  largest force 23.1 meV/Å
point 7
DAV:  14    -0.418699132319E+03    0.20998E-07   -0.27038E-07  2704   0.865E-03
   1 F= -.41869913E+03 E0= -.41869913E+03  d E =-.606484E-11  mag=    -0.0000
  in kB      -2.14262    -2.32850    -2.17700     0.02048    -0.00050     2.30676
  largest force 19.4 meV/Å
point 8
DAV:  14    -0.418698644714E+03    0.29660E-07   -0.45182E-07  2832   0.129E-02
   1 F= -.41869864E+03 E0= -.41869864E+03  d E =-.638155E-11  mag=    -0.0000
  in kB      -2.26028    -2.42896    -2.16043     0.01128    -0.00044     2.29932
  largest force 45.1 meV/Å
point 9
DAV:  14    -0.418699197219E+03    0.70006E-07   -0.38446E-07  2928   0.126E-02
   1 F= -.41869920E+03 E0= -.41869920E+03  d E =-.925861E-11  mag=    -0.0000
  in kB      -2.18678    -2.36942    -2.21019     0.01629    -0.00087     2.31475
  largest force 11.0 meV/Å
point 10
DAV:  14    -0.418699100557E+03    0.14668E-06   -0.44834E-07  2984   0.136E-02
   1 F= -.41869910E+03 E0= -.41869910E+03  d E =-.962673E-11  mag=    -0.0000
  in kB      -2.16074    -2.35361    -2.14689     0.02128    -0.00272     2.31448
  largest force 24.5 meV/Å
point 11
DAV:  14    -0.418699189611E+03   -0.51950E-08   -0.48821E-07  3120   0.126E-02
   1 F= -.41869919E+03 E0= -.41869919E+03  d E =-.144468E-89  mag=    -0.0000
  in kB      -2.15300    -2.34746    -2.17583     0.02104    -0.00155     2.30901
  largest force 15.6 meV/Å
point 12
DAV:  14    -0.418699114066E+03   -0.26543E-06   -0.51130E-07  3144   0.130E-02
   1 F= -.41869911E+03 E0= -.41869911E+03  d E =-.533430E-89  mag=    -0.0000
  in kB      -2.14235    -2.33170    -2.18310     0.01895     0.00015     2.30696
  largest force 27.5 meV/Å
point 13
DAV:  14    -0.418699194404E+03   -0.72003E-07   -0.39228E-07  2968   0.125E-02
   1 F= -.41869919E+03 E0= -.41869919E+03  d E =-.113666E-10  mag=    -0.0000
  in kB      -2.21073    -2.38307    -2.18765     0.01367     0.00026     2.31774
  largest force 8.8 meV/Å
point 14
DAV:  14    -0.418699201375E+03    0.96443E-08   -0.24500E-07  2704   0.889E-03
   1 F= -.41869920E+03 E0= -.41869920E+03  d E =-.182695E-89  mag=    -0.0000
  in kB      -2.15660    -2.34467    -2.20181     0.01848    -0.00071     2.31474
  largest force 9.2 meV/Å
point 15
DAV:  14    -0.418699187919E+03    0.26383E-07   -0.27343E-07  2696   0.103E-02
   1 F= -.41869919E+03 E0= -.41869919E+03  d E =-.308971E-89  mag=    -0.0000
  in kB      -2.12762    -2.32971    -2.14629     0.02371    -0.00107     2.30719
  largest force 15.4 meV/Å
point 16
DAV:  14    -0.418699218013E+03   -0.26688E-07   -0.24479E-07  2688   0.923E-03
   1 F= -.41869922E+03 E0= -.41869922E+03  d E =-.202017E-89  mag=    -0.0000
  in kB      -2.17284    -2.35678    -2.18853     0.01717    -0.00135     2.31278
  largest force 5.4 meV/Å
point 17
DAV:  14    -0.418699217852E+03    0.27525E-07   -0.40743E-08  2648   0.329E-03
   1 F= -.41869922E+03 E0= -.41869922E+03  d E =-.217354E-89  mag=    -0.0000
  in kB      -2.18545    -2.36945    -2.20104     0.01723    -0.00115     2.31257
  largest force 4.1 meV/Å
```

The last point's cell, positions and forces are:

```
  volume of cell :      554.01
      direct lattice vectors                 reciprocal lattice vectors
    -3.650723500  6.323759600  0.029012200    -0.000017996  0.158123643 -0.000055179
    -7.298698500 -0.000809100  0.061794800    -0.137009383 -0.079091865 -0.000876680
    -0.079217500  0.004179600 12.003200200     0.000705394  0.000024989  0.083315762

 POSITION                                       TOTAL-FORCE (eV/Angst)
 -----------------------------------------------------------------------------------
     -3.69220      4.14222      2.45409         0.001098     -0.000507      0.000100
     -7.13287      4.14154      2.45541        -0.000336     -0.000167     -0.000201
     -5.43236      3.02742      5.45503         0.000022      0.002662     -0.000523
     -7.25807      6.18953      5.47043         0.001329     -0.001081      0.000232
     -7.29727      6.19176     11.47176         0.001390     -0.000864     -0.000161
     -1.76208      0.79888      2.42473        -0.000105      0.001482     -0.000739
     -9.10227      5.25790      8.48686         0.000427      0.000926     -0.000283
     -7.17334      1.91393      8.45734         0.000697      0.000102      0.000414
     -3.73112      1.91430      8.45596        -0.000589     -0.000480      0.000092
    -10.94606      6.19124     11.50285        -0.000610     -0.000658     -0.000483
    -10.90654      6.18906      5.50082        -0.001466     -0.000982      0.000648
     -5.47159      3.02973     11.45798         0.000276      0.000645     -0.000971
     -5.42971      5.13731      4.04624        -0.003115     -0.001764      0.002022
     -5.39599      5.13515      0.86264        -0.002131     -0.000045     -0.000426
     -5.43598      0.92143      6.86490         0.000691     -0.001006      0.001608
     -5.46860      0.92246     10.04922         0.000501      0.001317     -0.001721
     -5.41135      0.91951      2.45543        -0.000119      0.000049      0.000012
     -1.78323      3.02785      5.42441         0.001399      0.000467      0.000536
     -5.45278      5.13510      8.45591         0.000453      0.000063     -0.000288
     -9.12096      3.02931     11.48814         0.000188     -0.000161      0.000131
 -----------------------------------------------------------------------------------
    total drift:                               -0.009827      0.018307      0.000805
```

Strain 6 is ε₆ = 1.5%.

```
point 1
DAV:  22    -0.418697041558E+03   -0.23051E-06   -0.78744E-07  3656   0.195E-02
   1 F= -.41869704E+03 E0= -.41869704E+03  d E =-.497264E-24  mag=    -0.0000
  in kB      -2.14412    -2.23411    -2.23491    -3.10429    -0.00386     0.00947
  largest force 50.0 meV/Å
point 2
DAV:  13    -0.418696928345E+03    0.74885E-06   -0.81146E-07  3200   0.141E-02
   1 F= -.41869693E+03 E0= -.41869693E+03  d E =-.411263E-13  mag=    -0.0000
  in kB      -2.05557    -2.17915    -2.10286    -1.95578    -0.00374     0.00718
  largest force 85.1 meV/Å
point 3
DAV:  12    -0.418698568771E+03   -0.65080E-07   -0.94325E-07  3096   0.193E-02
   1 F= -.41869857E+03 E0= -.41869857E+03  d E =-.128404E-10  mag=    -0.0000
  in kB      -2.20577    -2.28666    -2.33809    -2.63450    -0.00318     0.00754
  largest force 25.2 meV/Å
point 4
DAV:  16    -0.418697141487E+03   -0.11106E-06   -0.49334E-07  3160   0.138E-02
   1 F= -.41869714E+03 E0= -.41869714E+03  d E =-.481626E-86  mag=    -0.0000
  in kB      -2.19593    -2.27943    -1.98986    -2.18511     0.00015     0.01968
  largest force 90.5 meV/Å
point 5
DAV:  14    -0.418698860137E+03   -0.54521E-06   -0.60371E-07  3144   0.140E-02
   1 F= -.41869886E+03 E0= -.41869886E+03  d E =-.121292E-84  mag=    -0.0000
  in kB      -2.17778    -2.26004    -2.24295    -2.44578    -0.00359     0.00504
  largest force 16.3 meV/Å
point 6
DAV:  14    -0.418698640518E+03   -0.22378E-06   -0.10693E-06  3304   0.122E-02
   1 F= -.41869864E+03 E0= -.41869864E+03  d E =-.204738E-84  mag=    -0.0000
  in kB      -2.18501    -2.26990    -2.28039    -2.33415    -0.00271     0.00473
  largest force 40.2 meV/Å
point 7
DAV:  14    -0.418698903346E+03   -0.14376E-06   -0.65917E-07  3144   0.111E-02
   1 F= -.41869890E+03 E0= -.41869890E+03  d E =-.354452E-84  mag=    -0.0000
  in kB      -2.20453    -2.28227    -2.27527    -2.39444    -0.00333     0.00606
  largest force 6.5 meV/Å
point 8
DAV:  14    -0.418698757389E+03    0.28983E-06   -0.41069E-07  3040   0.101E-02
   1 F= -.41869876E+03 E0= -.41869876E+03  d E =-.614631E-84  mag=    -0.0000
  in kB      -2.20345    -2.28224    -2.24480    -2.34776    -0.00408     0.00669
  largest force 27.8 meV/Å
point 9
DAV:  14    -0.418698920857E+03   -0.16615E-07   -0.38332E-07  3024   0.112E-02
   1 F= -.41869892E+03 E0= -.41869892E+03  d E =-.654339E-84  mag=    -0.0000
  in kB      -2.16614    -2.25063    -2.25893    -2.38354    -0.00303     0.00611
  largest force 4.0 meV/Å
point 10
DAV:  14    -0.418698920985E+03   -0.11594E-07   -0.69333E-08  2656   0.597E-03
   1 F= -.41869892E+03 E0= -.41869892E+03  d E =-.650430E-84  mag=    -0.0000
  in kB      -2.17357    -2.25807    -2.26632    -2.38322    -0.00307     0.00611
  largest force 2.9 meV/Å
```

The last point's cell, positions and forces are:

```
  volume of cell :      554.01
      direct lattice vectors                 reciprocal lattice vectors
    -3.603283100  6.296379300  0.001631900    -0.001203576  0.158132669 -0.000055044
    -7.298651700 -0.055548900  0.007055000    -0.136417292 -0.078068736  0.000150890
     0.010838400  0.004260700 12.003281300     0.000080344  0.000024387  0.083310472

 POSITION                                       TOTAL-FORCE (eV/Angst)
 -----------------------------------------------------------------------------------
     -3.63735      4.10360      2.41256         0.001045     -0.000369     -0.000009
     -7.07742      4.09848      2.41597        -0.000905     -0.000129     -0.001076
     -5.36854      2.98759      5.41476         0.000017     -0.001844      0.001456
     -7.17042      6.13529      5.41667        -0.001917      0.001246      0.001549
     -7.16553      6.13710     11.41676         0.001962     -0.000797      0.001609
     -1.75071      0.78528      2.41144        -0.000063      0.000288     -0.000046
     -8.98704      5.19113      8.41888         0.000043     -0.000895      0.000161
     -7.10149      1.87190      8.41788        -0.001539      0.000829      0.000261
     -3.65992      1.87641      8.41500         0.001283      0.000660     -0.000780
     -3.51572      6.16480     11.41370         0.000027      0.000233     -0.000114
     -3.52112      6.16296      5.41259         0.001163      0.000770      0.000806
     -5.36343      2.98914     11.41714         0.000073      0.002095      0.001159
     -5.35243      5.09601      4.00631        -0.000672      0.000848     -0.002223
     -5.35462      5.09463      0.82168        -0.002659     -0.000031      0.000618
     -5.38684      0.88145      6.82498         0.002166     -0.001037     -0.001102
     -5.38367      0.88287     10.00887         0.000310     -0.001938     -0.002109
     -5.39994      0.87816      2.41514        -0.000356      0.000041     -0.000136
     -1.71945      3.01493      5.41197         0.000233     -0.000031      0.000289
     -5.33722      5.09562      8.41545         0.000096     -0.000189     -0.000280
     -1.71402      3.01685     11.41315        -0.000307      0.000252     -0.000034
 -----------------------------------------------------------------------------------
    total drift:                               -0.009229      0.018899     -0.000822
```

Strain 6 reversed is ε₆ = −1.5%.

```
point 1
DAV:  24    -0.418696894014E+03   -0.59191E-06   -0.59922E-07  3488   0.182E-02
   1 F= -.41869689E+03 E0= -.41869689E+03  d E =-.541707E-24  mag=    -0.0000
  in kB      -2.12940    -2.23534    -2.25012     3.12964    -0.00410     0.00920
  largest force 49.3 meV/Å
point 2
DAV:  12    -0.418696738229E+03   -0.11494E-06   -0.10477E-06  3176   0.201E-02
   1 F= -.41869674E+03 E0= -.41869674E+03  d E =-.275140E-14  mag=    -0.0000
  in kB      -2.07590    -2.22719    -2.17462     2.00174    -0.00703     0.01030
  largest force 75.6 meV/Å
point 3
DAV:  14    -0.418698336464E+03    0.88389E-06   -0.53282E-07  3120   0.167E-02
   1 F= -.41869834E+03 E0= -.41869834E+03  d E =-.237629E-85  mag=    -0.0000
  in kB      -2.17651    -2.27494    -2.30781     2.68271    -0.00636     0.01069
  largest force 26.2 meV/Å
point 4
DAV:  11    -0.418697333343E+03    0.80776E-06   -0.78397E-07  3624   0.159E-02
   1 F= -.41869733E+03 E0= -.41869733E+03  d E =-.337683E-85  mag=    -0.0000
  in kB      -2.13018    -2.23114    -2.11686     2.24053    -0.01455     0.01779
  largest force 75.5 meV/Å
point 5
DAV:  14    -0.418698662050E+03   -0.67367E-06   -0.70581E-07  3064   0.163E-02
   1 F= -.41869866E+03 E0= -.41869866E+03  d E =-.101918E-21  mag=    -0.0000
  in kB      -2.14071    -2.24605    -2.24583     2.52241    -0.00453     0.00644
  largest force 11.2 meV/Å
point 6
DAV:  14    -0.418698512385E+03   -0.18340E-06   -0.76002E-07  3136   0.175E-02
   1 F= -.41869851E+03 E0= -.41869851E+03  d E =-.602439E-84  mag=    -0.0000
  in kB      -2.17891    -2.27878    -2.34472     2.39997    -0.00585     0.00811
  largest force 36.5 meV/Å
point 7
DAV:  14    -0.418698712135E+03   -0.46271E-07   -0.53360E-07  3128   0.114E-02
   1 F= -.41869871E+03 E0= -.41869871E+03  d E =-.778736E-22  mag=    -0.0000
  in kB      -2.17793    -2.27735    -2.28731     2.44829    -0.00554     0.00844
  largest force 4.1 meV/Å
point 8
DAV:  14    -0.418698653092E+03    0.16264E-06   -0.43434E-07  2952   0.141E-02
   1 F= -.41869865E+03 E0= -.41869865E+03  d E =-.779371E-22  mag=    -0.0000
  in kB      -2.12695    -2.23560    -2.20807     2.36915    -0.00543     0.01010
  largest force 22.2 meV/Å
point 9
DAV:  14    -0.418698711261E+03   -0.48552E-07   -0.34838E-07  2896   0.119E-02
   1 F= -.41869871E+03 E0= -.41869871E+03  d E =-.112106E-21  mag=    -0.0000
  in kB      -2.10990    -2.22523    -2.25950     2.39498    -0.00592     0.00949
  largest force 11.0 meV/Å
point 10
DAV:  14    -0.418698613145E+03   -0.20373E-06   -0.28033E-07  2688   0.815E-03
   1 F= -.41869861E+03 E0= -.41869861E+03  d E =-.654336E-84  mag=    -0.0000
  in kB      -2.25385    -2.32823    -2.32782     2.46201    -0.00578     0.00648
  largest force 18.5 meV/Å
point 11
DAV:  14    -0.418698676665E+03    0.53911E-07   -0.36898E-07  2816   0.121E-02
   1 F= -.41869868E+03 E0= -.41869868E+03  d E =-.550674E-84  mag=    -0.0000
  in kB      -2.20709    -2.29767    -2.26376     2.42914    -0.00551     0.00969
  largest force 19.2 meV/Å
point 12
DAV:  14    -0.418698620504E+03    0.50153E-07   -0.29093E-07  2712   0.100E-02
   1 F= -.41869862E+03 E0= -.41869862E+03  d E =-.722480E-22  mag=    -0.0000
  in kB      -2.22142    -2.30376    -2.29096     2.45206    -0.00464     0.00852
  largest force 17.7 meV/Å
point 13
DAV:  14    -0.418698697648E+03    0.12428E-06   -0.41417E-07  2776   0.122E-02
   1 F= -.41869870E+03 E0= -.41869870E+03  d E =-.106480E-21  mag=    -0.0000
  in kB      -2.11963    -2.22863    -2.25259     2.40525    -0.00646     0.00984
  largest force 13.8 meV/Å
point 14
DAV:  14    -0.418698677807E+03   -0.32647E-07   -0.31353E-07  2760   0.121E-02
   1 F= -.41869868E+03 E0= -.41869868E+03  d E =-.138585E-21  mag=    -0.0000
  in kB      -2.14184    -2.24949    -2.29626     2.41798    -0.00378     0.00956
  largest force 16.4 meV/Å
point 15
DAV:  14    -0.418698714285E+03   -0.39810E-07   -0.32710E-07  2824   0.105E-02
   1 F= -.41869871E+03 E0= -.41869871E+03  d E =-.806385E-22  mag=    -0.0000
  in kB      -2.20415    -2.29494    -2.28411     2.43462    -0.00447     0.00892
  largest force 7.8 meV/Å
point 16
DAV:  14    -0.418698721428E+03   -0.44303E-07   -0.25507E-07  2680   0.797E-03
   1 F= -.41869872E+03 E0= -.41869872E+03  d E =-.965995E-22  mag=    -0.0000
  in kB      -2.14711    -2.24303    -2.25976     2.41092    -0.00658     0.00921
  largest force 6.2 meV/Å
point 17
DAV:  14    -0.418698718640E+03   -0.97571E-08   -0.26174E-07  2680   0.949E-03
   1 F= -.41869872E+03 E0= -.41869872E+03  d E =-.899426E-22  mag=    -0.0000
  in kB      -2.14696    -2.25153    -2.27060     2.40819    -0.00651     0.00908
  largest force 5.7 meV/Å
point 18
DAV:  14    -0.418698718744E+03   -0.14232E-07   -0.47532E-08  2584   0.375E-03
   1 F= -.41869872E+03 E0= -.41869872E+03  d E =-.901320E-22  mag=    -0.0000
  in kB      -2.14728    -2.25218    -2.27090     2.40819    -0.00642     0.00909
  largest force 5.3 meV/Å
```

The last point's cell, positions and forces are:

```
  volume of cell :      554.01
      direct lattice vectors                 reciprocal lattice vectors
    -3.698139500  6.351139900  0.001631900     0.001168410  0.158132406 -0.000055043
    -7.298639500  0.053930700  0.007055000    -0.137603737 -0.080123894  0.000150890
     0.010775800  0.004098500 12.003281300     0.000080719  0.000025594  0.083310472

 POSITION                                       TOTAL-FORCE (eV/Angst)
 -----------------------------------------------------------------------------------
     -3.71181      4.18061      2.41271         0.000993      0.000007      0.001318
     -7.15184      4.18421      2.41621        -0.001942     -0.000466     -0.000661
     -5.41430      3.06987      5.41559         0.000593     -0.004162      0.001265
     -7.26288      6.24478      5.41609        -0.002742      0.000925      0.001340
     -7.25813      6.24369     11.41640        -0.000368      0.001476      0.001414
     -1.73770      0.81203      2.41104        -0.000044     -0.000352      0.000432
     -9.09084      5.32652      8.41816         0.000344     -0.002442      0.000910
     -7.11765      1.95647      8.41810        -0.001630      0.000997      0.001214
     -3.67605      1.95290      8.41508        -0.000950     -0.000860     -0.000522
     -3.60827      6.21648     11.41340         0.000721      0.001820      0.000387
    -10.91294      6.27210      5.41979         0.000412     -0.001253     -0.001703
     -5.40910      3.06934     11.41794         0.000074     -0.000605      0.000540
     -5.43564      5.17711      4.00644         0.003020      0.002308     -0.003636
     -5.43798      5.17594      0.82194        -0.000040     -0.001197      0.000438
     -5.39453      0.96162      6.82493         0.002027      0.003860     -0.001938
     -5.39131      0.96285     10.00896        -0.000472     -0.000219     -0.002248
     -5.38658      0.95957      2.41513        -0.001046     -0.000399     -0.000090
     -9.06344      3.09585      5.41831        -0.000550     -0.000361      0.001254
     -5.44163      5.17602      8.41554         0.000972      0.000301     -0.000190
     -1.75984      3.04183     11.41321         0.000629      0.000622      0.000476
 -----------------------------------------------------------------------------------
    total drift:                               -0.006288      0.019009     -0.003607
```

### From the stresses to their changes

With a finite basis, VASP's normal stresses carry an offset, which its energies don't, and which falls as one over the volume. It can be read from any strain that changes the volume, provided that both its cells settled and stayed in the same state. Between the two signs, Simpson's rule gives the work per volume as (σ₊ + 4σ₀ + σ₋)·ε/3, and the excess of that over the rise in energy per volume, divided by the change in relative volume, is the offset.

| strain | work (MPa) | rise in energy (MPa) | change in relative volume | offset (GPa) |
| --- | --- | --- | --- | --- |
| 1 | 4.30 | -0.44 | 0.020 | 0.237 |
| 2 | 4.63 | -0.27 | 0.020 | 0.245 |
| 3 | 4.47 | -0.24 | 0.020 | 0.236 |

Their median, 0.237 GPa, times the unstrained volume over the cell's own, is taken off every normal stress from here on. The values span 0.009 GPa. That leaves the unstrained cell with a stress of -0.015 0.000 -0.007 0.000 -0.001 -0.001 GPa.

Strain 1. Less the offset, the relaxed stress is 0.460 0.174 0.153 0.001 -0.001 -0.001 GPa, and the opposite strain's -0.533 -0.177 -0.176 0.000 -0.001 -0.003. Half their difference is 0.496 0.175 0.165 0.000 0.000 0.001 GPa. From the first points, with the atoms clamped, it is 0.650 0.233 0.221 0.000 0.000 0.001 GPa. The atoms relaxed away from where the strain put them. Taking half the difference between the two signs, the root mean square and the largest shift of each element are, in mÅ: Cl 8.8 and 15.5; Mn 4.1 and 4.9; Fr 6.4 and 9.0.

Strain 2. Less the offset, the relaxed stress is 0.150 0.473 0.149 0.001 -0.001 -0.001 GPa, and the opposite strain's -0.199 -0.509 -0.177 0.000 -0.001 -0.002. Half their difference is 0.174 0.491 0.163 0.000 0.000 0.000 GPa. From the first points, with the atoms clamped, it is 0.236 0.650 0.224 0.000 0.000 0.000 GPa. The atoms relaxed away from where the strain put them. Taking half the difference between the two signs, the root mean square and the largest shift of each element are, in mÅ: Cl 9.0 and 18.2; Mn 4.2 and 4.8; Fr 6.3 and 8.9.

Strain 3. Less the offset, the relaxed stress is 0.141 0.157 0.591 0.000 -0.001 -0.002 GPa, and the opposite strain's -0.186 -0.169 -0.643 0.000 -0.001 -0.002. Half their difference is 0.164 0.163 0.617 0.000 0.000 0.000 GPa. From the first points, with the atoms clamped, it is 0.225 0.225 0.668 0.000 0.000 0.000 GPa. The atoms relaxed away from where the strain put them. Taking half the difference between the two signs, the root mean square and the largest shift of each element are, in mÅ: Cl 3.8 and 5.6; Mn 2.3 and 2.5; Fr 0.1 and 0.3.

Strain 4. Less the offset, the relaxed stress is -0.019 -0.004 -0.019 0.230 0.000 -0.002 GPa, and the opposite strain's -0.021 -0.007 -0.022 -0.229 -0.001 -0.002. Half their difference is 0.001 0.002 0.001 0.230 0.001 0.000 GPa. From the first points, with the atoms clamped, it is 0.000 0.000 0.000 0.280 0.000 0.000 GPa. The atoms relaxed away from where the strain put them. Taking half the difference between the two signs, the root mean square and the largest shift of each element are, in mÅ: Cl 8.0 and 16.0; Mn 6.2 and 6.4; Fr 0.3 and 0.4.

Strain 5. Less the offset, the relaxed stress is -0.020 -0.002 -0.017 0.001 0.229 -0.001 GPa, and the opposite strain's -0.018 0.000 -0.017 0.000 -0.231 -0.002. Half their difference is -0.001 -0.001 0.000 0.000 0.230 0.000 GPa. From the first points, with the atoms clamped, it is 0.001 0.001 0.002 0.000 0.280 0.000 GPa. The atoms relaxed away from where the strain put them. Taking half the difference between the two signs, the root mean square and the largest shift of each element are, in mÅ: Cl 8.0 and 14.0; Mn 6.0 and 6.5; Fr 0.3 and 0.5.

Strain 6. Less the offset, the relaxed stress is -0.020 -0.011 -0.010 0.000 -0.001 0.238 GPa, and the opposite strain's -0.022 -0.012 -0.010 0.001 -0.001 -0.241. Half their difference is 0.001 0.000 0.000 0.000 0.000 0.240 GPa. From the first points, with the atoms clamped, it is 0.001 0.000 -0.001 0.000 0.000 0.312 GPa. The atoms relaxed away from where the strain put them. Taking half the difference between the two signs, the root mean square and the largest shift of each element are, in mÅ: Cl 8.8 and 12.7; Mn 3.1 and 3.2; Fr 9.6 and 13.7.

### Checks

The energies give a second estimate of each strain's stiffness, ε·Cε/|ε|², which owes nothing to the stresses. It can be much noisier, since the number of plane waves changes in steps with the cell, and so is only a check against gross errors. The sag is the work done on a cell, by the trapezoid rule, less its rise in energy, as a mean over the two signs. It is near zero if the response is linear, and large if the atoms or electrons fell into another state.

| strain | stiffness from the stresses (GPa) | from the energies (GPa) | mean sag (meV/atom) | largest shift of an atom (mÅ) | largest stress that the fit misses (GPa) |
| --- | --- | --- | --- | --- | --- |
| 1 | 49.6 | 51.5 | -0.016 | 15.7 | 0.001 |
| 2 | 49.1 | 50.1 | -0.008 | 18.4 | 0.001 |
| 3 | 61.7 | 63.3 | -0.014 | 5.9 | 0.001 |
| 4 | 15.3 | 15.7 | -0.007 | 16.1 | 0.000 |
| 5 | 15.3 | 15.8 | -0.010 | 14.2 | 0.000 |
| 6 | 16.0 | 17.0 | -0.019 | 14.0 | 0.000 |

To test the k-mesh, strain 1's relaxed cells were calculated again on a 4×4×2 mesh, without relaxing further. Less the offset, the stress came out, in GPa, as:

```
strain 1          0.4638 0.1769 0.1536 0.0008 -0.0011 -0.0006
strain 1 reversed -0.5297 -0.1738 -0.1773 0.0002 -0.0007 -0.0026
```

Divided by the strain's smallest component, 1%, the change in half their difference moves a constant by at most 0.08 GPa.

To test the strain's size, strain 6 was repeated at half of it.

For ε₆ = 0.75%, the points were:

```
point 1
DAV:  21    -0.418702915260E+03    0.83335E-06   -0.98208E-07  3680   0.184E-02
   1 F= -.41870292E+03 E0= -.41870292E+03  d E =-.607471E-23  mag=    -0.0000
  in kB      -2.23927    -2.37126    -2.31599    -1.54843    -0.00404     0.00921
  largest force 28.4 meV/Å
point 2
DAV:   9    -0.418702796394E+03    0.15378E-06   -0.20312E-06  4080   0.169E-02
   1 F= -.41870280E+03 E0= -.41870280E+03  d E =-.120511E-13  mag=    -0.0000
  in kB      -2.13087    -2.30151    -2.17964    -0.97784    -0.00426     0.00861
  largest force 52.9 meV/Å
point 3
DAV:   9    -0.418703308731E+03   -0.25810E-06   -0.21757E-06  3816   0.154E-02
   1 F= -.41870331E+03 E0= -.41870331E+03  d E =-.285029E-11  mag=    -0.0000
  in kB      -2.17559    -2.31846    -2.29546    -1.30636    -0.00412     0.00846
  largest force 16.1 meV/Å
point 4
DAV:  10    -0.418702861902E+03    0.63504E-06   -0.11994E-06  3424   0.179E-02
   1 F= -.41870286E+03 E0= -.41870286E+03  d E =-.800895E-11  mag=    -0.0000
  in kB      -2.25768    -2.39954    -2.18482    -1.02813    -0.00553     0.01108
  largest force 42.1 meV/Å
point 5
DAV:  14    -0.418703386601E+03    0.32554E-06   -0.51678E-07  3008   0.973E-03
   1 F= -.41870339E+03 E0= -.41870339E+03  d E =-.437569E-88  mag=    -0.0000
  in kB      -2.22549    -2.36331    -2.29178    -1.20837    -0.00453     0.00749
  largest force 7.9 meV/Å
point 6
DAV:  14    -0.418703216586E+03   -0.36527E-06   -0.67759E-07  3200   0.166E-02
   1 F= -.41870322E+03 E0= -.41870322E+03  d E =-.168242E-87  mag=    -0.0000
  in kB      -2.22995    -2.36987    -2.29300    -1.13505    -0.00500     0.00751
  largest force 33.0 meV/Å
point 7
DAV:  14    -0.418703371339E+03   -0.11493E-06   -0.51252E-07  3088   0.114E-02
   1 F= -.41870337E+03 E0= -.41870337E+03  d E =-.103684E-86  mag=    -0.0000
  in kB      -2.23883    -2.37551    -2.30097    -1.17628    -0.00499     0.00790
  largest force 9.2 meV/Å
point 8
DAV:  14    -0.418703372906E+03    0.92768E-08   -0.42071E-07  2896   0.970E-03
   1 F= -.41870337E+03 E0= -.41870337E+03  d E =-.723393E-87  mag=    -0.0000
  in kB      -2.23783    -2.37451    -2.28754    -1.17456    -0.00438     0.00725
  largest force 13.0 meV/Å
point 9
DAV:  14    -0.418703357794E+03    0.70759E-08   -0.26571E-07  2672   0.777E-03
   1 F= -.41870336E+03 E0= -.41870336E+03  d E =-.104641E-86  mag=    -0.0000
  in kB      -2.19161    -2.32988    -2.28885    -1.19414    -0.00186     0.00736
  largest force 14.1 meV/Å
point 10
DAV:  14    -0.418703375823E+03   -0.11965E-07   -0.34112E-07  2840   0.127E-02
   1 F= -.41870338E+03 E0= -.41870338E+03  d E =-.137408E-86  mag=    -0.0000
  in kB      -2.20089    -2.34430    -2.29382    -1.20011    -0.00497     0.00832
  largest force 11.3 meV/Å
point 11
DAV:  14    -0.418703360272E+03   -0.22497E-07   -0.22512E-07  2696   0.839E-03
   1 F= -.41870336E+03 E0= -.41870336E+03  d E =-.766455E-87  mag=    -0.0000
  in kB      -2.24501    -2.38005    -2.26361    -1.18357    -0.00329     0.00731
  largest force 13.8 meV/Å
point 12
DAV:  14    -0.418703349232E+03   -0.41473E-09   -0.37161E-07  2792   0.119E-02
   1 F= -.41870335E+03 E0= -.41870335E+03  d E =-.178867E-86  mag=    -0.0000
  in kB      -2.23911    -2.37400    -2.33869    -1.18358    -0.00392     0.00739
  largest force 20.8 meV/Å
point 13
DAV:  14    -0.418703377921E+03    0.29217E-07   -0.20055E-07  2736   0.752E-03
   1 F= -.41870338E+03 E0= -.41870338E+03  d E =-.922777E-87  mag=    -0.0000
  in kB      -2.20317    -2.34773    -2.28635    -1.19186    -0.00461     0.00771
  largest force 10.4 meV/Å
point 14
DAV:  14    -0.418703369066E+03    0.30272E-07   -0.36891E-07  2728   0.124E-02
   1 F= -.41870337E+03 E0= -.41870337E+03  d E =-.200778E-86  mag=    -0.0000
  in kB      -2.19993    -2.34171    -2.26393    -1.19732    -0.00510     0.00808
  largest force 18.1 meV/Å
point 15
DAV:  14    -0.418703332740E+03   -0.41131E-07   -0.24754E-07  2688   0.868E-03
   1 F= -.41870333E+03 E0= -.41870333E+03  d E =-.156555E-86  mag=    -0.0000
  in kB      -2.23475    -2.36507    -2.30751    -1.18680    -0.00547     0.00896
  largest force 15.8 meV/Å
point 16
DAV:  14    -0.418703348809E+03    0.95057E-07   -0.45754E-07  2880   0.146E-02
   1 F= -.41870335E+03 E0= -.41870335E+03  d E =-.309958E-87  mag=    -0.0000
  in kB      -2.23289    -2.36642    -2.30926    -1.17555    -0.00587     0.00830
  largest force 17.6 meV/Å
point 17
DAV:  14    -0.418703398028E+03    0.12697E-07   -0.24582E-07  2688   0.831E-03
   1 F= -.41870340E+03 E0= -.41870340E+03  d E =-.222781E-86  mag=    -0.0000
  in kB      -2.18106    -2.32917    -2.26113    -1.19899    -0.00476     0.00785
  largest force 6.0 meV/Å
point 18
DAV:  14    -0.418703372856E+03   -0.11781E-06   -0.35138E-07  2832   0.116E-02
   1 F= -.41870337E+03 E0= -.41870337E+03  d E =-.745986E-87  mag=    -0.0000
  in kB      -2.22877    -2.36182    -2.30234    -1.19043    -0.00432     0.00795
  largest force 9.8 meV/Å
point 19
DAV:  14    -0.418703398091E+03    0.32458E-07   -0.41846E-07  2856   0.957E-03
   1 F= -.41870340E+03 E0= -.41870340E+03  d E =-.222920E-86  mag=    -0.0000
  in kB      -2.19107    -2.33861    -2.27034    -1.19833    -0.00476     0.00793
  largest force 7.6 meV/Å
point 20
DAV:  14    -0.418703398145E+03    0.10547E-07   -0.51065E-08  2544   0.357E-03
   1 F= -.41870340E+03 E0= -.41870340E+03  d E =-.224739E-86  mag=    -0.0000
  in kB      -2.19123    -2.33907    -2.27113    -1.19873    -0.00477     0.00781
  largest force 5.9 meV/Å
```

For ε₆ = −0.75%, the points were:

```
point 1
DAV:  24    -0.418702869474E+03    0.39254E-07   -0.55081E-07  3608   0.170E-02
   1 F= -.41870287E+03 E0= -.41870287E+03  d E =-.164158E-17  mag=    -0.0000
  in kB      -2.17844    -2.31823    -2.27284     1.57434    -0.00396     0.00899
  largest force 24.5 meV/Å
point 2
DAV:   9    -0.418702745360E+03    0.98795E-06   -0.25657E-06  4176   0.180E-02
   1 F= -.41870275E+03 E0= -.41870275E+03  d E =-.640148E-13  mag=    -0.0000
  in kB      -2.17397    -2.36021    -2.28228     1.02599    -0.00579     0.01084
  largest force 42.3 meV/Å
point 3
DAV:   9    -0.418703220109E+03   -0.63359E-06   -0.11224E-06  3536   0.141E-02
   1 F= -.41870322E+03 E0= -.41870322E+03  d E =-.909612E-11  mag=    -0.0000
  in kB      -2.18857    -2.33838    -2.28695     1.35097    -0.00498     0.01016
  largest force 16.2 meV/Å
point 4
DAV:  10    -0.418703073068E+03   -0.47198E-06   -0.13145E-06  3568   0.189E-02
   1 F= -.41870307E+03 E0= -.41870307E+03  d E =-.116224E-88  mag=    -0.0000
  in kB      -2.21179    -2.36218    -2.27341     1.13050    -0.00672     0.00893
  largest force 32.5 meV/Å
point 5
DAV:  14    -0.418703271839E+03   -0.20851E-06   -0.49633E-07  3120   0.171E-02
   1 F= -.41870327E+03 E0= -.41870327E+03  d E =-.114592E-87  mag=    -0.0000
  in kB      -2.19580    -2.34606    -2.29506     1.22758    -0.00409     0.00731
  largest force 18.2 meV/Å
point 6
DAV:  14    -0.418703218763E+03   -0.15161E-06   -0.55753E-07  3048   0.142E-02
   1 F= -.41870322E+03 E0= -.41870322E+03  d E =-.842970E-87  mag=    -0.0000
  in kB      -2.19651    -2.34506    -2.28615     1.16149    -0.00462     0.00862
  largest force 24.6 meV/Å
point 7
DAV:  14    -0.418703295829E+03   -0.70781E-07   -0.43336E-07  3136   0.112E-02
   1 F= -.41870330E+03 E0= -.41870330E+03  d E =-.622755E-87  mag=    -0.0000
  in kB      -2.22227    -2.37767    -2.29568     1.22986    -0.00542     0.00877
  largest force 9.0 meV/Å
point 8
DAV:  14    -0.418702935788E+03    0.43662E-06   -0.44308E-07  2968   0.103E-02
   1 F= -.41870294E+03 E0= -.41870294E+03  d E =-.161718E-86  mag=    -0.0000
  in kB      -2.20843    -2.35054    -2.32993     1.28220    -0.00423     0.00476
  largest force 39.5 meV/Å
point 9
DAV:  14    -0.418703292626E+03    0.79795E-07   -0.29085E-07  2800   0.101E-02
   1 F= -.41870329E+03 E0= -.41870329E+03  d E =-.122574E-86  mag=    -0.0000
  in kB      -2.19798    -2.34356    -2.30346     1.22447    -0.00502     0.01110
  largest force 11.3 meV/Å
point 10
DAV:  14    -0.418703290848E+03    0.46588E-07   -0.40191E-07  2960   0.130E-02
   1 F= -.41870329E+03 E0= -.41870329E+03  d E =-.136118E-86  mag=    -0.0000
  in kB      -2.18543    -2.33185    -2.28029     1.21245    -0.00553     0.00865
  largest force 16.9 meV/Å
point 11
DAV:  14    -0.418703288383E+03   -0.23392E-08   -0.23047E-07  2752   0.868E-03
   1 F= -.41870329E+03 E0= -.41870329E+03  d E =-.218529E-86  mag=    -0.0000
  in kB      -2.19816    -2.34980    -2.30285     1.22398    -0.00494     0.00919
  largest force 13.8 meV/Å
point 12
DAV:  14    -0.418703257641E+03   -0.58822E-07   -0.42305E-07  2840   0.136E-02
   1 F= -.41870326E+03 E0= -.41870326E+03  d E =-.112842E-86  mag=    -0.0000
  in kB      -2.22118    -2.36742    -2.28598     1.23028    -0.00482     0.00992
  largest force 17.3 meV/Å
point 13
DAV:  14    -0.418703322860E+03    0.99353E-08   -0.23773E-07  2672   0.785E-03
   1 F= -.41870332E+03 E0= -.41870332E+03  d E =-.969814E-87  mag=    -0.0000
  in kB      -2.18412    -2.33639    -2.28384     1.21873    -0.00521     0.01075
  largest force 5.2 meV/Å
point 14
DAV:  14    -0.418703322978E+03   -0.10474E-07   -0.39924E-08  2640   0.377E-03
   1 F= -.41870332E+03 E0= -.41870332E+03  d E =-.955395E-87  mag=    -0.0000
  in kB      -2.19126    -2.34362    -2.29052     1.21884    -0.00516     0.01093
  largest force 5.1 meV/Å
```

Less the offset, the relaxed stress is -0.018 -0.003 -0.010 0.000 -0.001 0.120 GPa, and the opposite strain's -0.018 -0.003 -0.008 0.001 -0.001 -0.122. Half their difference is 0.000 0.000 -0.001 0.000 0.000 0.121 GPa. Doubled, that is 0.000 0.000 -0.002 0.000 0.000 0.242 GPa, against the whole strain's 0.001 0.000 0.000 0.000 0.000 0.240. The difference has a part of 0.0013 GPa that is common to the three normal stresses, and at most 0.0022 GPa besides. The first is read as noise in the pressure, which any strain would have, and over a normal strain of 1% it is 0.13 GPa in a constant. The second holds noise as well as any curvature, and over the whole strain's smallest component, 1.5%, it is 0.15 GPa.

### The tensor

A least-squares fit of a tensor with the crystal's symmetry to all these stresses has 15 to spare. It leaves at most 0.06 GPa unexplained in a constant, and a standard deviation of 0.04 GPa. With the atoms relaxed it is, in GPa:

```
    49.6     17.5     16.4      0.1      0.0      0.1
    17.5     49.1     16.3      0.1      0.0      0.0
    16.4     16.3     61.7      0.1      0.0      0.0
     0.1      0.1      0.1     15.3      0.0      0.0
     0.0      0.0      0.0      0.0     15.3      0.0
     0.1      0.0      0.0      0.0      0.0     16.0
```

With the atoms clamped it is:

```
    65.0     23.5     22.3      0.0      0.1      0.1
    23.5     65.0     22.4      0.0      0.1      0.0
    22.3     22.4     66.8      0.0      0.1      0.0
     0.0      0.0      0.0     18.7      0.0      0.0
     0.1      0.1      0.1      0.0     18.7      0.0
     0.1      0.0      0.0      0.0      0.0     20.8
```

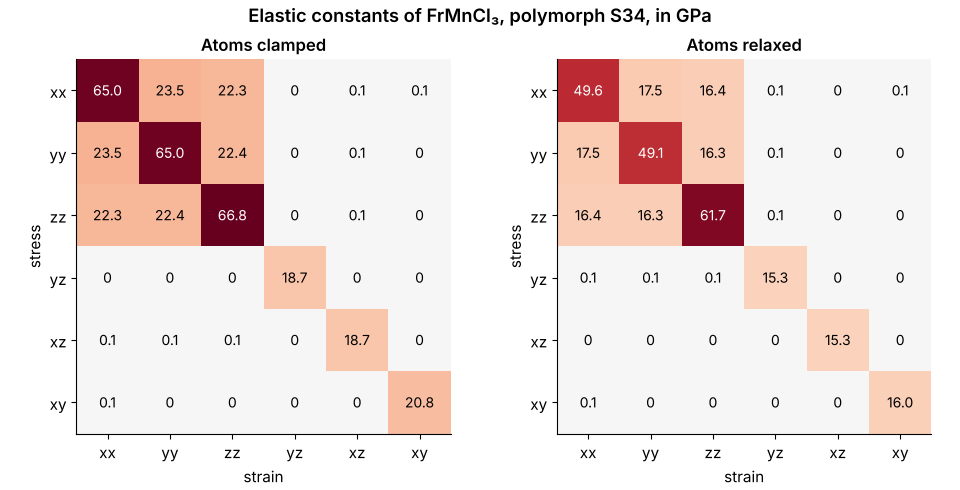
The elastic constants of polymorph S34 in GPa, with the atoms carried along by the strain (left) and after they relax (right). The atoms' own relaxation lowers the six diagonal constants by 8 to 24%.

The error bar of a constant is taken as the root of the summed squares of the fit's scatter, the change with the mesh and the change with the size of the strain, which is √(0.04² + 0.08² + 0.15²) = 0.17 GPa. A constant with an index of 1, 2 or 3 also has the noise in the pressure, which makes √(0.17² + 0.13²) = 0.21 GPa. It covers those alone, as far as the runs here test them. It leaves out the cutoff, the Fourier grids, the limit on forces, the stress left in the unstrained cell, the functional's error and the effect of temperature.

A crystal is mechanically stable if every strain costs energy, which needs all six eigenvalues to be positive in Kelvin's form, where each shear's row and column is multiplied by √2. They are 30.6, 30.7, 31.8, 32.0, 41.0 and 87.6 GPa. It is mechanically stable, since the tensor's least eigenvalue is 30.6 GPa, for a strain in the proportions ε₄ = 1, ε₅ = −0.57. This tests uniform strains only. The atoms relax within each strained cell's own size and symmetry, so an unstable vibration need not show.

In 2 of the 15 cells the relaxation stopped above the limit on forces, at up to 8 meV/Å.

### A polycrystal's moduli

The compliance is the tensor's inverse. In 1/TPa it is:

```
   24.14    -7.09    -4.55    -0.03     0.06    -0.13
   -7.09    24.41    -4.57    -0.09     0.03     0.00
   -4.55    -4.57    18.63    -0.04    -0.03     0.05
   -0.03    -0.09    -0.04    65.35    -0.14     0.04
    0.06     0.03    -0.03    -0.14    65.18    -0.07
   -0.13     0.00     0.05     0.04    -0.07    62.61
```

Voigt's bound gives every grain the same strain. With A = C₁₁ + C₂₂ + C₃₃ = 160.4, B = C₁₂ + C₁₃ + C₂₃ = 50.2 and D = C₄₄ + C₅₅ + C₆₆ = 46.6 GPa, the bulk modulus is (A + 2B)/9 = 29.0 GPa and the shear modulus (A − B + 3D)/15 = 16.7 GPa. Reuss's bound gives every grain the same stress. The same sums of the compliance are A′ = 67.18, B′ = -16.20 and D′ = 193.14 per TPa, so the bulk modulus is 1/(A′ + 2B′) = 28.8 GPa and the shear modulus 15/(4A′ − 4B′ + 3D′) = 16.4 GPa.

Hill's means of the two bounds are K = 28.9 GPa and G = 16.6 GPa. Young's modulus is then 9KG/(3K + G) = 41.7 GPa, and Poisson's ratio (3K − 2G)/(6K + 2G) = 0.259. The universal index of anisotropy comes from the ratios of the bounds, as 5 × 16.673/16.431 + 28.983/28.759 − 6 = 0.08, where an isotropic solid has 0.

Pugh's ratio K/G is 1.74. The larger it is, the more easily the crystal shears for its resistance to compression.

### How it depends on direction

Written with four indices, C_ijkl is the entry of Voigt's matrix, and S_ijkl is that of the compliance above, halved for each of its two pairs of indices that is a shear. Along a unit vector n, Young's modulus is 1/(S_ijkl n_i n_j n_k n_l), and the linear compressibility, by which a pressure shortens that direction, is S_ijkk n_i n_j. The shear modulus and Poisson's ratio also depend on a second direction at right angles, so the table has their ranges. The squares of the three sound speeds are the eigenvalues of C_ijkl n_j n_l over the density. The directions are those of the conventional cell.

| direction | Young's modulus (GPa) | linear compressibility (1/TPa) | shear modulus (GPa) | Poisson's ratio | sound speeds (km/s) |
| --- | --- | --- | --- | --- | --- |
| [1 0 0] | 41.4 | 12.51 | 15.3 to 16.0 | 0.19 to 0.29 | 1.82, 1.86, 3.28 |
| [0 1 0] | 41.1 | 12.73 | 15.3 to 15.9 | 0.19 to 0.29 | 1.82, 1.86, 3.27 |
| [0 0 1] | 53.7 | 9.51 | 15.3 to 15.4 | 0.24 to 0.25 | 1.82, 1.83, 3.66 |
| [1 1 0] | 41.2 | 12.65 | 15.3 to 16.0 | 0.19 to 0.29 | 1.82, 1.86, 3.27 |
| [1 −1 0] | 41.2 | 12.60 | 15.3 to 16.0 | 0.19 to 0.29 | 1.82, 1.86, 3.27 |
| [1 0 1] | 44.0 | 10.36 | 15.5 to 18.3 | 0.23 to 0.31 | 1.83, 1.99, 3.47 |
| [1 0 −1] | 44.0 | 10.29 | 15.5 to 18.3 | 0.23 to 0.32 | 1.83, 1.99, 3.47 |
| [0 1 1] | 44.0 | 10.30 | 15.5 to 18.2 | 0.23 to 0.32 | 1.84, 1.98, 3.47 |
| [0 1 −1] | 43.8 | 10.46 | 15.5 to 18.2 | 0.23 to 0.31 | 1.83, 1.98, 3.47 |
| [1 1 1] | 44.0 | 10.32 | 15.5 to 18.3 | 0.23 to 0.31 | 1.83, 1.99, 3.47 |
| [1 1 −1] | 43.9 | 10.41 | 15.5 to 18.3 | 0.23 to 0.31 | 1.83, 1.98, 3.47 |
| [1 −1 1] | 40.0 | 11.21 | 15.7 to 19.2 | 0.23 to 0.32 | 1.84, 2.05, 3.33 |
| [1 −1 −1] | 40.2 | 11.07 | 15.7 to 19.2 | 0.24 to 0.32 | 1.85, 2.05, 3.34 |

Over all directions, given as Cartesian unit vectors, Young's modulus runs from 39.2 GPa along (-0.16, 0.83, -0.53) to 53.7 GPa along (0.00, 0.00, 1.00), and the linear compressibility runs from 9.51 per TPa along (-0.01, 0.03, 1.00) to 12.76 per TPa along (-0.16, 0.99, -0.03). The shear modulus runs from 15.3 to 19.3 GPa, and Poisson's ratio from 0.19 to 0.32.

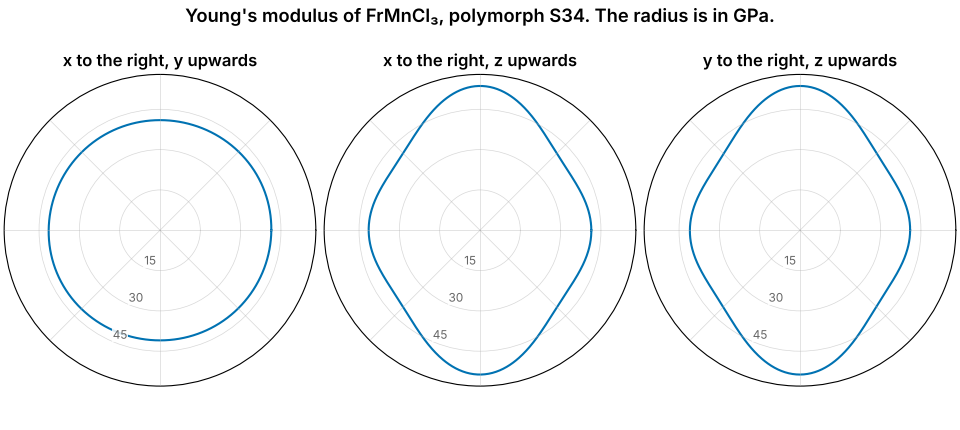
Young's modulus of polymorph S34 along each direction in the three Cartesian planes. An isotropic solid would give three equal circles. Over all directions, in these planes or not, it runs from 39.2 to 53.7 GPa.

### Sound and the Debye temperature

With the standard atomic masses, or that of one of its longest-lived isotopes for an element that has none, the cell's 1537.23 u in 554.05 Å³ make a density ρ of 4.607 g/cm³. In a polycrystal the longitudinal speed is √((K + 4G/3)/ρ) = 3.325 km/s and the transverse √(G/ρ) = 1.895 km/s. With these as v_l and v_t, Debye's mean speed is v = [(2/v_t³ + 1/v_l³)/3]^(−1/3) = 2.107 km/s. Averaging the single crystal's own 1/v³ over directions gives 2.103 km/s instead. With 20 atoms in the cell, Debye's wave number is k_D = (6π² N/V)^(1/3) = 1.2882 per Å, and the Debye temperature is ħ k_D v/k_B = 207 K. It governs the lattice's heat capacity at low temperatures, and ignores the optical branches.

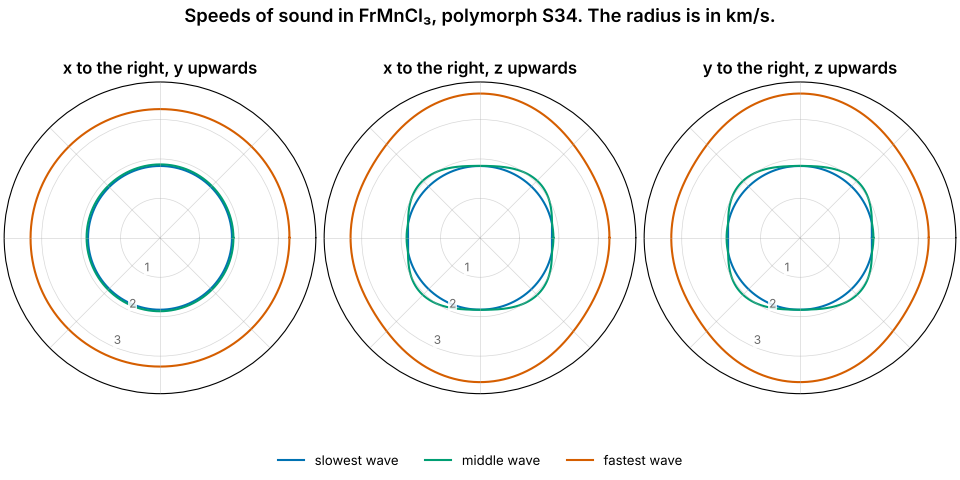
The phase speeds of the three sound waves of polymorph S34 along each direction in the three Cartesian planes. In these planes the slowest falls to 1.82 km/s, and the fastest reaches 3.66 km/s.

For error bars, the working above was repeated on 1,000 tensors. In each, every independent constant was shifted by a Gaussian draw with a standard deviation of 0.17 GPa. The noise in the pressure, 0.13 GPa, was drawn once for all the constants whose indices are both at most 3, and separately for each that has one such index. Half the range that holds the middle 68% of the results gives K = 28.9 ± 0.1 GPa, G = 16.6 ± 0.1 GPa, a Young's modulus of 41.7 ± 0.1 GPa, a Poisson's ratio of 0.259 ± 0.001, a longitudinal speed of 3.33 ± 0.01 km/s, a transverse speed of 1.895 ± 0.004 km/s and a Debye temperature of 207.3 ± 0.4 K. These leave out the uncertainty of Hill's mean itself, which the bounds put within ±0.1 GPa for K and ±0.1 GPa for G.

### Films

A film that is held to a substrate has an equal strain e in its plane and no stress on its faces. Its energy per volume is M e², where M is the plane's biaxial modulus, and its strain along the normal is proportional to e. The tensor gives these for the low-index planes:

| plane | biaxial modulus (GPa) | normal strain over e | energy at a misfit of 2% (meV/atom) |
| --- | --- | --- | --- |
| (1 0 0) | 60.3 | -0.68 | 4.2 |
| (0 1 0) | 60.4 | -0.69 | 4.2 |
| (0 0 1) | 58.2 | -0.53 | 4.0 |
| (1 1 0) | 60.3 | -0.69 | 4.2 |
| (1 0 1) | 55.4 | -0.74 | 3.8 |
| (1 0 −1) | 55.4 | -0.74 | 3.8 |
| (1 −1 0) | 60.2 | -0.69 | 4.2 |
| (0 1 1) | 55.5 | -0.74 | 3.8 |
| (0 1 −1) | 55.7 | -0.74 | 3.9 |
| (1 1 1) | 57.9 | -0.71 | 4.0 |
| (1 1 −1) | 58.0 | -0.72 | 4.0 |
| (1 −1 1) | 55.4 | -0.74 | 3.8 |
| (1 −1 −1) | 55.3 | -0.74 | 3.8 |

### How far to trust it

These are the constants of a perfect crystal at 0 K without vibrations. Warming usually softens a crystal, and pores soften a polycrystal much more. No error bar here covers the functional's own error.

## Compression and biaxial strain of FrMnCl3, polymorph S34

The elastic constants hold for small strains. These calculations go further, to see how the crystal stiffens under pressure, which of its bonds give way, and what it would cost to hold it to a substrate. They also follow its gap.

### The set-up

The settings and the unstrained structure are those of the elastic constants: VASP with plane waves up to 600 eV and r²SCAN+rVV10 with a Hubbard U of 1.6 eV on Mn's d shell (fitted to HSE06's moment), in a cell of 20 atoms with a 3×3×2 k-mesh. There is no spin–orbit coupling. The spins are in the lowest collinear order that was found for this structure. Normal stresses first have the finite basis's offset taken off, which the strained cells put at 0.237 GPa, with tension positive, times the unstrained volume over the cell's own. The unstrained cell keeps a stress of -0.015 0.000 -0.007 0.000 -0.001 -0.001 GPa, with tension positive and in the order xx, yy, zz, yz, xz, xy. All pressures, stresses and energies here are counted from the unstrained cell's. A gap is the least over the k-mesh and the two k-points at which an earlier k-mesh had its band edges, so an edge that moved elsewhere, or to another k-point that was equivalent before the strain, would be missed. That earlier run had no U, so the true gap may be smaller even at rest. The k-points are in the calculated cell's reciprocal vectors. A relaxation starts from a guess in the open learned potential PET-MAD, as far as that stays near the start, and DFT takes it to forces under 10 meV/Å, or 20 after eight points. One that doesn't get there may end by repeating its best geometry. For each point the listings have VASP's last cycle, its energy in eV and its stress, and then the largest force. The stress is in kbar, in the order xx, yy, zz, xy, yz, zx, and is positive in compression, so a tenth of the mean of the first three is a pressure in GPa. The unstrained cell's last point was:

```
DAV:  14    -0.418705416404E+03    0.24702E-08   -0.42383E-08  2568   0.414E-03
   1 F= -.41870542E+03 E0= -.41870542E+03  d E =-.248577E-89  mag=    -0.0000
  in kB      -2.21892    -2.37453    -2.30225     0.01320    -0.00423     0.00897
```

The levels, in eV, are:

```
on the mesh  k = 0.0000 0.0000 0.0000  spin 1  highest filled 1.2388  lowest empty 5.8429
at an edge   k = 0.0000 0.0000 0.0000  spin 1  highest filled 1.2388  lowest empty 5.8428
at an edge   k = 0.0000 0.0000 0.0000  spin 2  highest filled 1.2380  lowest empty 5.8432
```

The gap is 5.8428 − 1.2388 = 4.6040 eV.

### Under pressure

At each pressure the cell and the atoms relax to the least enthalpy, E + PV. The cell keeps its atoms and whatever symmetry it has, so a transition that needs a larger or less symmetric one would not show. Space groups are those found within 0.01 Å.

At a target of -0.50 GPa the points were:

```
point 1
DAV:  21    -0.418705409907E+03   -0.68305E-06   -0.12965E-06  3712   0.206E-02
   1 F= -.41870541E+03 E0= -.41870541E+03  d E =-.231385E-26  mag=    -0.0000
  in kB      -2.20169    -2.35748    -2.28399     0.01330    -0.00427     0.00904
  largest force 6.7 meV/Å
point 2
DAV:  19    -0.418673591453E+03   -0.47185E-06   -0.16455E-07  2968   0.721E-03
   1 F= -.41867359E+03 E0= -.41867359E+03  d E =-.500743E-11  mag=    -0.0000
  in kB      -7.64001    -7.71322   -10.44609     0.02231     0.01022     0.00610
  largest force 145.6 meV/Å
point 3
DAV:  16    -0.418542907322E+03   -0.22989E-06   -0.14361E-06  3600   0.176E-02
   1 F= -.41854291E+03 E0= -.41854291E+03  d E =-.101550E-10  mag=     0.0000
  in kB     -12.50734   -12.79025    -6.33892     0.03683    -0.02480    -0.02931
  largest force 618.6 meV/Å
point 4
DAV:  17    -0.418686932269E+03   -0.62627E-06   -0.72023E-07  3296   0.152E-02
   1 F= -.41868693E+03 E0= -.41868693E+03  d E =-.108192E-88  mag=    -0.0000
  in kB      -7.39296    -7.48884    -8.12498     0.01422    -0.00323     0.01401
  largest force 24.1 meV/Å
point 5
DAV:  13    -0.418688997977E+03   -0.79865E-06   -0.67220E-07  3192   0.172E-02
   1 F= -.41868900E+03 E0= -.41868900E+03  d E =-.128086E-85  mag=    -0.0000
  in kB      -6.98630    -7.23016    -6.78686     0.02542     0.01107     0.01497
  largest force 69.3 meV/Å
point 6
DAV:  12    -0.418688417171E+03   -0.66905E-06   -0.82021E-07  3256   0.165E-02
   1 F= -.41868842E+03 E0= -.41868842E+03  d E =-.544552E-23  mag=    -0.0000
  in kB      -7.20004    -7.31348    -7.67884     0.01034    -0.00430     0.01129
  largest force 7.9 meV/Å
point 7
DAV:  12    -0.418689581133E+03   -0.42173E-06   -0.45633E-07  3072   0.132E-02
   1 F= -.41868958E+03 E0= -.41868958E+03  d E =-.140775E-86  mag=    -0.0000
  in kB      -7.16354    -7.34453    -7.21442     0.01481    -0.00800     0.00934
  largest force 22.3 meV/Å
point 8
DAV:  11    -0.418688844735E+03    0.32610E-06   -0.11447E-06  3248   0.183E-02
   1 F= -.41868884E+03 E0= -.41868884E+03  d E =-.128573E-22  mag=    -0.0000
  in kB      -7.19976    -7.32747    -7.51621     0.01159    -0.00404     0.01050
  largest force 9.0 meV/Å
point 9
DAV:  11    -0.418689738121E+03    0.39089E-06   -0.73461E-07  3104   0.179E-02
   1 F= -.41868974E+03 E0= -.41868974E+03  d E =-.804388E-23  mag=    -0.0000
  in kB      -7.15851    -7.30063    -7.28237     0.01317    -0.00463     0.01123
  largest force 15.1 meV/Å
```

The last point's cell, positions and forces are:

```
  volume of cell :      564.13
      direct lattice vectors                 reciprocal lattice vectors
    -3.674771787  6.365225623  0.001539877    -0.000015439  0.157094721 -0.000051958
    -7.346583925 -0.000719646  0.007117408    -0.136109845 -0.078578966  0.000148230
     0.010833232  0.003990868 12.063093271     0.000080309  0.000026309  0.082897396

 POSITION                                       TOTAL-FORCE (eV/Angst)
 -----------------------------------------------------------------------------------
     -3.71169      4.17666      2.42431        -0.003577      0.001032     -0.000836
     -7.14928      4.17577      2.42761         0.005744      0.002132      0.001007
     -5.42657      3.04749      5.44279         0.000123      0.000011     -0.003924
     -7.26375      6.22970      5.44442        -0.001503     -0.000140     -0.001802
     -7.25865      6.23219     11.47405        -0.005510      0.002785     -0.002101
     -1.75596      0.78845      2.42360         0.000162      0.000558      0.001397
     -9.09853      5.30718      8.46075        -0.000030      0.003745      0.001520
     -7.14355      1.91942      8.45974        -0.000674     -0.000115     -0.000748
     -3.70573      1.91948      8.45661         0.003721      0.001629      0.001227
     -3.58570      6.23252     11.47088         0.003551      0.002399     -0.001101
     -3.59127      6.22990      5.44000         0.003947      0.000993     -0.000034
     -5.42136      3.04947     11.47344        -0.000774      0.000200      0.002800
     -5.42879      5.16996      4.02885        -0.003095     -0.003166     -0.004687
     -5.43256      5.16984      0.82105         0.000685     -0.007181      0.005702
     -5.42521      0.92733      6.85584        -0.004002     -0.002958     -0.011530
     -5.42336      0.92913     10.05966         0.000021     -0.004838      0.014343
     -5.42882      0.92484      2.42765        -0.000016      0.000355     -0.000504
     -1.75357      3.04736      5.43988         0.000735      0.001101     -0.003658
     -5.42481      5.16989      8.45773         0.000148      0.000252      0.000174
     -1.74847      3.04996     11.47031         0.000345      0.001206      0.002754
 -----------------------------------------------------------------------------------
    total drift:                               -0.009683      0.010492     -0.010209
```

The levels, in eV, are:

```
on the mesh  k = 0.0000 0.0000 0.0000  spin 2  highest filled 1.0753  lowest empty 5.7091
on the mesh  k = 0.0000 0.0000 0.0000  spin 1  highest filled 1.0752  lowest empty 5.7090
at an edge   k = 0.0000 0.0000 0.0000  spin 1  highest filled 1.0752  lowest empty 5.7089
at an edge   k = 0.0000 0.0000 0.0000  spin 2  highest filled 1.0753  lowest empty 5.7091
```

The gap is 5.7089 − 1.0753 = 4.6336 eV.

At a target of 0.50 GPa the points were:

```
point 1
DAV:  23    -0.418663491163E+03    0.84972E-06   -0.81471E-07  3672   0.209E-02
   1 F= -.41866349E+03 E0= -.41866349E+03  d E =-.789920E-29  mag=     0.0000
  in kB       4.25783     4.05079     7.75467     0.00662    -0.02825     0.00764
  largest force 200.4 meV/Å
point 2
DAV:  17    -0.418563200906E+03    0.33668E-06   -0.66634E-07  3216   0.152E-02
   1 F= -.41856320E+03 E0= -.41856320E+03  d E =-.576350E-16  mag=     0.0000
  in kB       5.60578     5.55048    -4.95827    -0.00631     0.02347     0.03619
  largest force 724.3 meV/Å
point 3
DAV:  14    -0.418688697832E+03   -0.97557E-06   -0.13521E-06  3616   0.422E-02
   1 F= -.41868870E+03 E0= -.41868870E+03  d E =-.796746E-16  mag=    -0.0000
  in kB       2.20832     2.02348     3.26632     0.01284    -0.01382     0.00865
  largest force 30.7 meV/Å
point 4
DAV:  16    -0.418685506571E+03   -0.75533E-06   -0.68622E-07  3328   0.163E-02
   1 F= -.41868551E+03 E0= -.41868551E+03  d E =-.195995E-86  mag=     0.0000
  in kB       3.16123     3.12233     2.52809     0.01740     0.01028     0.01351
  largest force 152.8 meV/Å
point 5
DAV:  15    -0.418689747734E+03   -0.42428E-06   -0.92806E-07  3408   0.162E-02
   1 F= -.41868975E+03 E0= -.41868975E+03  d E =-.152380E-11  mag=    -0.0000
  in kB       2.86648     2.69161     3.00087     0.01512    -0.00558     0.00668
  largest force 24.7 meV/Å
point 6
DAV:  12    -0.418689986844E+03    0.50244E-06   -0.73426E-07  3200   0.158E-02
   1 F= -.41868999E+03 E0= -.41868999E+03  d E =-.128553E-11  mag=    -0.0000
  in kB       2.83766     2.69950     2.69249     0.01816    -0.00320     0.00762
  largest force 24.2 meV/Å
point 7
DAV:   9    -0.418690487890E+03   -0.98343E-06   -0.10460E-06  3352   0.219E-02
   1 F= -.41869049E+03 E0= -.41869049E+03  d E =-.914050E-12  mag=    -0.0000
  in kB       2.66387     2.52203     2.54334     0.01680    -0.00281     0.00769
  largest force 17.6 meV/Å
point 8
DAV:   7    -0.418690462831E+03   -0.45868E-06   -0.94834E-07  3720   0.178E-02
   1 F= -.41869046E+03 E0= -.41869046E+03  d E =-.113532E-11  mag=    -0.0000
  in kB       2.77428     2.62902     2.61383     0.01040     0.00094     0.00559
  largest force 10.7 meV/Å
point 9
DAV:   7    -0.418690659560E+03    0.60885E-06   -0.21097E-06  4232   0.177E-02
   1 F= -.41869066E+03 E0= -.41869066E+03  d E =-.115737E-11  mag=    -0.0000
  in kB       2.73693     2.59930     2.60928     0.00785     0.00240     0.00325
  largest force 11.5 meV/Å
```

The last point's cell, positions and forces are:

```
  volume of cell :      544.93
      direct lattice vectors                 reciprocal lattice vectors
    -3.629101422  6.285987743  0.001857923    -0.000015685  0.159074951 -0.000060040
    -7.255284011 -0.000712688  0.007112207    -0.137822614 -0.079569441  0.000152262
     0.010595552  0.004510509 11.947823605     0.000082044  0.000022629  0.083697170

 POSITION                                       TOTAL-FORCE (eV/Angst)
 -----------------------------------------------------------------------------------
     -3.64060      4.11076      2.40116         0.000708     -0.001064      0.001447
     -7.08360      4.10964      2.40486        -0.001217      0.001000     -0.000271
     -5.35869      3.00824      5.38893        -0.001301      0.001718      0.001623
     -7.17493      6.15202      5.39193         0.001035      0.000302      0.000060
     -7.17097      6.15716     11.36518         0.008936     -0.006346      0.003431
     -1.73288      0.80765      2.40104        -0.002132     -0.000608     -0.001477
     -8.98499      5.21304      8.38102        -0.001377     -0.002037     -0.001518
     -7.07995      1.91014      8.37854        -0.000116     -0.000029      0.001932
     -3.63419      1.91007      8.37601         0.000870      0.001906     -0.000484
     -3.54238      6.15678     11.36128         0.002359     -0.000583     -0.001445
     -3.54538      6.15124      5.38759         0.001156      0.003647      0.002117
     -5.35589      3.01340     11.36426         0.001634     -0.003205     -0.002125
     -5.36166      5.10605      3.98566        -0.002154     -0.000736     -0.007791
     -5.36390      5.10473      0.82158        -0.004282      0.002180      0.002892
     -5.35869      0.91592      6.79868        -0.000077     -0.000643     -0.007950
     -5.35563      0.91739      9.95829        -0.003710      0.004235      0.009642
     -5.36036      0.91328      2.40360        -0.002595      0.000255      0.000230
     -1.73145      3.00886      5.38520        -0.000229      0.001935      0.002727
     -5.35725      5.10533      8.37651        -0.000823      0.000723     -0.000312
     -1.72798      3.01368     11.36172         0.003316     -0.002652     -0.002730
 -----------------------------------------------------------------------------------
    total drift:                               -0.009200      0.019058      0.008515
```

The levels, in eV, are:

```
on the mesh  k = 0.0000 0.0000 0.0000  spin 2  highest filled 1.3920  lowest empty 5.9652
at an edge   k = 0.0000 0.0000 0.0000  spin 1  highest filled 1.3917  lowest empty 5.9659
at an edge   k = 0.0000 0.0000 0.0000  spin 2  highest filled 1.3921  lowest empty 5.9653
```

The gap is 5.9652 − 1.3921 = 4.5731 eV.

At a target of 1.50 GPa the points were:

```
point 1
DAV:  24    -0.418450970666E+03    0.69719E-06   -0.57156E-07  3616   0.124E-02
   1 F= -.41845097E+03 E0= -.41845097E+03  d E =-.151838E-28  mag=     0.0000
  in kB      16.39127    16.09331    24.52307    -0.00426    -0.06033     0.00220
  largest force 416.4 meV/Å
point 2
DAV:  16    -0.418504267974E+03   -0.86754E-06   -0.75710E-07  3496   0.188E-02
   1 F= -.41850427E+03 E0= -.41850427E+03  d E =-.237650E-13  mag=    -0.0000
  in kB      15.95706    15.77649    10.14142    -0.01383     0.00169     0.01458
  largest force 560.4 meV/Å
point 3
DAV:  14    -0.418530089841E+03    0.70725E-06   -0.11860E-06  3632   0.376E-02
   1 F= -.41853009E+03 E0= -.41853009E+03  d E =-.183548E-21  mag=    -0.0000
  in kB      13.44415    13.19140    18.88202    -0.00210    -0.03628     0.00010
  largest force 154.9 meV/Å
point 4
DAV:  11    -0.418577895469E+03   -0.66544E-06   -0.43004E-06  4488   0.224E-02
   1 F= -.41857790E+03 E0= -.41857790E+03  d E =-.135913E-12  mag=     0.0000
  in kB      14.00768    13.82279    14.44387     0.00812    -0.01987     0.01425
  largest force 53.0 meV/Å
point 5
DAV:  18    -0.418597883798E+03   -0.64854E-07   -0.29268E-07  2744   0.871E-03
   1 F= -.41859788E+03 E0= -.41859788E+03  d E =-.261605E-14  mag=     0.0000
  in kB      11.79138    11.67174    11.74187     0.02192    -0.00982     0.01325
  largest force 25.2 meV/Å
point 6
DAV:  14    -0.418589211638E+03   -0.91122E-06   -0.28972E-06  3896   0.225E-02
   1 F= -.41858921E+03 E0= -.41858921E+03  d E =-.566719E-15  mag=    -0.0000
  in kB      12.09953    11.85514    11.87621     0.00883     0.00405    -0.00466
  largest force 117.0 meV/Å
point 7
DAV:  17    -0.418586392931E+03   -0.48311E-06   -0.77105E-07  3128   0.161E-02
   1 F= -.41858639E+03 E0= -.41858639E+03  d E =-.227066E-13  mag=     0.0000
  in kB      12.97593    12.82285    12.89426     0.01607    -0.00542     0.01557
  largest force 23.4 meV/Å
point 8
DAV:   9    -0.418587181602E+03    0.33311E-06   -0.99149E-07  3664   0.210E-02
   1 F= -.41858718E+03 E0= -.41858718E+03  d E =-.175910E-13  mag=     0.0000
  in kB      12.93740    12.76310    12.83727     0.00334    -0.00754     0.00409
  largest force 17.7 meV/Å
point 9
DAV:   7    -0.418592081629E+03   -0.37673E-06   -0.67941E-06  5728   0.214E-02
   1 F= -.41859208E+03 E0= -.41859208E+03  d E =-.789667E-14  mag=     0.0000
  in kB      12.17257    11.98653    12.14427    -0.00195    -0.01006     0.00097
  largest force 7.5 meV/Å
```

The last point's cell, positions and forces are:

```
  volume of cell :      529.13
      direct lattice vectors                 reciprocal lattice vectors
    -3.590422541  6.218534306  0.001383201    -0.000023324  0.160796143 -0.000051786
    -7.178535389 -0.001039067  0.006815674    -0.139292395 -0.080423898  0.000153711
     0.010874367  0.003818764 11.852332993     0.000080103  0.000027482  0.084371492

 POSITION                                       TOTAL-FORCE (eV/Angst)
 -----------------------------------------------------------------------------------
     -3.57976      4.05313      2.38207        -0.003314      0.002458     -0.000609
     -7.03047      4.05279      2.38521         0.002405      0.003314      0.000100
     -5.30334      2.97776      5.34724         0.000114     -0.000129     -0.000165
     -7.09814      6.08672      5.34779         0.004182     -0.002400     -0.003208
     -7.09248      6.08847     11.27399         0.001015     -0.000290      0.000676
     -1.71535      0.82332      2.38127        -0.001344     -0.006306     -0.000707
     -8.88982      5.13178      8.31278        -0.000422      0.003708     -0.000191
     -7.02504      1.90107      8.31208         0.005640     -0.002647     -0.000396
     -3.57436      1.90188      8.30878        -0.006074     -0.002419      0.000315
     -3.50349      6.08947     11.27027         0.000535      0.000322      0.000249
     -3.50906      6.08755      5.34456        -0.000549     -0.000207     -0.000654
     -5.29791      2.97979     11.27317         0.000497     -0.003815     -0.002164
     -5.30359      5.04942      3.94394        -0.003735      0.003188      0.005638
     -5.30667      5.04818      0.82186        -0.002224      0.003885     -0.001754
     -5.30063      0.90469      6.74868        -0.001707      0.002096      0.004726
     -5.29802      0.90559      9.87217        -0.000449      0.002223     -0.001178
     -5.30486      0.90366      2.38456        -0.001665      0.000266      0.000096
     -1.71415      2.97814      5.34405         0.002765     -0.001141     -0.001175
     -5.30082      5.05117      8.30940         0.000815     -0.000765     -0.000132
     -1.70879      2.98001     11.26941         0.003512     -0.001340      0.000533
 -----------------------------------------------------------------------------------
    total drift:                                0.008035     -0.002266     -0.002874
```

The levels, in eV, are:

```
on the mesh  k = 0.0000 0.0000 0.0000  spin 1  highest filled 1.6703  lowest empty 6.1834
on the mesh  k = 0.0000 0.0000 0.5000  spin 1  highest filled 1.5773  lowest empty 6.1832
at an edge   k = 0.0000 0.0000 0.0000  spin 1  highest filled 1.6704  lowest empty 6.1835
at an edge   k = 0.0000 0.0000 0.0000  spin 2  highest filled 1.6703  lowest empty 6.1837
```

The gap is 6.1832 − 1.6704 = 4.5128 eV.

At a target of 2.00 GPa the points were:

```
point 1
DAV:  24    -0.418305099491E+03    0.62214E-06   -0.50536E-07  3576   0.143E-02
   1 F= -.41830510E+03 E0= -.41830510E+03  d E =-.751089E-34  mag=    -0.0000
  in kB      22.46090    22.15900    32.44228    -0.02790    -0.07288     0.01525
  largest force 493.8 meV/Å
point 2
DAV:  21    -0.418411431730E+03   -0.11536E-07   -0.18125E-07  2944   0.748E-03
   1 F= -.41841143E+03 E0= -.41841143E+03  d E =-.161019E-15  mag=     0.0000
  in kB      21.57869    21.37605    16.34833    -0.02872    -0.00912     0.02111
  largest force 576.4 meV/Å
point 3
DAV:  17    -0.418542853036E+03   -0.53327E-06   -0.68775E-07  3368   0.137E-02
   1 F= -.41854285E+03 E0= -.41854285E+03  d E =-.693707E-20  mag=     0.0000
  in kB      14.61833    14.51778    15.34109     0.04995    -0.01589     0.01071
  largest force 69.0 meV/Å
point 4
DAV:  16    -0.418458615950E+03    0.79728E-06   -0.29156E-06  3816   0.330E-02
   1 F= -.41845862E+03 E0= -.41845862E+03  d E =-.189135E-13  mag=     0.0000
  in kB      19.52240    19.07324    18.81009    -0.01222    -0.00417     0.00288
  largest force 367.2 meV/Å
point 5
DAV:  17    -0.418508898826E+03    0.14019E-06   -0.11429E-06  3232   0.191E-02
   1 F= -.41850890E+03 E0= -.41850890E+03  d E =-.436977E-15  mag=    -0.0000
  in kB      18.55122    18.43846    18.38373     0.02935    -0.01218     0.01454
  largest force 59.6 meV/Å
point 6
DAV:  10    -0.418508632896E+03    0.92842E-06   -0.39352E-06  4400   0.230E-02
   1 F= -.41850863E+03 E0= -.41850863E+03  d E =-.171895E-17  mag=    -0.0000
  in kB      17.79529    17.60994    17.85779     0.00075    -0.00796     0.00427
  largest force 27.1 meV/Å
point 7
DAV:  12    -0.418516382794E+03    0.43887E-06   -0.55870E-07  2864   0.137E-02
   1 F= -.41851638E+03 E0= -.41851638E+03  d E =-.493131E-17  mag=     0.0000
  in kB      17.38546    17.23747    17.28078     0.01848    -0.00326     0.01783
  largest force 9.1 meV/Å
```

The last point's cell, positions and forces are:

```
  volume of cell :      522.05
      direct lattice vectors                 reciprocal lattice vectors
    -3.573149530  6.188633171  0.001466442    -0.000023888  0.161572789 -0.000052575
    -7.144035140 -0.001053953  0.006918320    -0.139964846 -0.080811955  0.000152127
     0.010613857  0.003843483 11.806982091     0.000082016  0.000027284  0.084695565

 POSITION                                       TOTAL-FORCE (eV/Angst)
 -----------------------------------------------------------------------------------
     -3.55355      4.02873      2.37272        -0.002253      0.000442      0.000506
     -7.00622      4.02819      2.37630         0.004282      0.002799      0.000088
     -5.27786      2.96338      5.32653         0.000732      0.000512      0.001115
     -7.06381      6.05737      5.32664         0.001122     -0.000272      0.000737
     -7.05921      6.05956     11.23212        -0.000733      0.000614     -0.001803
     -1.70727      0.82930      2.37206        -0.001021     -0.002429     -0.000106
     -8.84701      5.09697      8.28110        -0.000714      0.000985      0.000291
     -6.99952      1.89706      8.28011         0.001487     -0.001479      0.000808
     -3.54918      1.89766      8.27723         0.000892      0.000700      0.000289
     -3.48767      6.06018     11.22840         0.006142      0.003079     -0.006006
     -3.49257      6.05817      5.32352         0.002721      0.001093      0.003411
     -5.27306      2.96517     11.23080         0.000758     -0.003820     -0.003871
     -5.27776      5.02520      3.92500        -0.004065     -0.000758      0.002140
     -5.28107      5.02381      0.82178        -0.004262      0.000123      0.001736
     -5.27466      0.90031      6.72549        -0.001929     -0.000610      0.000762
     -5.27234      0.90118      9.83127        -0.003390     -0.000591      0.000039
     -5.27958      0.89964      2.37593        -0.000360     -0.000030      0.000113
     -1.70555      2.96383      5.32410         0.000230      0.000039     -0.001709
     -5.27526      5.02719      8.27804        -0.000065     -0.000187     -0.000178
     -1.70057      2.96581     11.22635         0.000427     -0.000209      0.001639
 -----------------------------------------------------------------------------------
    total drift:                                0.006679     -0.007898     -0.011004
```

The levels, in eV, are:

```
on the mesh  k = 0.0000 0.0000 0.0000  spin 1  highest filled 1.8037  lowest empty 6.2822
at an edge   k = 0.0000 0.0000 0.0000  spin 1  highest filled 1.8037  lowest empty 6.2822
at an edge   k = 0.0000 0.0000 0.0000  spin 2  highest filled 1.8034  lowest empty 6.2827
```

The gap is 6.2822 − 1.8037 = 4.4785 eV.

At a target of 4.00 GPa the points were:

```
point 1
DAV:  21    -0.417573674150E+03    0.45195E-06   -0.15743E-06  3688   0.191E-02
   1 F= -.41757367E+03 E0= -.41757367E+03  d E =-.551873E-51  mag=    -0.0000
  in kB      46.75792    46.40171    62.51140    -0.06034    -0.10065     0.00089
  largest force 710.5 meV/Å
point 2
DAV:  19    -0.417913390207E+03    0.48737E-06   -0.46562E-07  3040   0.175E-02
   1 F= -.41791339E+03 E0= -.41791339E+03  d E =-.376354E-28  mag=     0.0000
  in kB      41.84300    41.56442    42.92038    -0.04795    -0.05400     0.01233
  largest force 398.4 meV/Å
point 3
DAV:  19    -0.418143846797E+03    0.98760E-06   -0.36016E-07  2984   0.834E-03
   1 F= -.41814385E+03 E0= -.41814385E+03  d E =-.483200E-28  mag=    -0.0000
  in kB      32.93223    32.78493    34.57733     0.03955    -0.00959     0.03099
  largest force 79.3 meV/Å
point 4
DAV:  13    -0.418063763521E+03   -0.37234E-06   -0.49234E-06  4024   0.196E-02
   1 F= -.41806376E+03 E0= -.41806376E+03  d E =-.267946E-18  mag=    -0.0000
  in kB      39.41431    39.17885    38.00491    -0.00506    -0.01345     0.00702
  largest force 120.5 meV/Å
point 5
DAV:  18    -0.418117085586E+03   -0.16063E-06   -0.30697E-07  2864   0.113E-02
   1 F= -.41811709E+03 E0= -.41811709E+03  d E =-.149195E-23  mag=    -0.0000
  in kB      34.79038    34.64322    35.93617     0.03434    -0.00996     0.02637
  largest force 37.2 meV/Å
point 6
DAV:  18    -0.418077160315E+03   -0.12766E-06   -0.37858E-07  2736   0.135E-02
   1 F= -.41807716E+03 E0= -.41807716E+03  d E =-.241998E-21  mag=    -0.0000
  in kB      37.05408    36.87726    37.36709     0.01332    -0.00919     0.01409
  largest force 16.8 meV/Å
point 7
DAV:  13    -0.418064481577E+03    0.17428E-06   -0.94853E-07  3136   0.178E-02
   1 F= -.41806448E+03 E0= -.41806448E+03  d E =-.260236E-20  mag=    -0.0000
  in kB      37.97015    37.84018    37.66753     0.01568    -0.00472     0.01582
  largest force 33.6 meV/Å
point 8
DAV:  13    -0.418073583155E+03    0.51246E-06   -0.52880E-07  3048   0.150E-02
   1 F= -.41807358E+03 E0= -.41807358E+03  d E =-.871528E-21  mag=    -0.0000
  in kB      37.41111    37.25092    37.32547     0.01437    -0.00619     0.01143
  largest force 6.6 meV/Å
```

The last point's cell, positions and forces are:

```
  volume of cell :      498.06
      direct lattice vectors                 reciprocal lattice vectors
    -3.514132774  6.086279584  0.001493178    -0.000018352  0.164293404 -0.000055507
    -7.025599147 -0.000782483  0.006744226    -0.142327312 -0.082177839  0.000156892
     0.010566303  0.003936160 11.647105256     0.000082417  0.000026522  0.085858160

 POSITION                                       TOTAL-FORCE (eV/Angst)
 -----------------------------------------------------------------------------------
     -3.46496      3.94499      2.34074         0.000447     -0.000489     -0.000323
     -6.92052      3.94475      2.34405        -0.000874     -0.000347     -0.000491
     -5.19040      2.91415      5.25486         0.001189     -0.002137      0.000262
     -6.94696      5.95757      5.25453        -0.002715      0.001965      0.001145
     -6.94154      5.95943     11.07898        -0.001471      0.001049      0.000272
     -1.67936      0.85037      2.33987        -0.000332      0.001101     -0.000494
     -8.70049      4.97736      8.16906        -0.000237     -0.001945     -0.000025
     -6.91397      1.88369      8.16809        -0.002233      0.000996      0.000081
     -3.45931      1.88452      8.16504         0.001901      0.001121     -0.000116
     -3.42954      5.96002     11.07493         0.001751      0.000512      0.000542
    -10.46001      5.95768      5.25869         0.002853      0.000534      0.000407
     -5.18522      2.91643     11.07726         0.000872     -0.000952      0.000798
     -5.19119      4.94188      3.86189        -0.000075     -0.000261     -0.004055
     -5.19410      4.94064      0.82316        -0.000098     -0.000211      0.004285
     -5.18729      0.88526      6.64856         0.000092     -0.000359     -0.006545
     -5.18498      0.88647      9.68650         0.000098     -0.000667      0.005264
     -5.19244      0.88542      2.34310         0.000266     -0.000701     -0.000483
     -8.70279      2.91409      5.25780        -0.000908      0.000421     -0.000927
     -5.18796      4.94438      8.16537         0.000091      0.000018     -0.000438
     -1.67199      2.91682     11.07422        -0.000619      0.000351      0.000842
 -----------------------------------------------------------------------------------
    total drift:                                0.009184     -0.015932      0.010416
```

The levels, in eV, are:

```
on the mesh  k = 0.0000 0.0000 0.0000  spin 1  highest filled 2.2855  lowest empty 6.6311
on the mesh  k = 0.0000 0.0000 0.0000  spin 2  highest filled 2.2853  lowest empty 6.6307
at an edge   k = 0.0000 0.0000 0.0000  spin 1  highest filled 2.2855  lowest empty 6.6310
at an edge   k = 0.0000 0.0000 0.0000  spin 2  highest filled 2.2853  lowest empty 6.6308
```

The gap is 6.6307 − 2.2855 = 4.3452 eV.

Together, the points are:

| pressure (GPa) | volume (Å³/atom) | energy (meV/atom) | a, b, c (Å) | space group | gap (eV) | cell's moment (μB) | largest atom's moment (μB) | Fr–Cl (Å) | Mn–Cl (Å) |
| --- | --- | --- | --- | --- | --- | --- | --- | --- | --- |
| -0.499 | 28.207 | 0.78 | 7.3466, 7.3498, 12.0631 | P63/mmc | 4.634 | 0.00 | 4.49 | 3.7014 | 2.5500 |
| 0.000 | 27.702 | 0.00 | 7.2986, 7.3019, 12.0033 | P63/mmc | 4.604 | 0.00 | 4.48 | 3.6768 | 2.5405 |
| 0.499 | 27.247 | 0.74 | 7.2553, 7.2584, 11.9478 | P63/mmc | 4.573 | 0.00 | 4.47 | 3.6543 | 2.5318 |
| 1.451 | 26.457 | 5.67 | 7.1785, 7.1806, 11.8523 | P63/mmc | 4.513 | 0.00 | 4.45 | 3.6149 | 2.5167 |
| 1.975 | 26.103 | 9.45 | 7.1440, 7.1461, 11.8070 | P63/mmc | 4.479 | 0.00 | 4.44 | 3.5971 | 2.5093 |
| 3.989 | 24.903 | 31.59 | 7.0256, 7.0279, 11.6471 | P63/mmc | 4.345 | 0.00 | 4.40 | 3.5360 | 2.4840 |

By 3.99 GPa the crystal's lengths have changed by -3.49% on average, and its mean bond lengths by -3.83% for Fr–Cl and -2.22% for Mn–Cl. The columns of bonds follow the same pairs of atoms at every pressure, those that at rest are within 1.2 times an atom's nearest distance and under 1 Å longer than the sum of the covalent radii, or else under 1.1 times that sum, counting only a cation's distances to anions.

The Birch–Murnaghan equation of third order is P = (3K/2)(x⁷ − x⁵)[1 + (3/4)(K′ − 4)(x² − 1)], with x = (V₀/V)^(1/3). With V₀ held at 27.702 Å³/atom, a fit to 6 points gives K = 28.3 ± 0.3 GPa and K′ = 5.23 ± 0.23, where the error bars are the standard errors of the fit. It returns the pressures -0.487 0.000 0.491 1.470 1.968 3.988 GPa, and misses none by more than 0.019. The same equation fitted to the energies, with V₀ free, gives V₀ = 27.713 Å³/atom, K = 28.9 GPa and K′ = 4.80. A single crystal under pressure has the same stress everywhere, so K should equal Reuss's bound from the elastic tensor, which is 28.8 GPa.

The parabola through the three points nearest to zero pressure gives the gap a slope of -60.6 ± 0.8 meV/GPa. Against the logarithm of the volume the slope, which is the gap's deformation potential, is +1.76 ± 0.05 eV. The error bar is the largest change as further points join the fit.

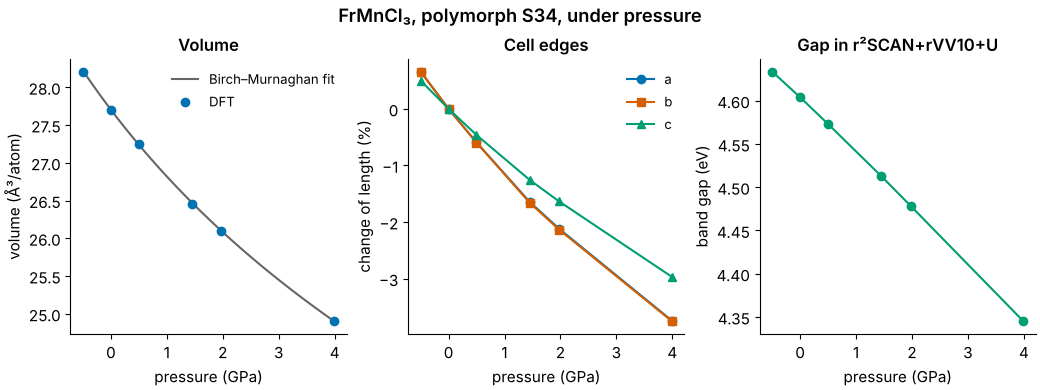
The volume of polymorph S34 against pressure (left), and the change in its cell's edges (middle) and its gap in DFT (right). That is the conventional P63/mmc cell of these runs, whose a, b and c at rest are 7.30, 7.30 and 12.00 Å. At 3.99 GPa the volume is 10.1% smaller than at rest.

### As a strained film

The (0 0 1) planes are the lattice's most widely spaced, with the normal (0.00, 0.00, 1.00), and are the one orientation tried for a film. That plane is stretched or squeezed equally in all directions, as a substrate would hold it, with a positive misfit for a stretch, while the atoms, the thickness and the tilt of the cell's third axis relax. The cell is bulk crystal, with no surface or interface.

At a misfit of -3.0% the points were:

```
point 1
DAV:  23    -0.418402756083E+03   -0.57621E-06   -0.64868E-07  3504   0.159E-02
   1 F= -.41840276E+03 E0= -.41840276E+03  d E =-.533867E-20  mag=    -0.0000
  in kB      28.81754    28.61325    13.29825     0.01733    -0.01264    -0.00206
  largest force 433.4 meV/Å
point 2
DAV:  20    -0.418472777867E+03   -0.53582E-06   -0.33666E-07  3112   0.799E-03
   1 F= -.41847278E+03 E0= -.41847278E+03  d E =-.673308E-25  mag=     0.0000
  in kB      15.54641    15.34724    -5.13334    -0.00407    -0.00583    -0.00389
  largest force 259.7 meV/Å
point 3
DAV:  14    -0.418476122385E+03   -0.95900E-06   -0.25995E-06  3888   0.286E-02
   1 F= -.41847612E+03 E0= -.41847612E+03  d E =-.381219E-19  mag=    -0.0000
  in kB      16.72688    16.51479    -1.58845     0.01675    -0.02773    -0.04223
  largest force 351.6 meV/Å
point 4
DAV:  14    -0.418499237477E+03    0.29907E-06   -0.39113E-06  4304   0.264E-02
   1 F= -.41849924E+03 E0= -.41849924E+03  d E =-.232702E-22  mag=    -0.0000
  in kB      19.42251    19.20154    -2.81125     0.02022    -0.02135    -0.00719
  largest force 112.7 meV/Å
point 5
DAV:  18    -0.418446022808E+03    0.83453E-06   -0.68617E-07  3200   0.220E-02
   1 F= -.41844602E+03 E0= -.41844602E+03  d E =-.240498E-13  mag=     0.0000
  in kB      19.00203    18.70109    -2.53961    -0.05115    -0.01708    -0.01421
  largest force 569.0 meV/Å
point 6
DAV:  19    -0.418502918986E+03   -0.57704E-06   -0.47741E-07  3104   0.119E-02
   1 F= -.41850292E+03 E0= -.41850292E+03  d E =-.386864E-13  mag=    -0.0000
  in kB      17.62321    17.42835    -2.96324     0.01970    -0.01283    -0.00871
  largest force 55.4 meV/Å
point 7
DAV:  11    -0.418503558789E+03   -0.51406E-06   -0.21146E-06  3784   0.193E-02
   1 F= -.41850356E+03 E0= -.41850356E+03  d E =-.671975E-12  mag=    -0.0000
  in kB      18.10964    17.89876    -2.48587     0.01773    -0.01834    -0.01257
  largest force 27.7 meV/Å
point 8
DAV:  10    -0.418503628818E+03   -0.69804E-06   -0.10328E-06  3464   0.231E-02
   1 F= -.41850363E+03 E0= -.41850363E+03  d E =-.540575E-11  mag=    -0.0000
  in kB      18.46289    18.24553    -2.27062     0.01129    -0.00781    -0.00449
  largest force 29.3 meV/Å
point 9
DAV:  11    -0.418503801277E+03    0.42349E-06   -0.84476E-07  3272   0.180E-02
   1 F= -.41850380E+03 E0= -.41850380E+03  d E =-.130763E-11  mag=    -0.0000
  in kB      18.18671    17.97613    -2.43858     0.01590    -0.01190    -0.01120
  largest force 7.8 meV/Å
```

The last point's cell, positions and forces are:

```
  volume of cell :      529.96
      direct lattice vectors                 reciprocal lattice vectors
    -3.541190060  6.134046781  0.001520312    -0.000018124  0.163014065 -0.000055846
    -7.079686281 -0.000784825  0.006759415    -0.141240008 -0.081538007  0.000157182
     0.011165879  0.004181618 12.202594743     0.000078240  0.000024857  0.081949704

 POSITION                                       TOTAL-FORCE (eV/Angst)
 -----------------------------------------------------------------------------------
     -3.52342      3.99474      2.45223        -0.003975      0.001671     -0.000311
     -6.94311      3.99464      2.45562         0.004155      0.000137     -0.000443
     -5.22856      2.93707      5.50409        -0.004697     -0.001142      0.004201
     -6.99991      6.00340      5.50654        -0.000584      0.004513     -0.002829
     -6.99465      6.00600     11.60638         0.000603      0.002521      0.003299
     -1.69301      0.82127      2.45154         0.001504     -0.004725     -0.000686
     -8.76772      5.05377      8.55840         0.001075      0.003221     -0.000693
     -6.93565      1.88103      8.55741         0.002954     -0.002907      0.000033
     -3.51756      1.88203      8.55438        -0.003138     -0.004129     -0.000257
     -3.45442      6.00601     11.60364        -0.002385      0.005014      0.000381
     -3.45964      6.00324      5.50209        -0.002592      0.007294      0.000802
     -5.22314      2.93918     11.60697        -0.004443     -0.001085     -0.003766
     -5.23179      4.98117      4.04572         0.004670     -0.004690     -0.000709
     -5.23479      4.98003      0.86132         0.003697     -0.002996      0.002147
     -5.22772      0.89310      6.96395         0.003384     -0.003908     -0.001170
     -5.22483      0.89379     10.14853         0.003267     -0.002942     -0.000589
     -5.23274      0.89277      2.45483         0.000497     -0.000563      0.000504
     -8.76870      2.93586      5.50821        -0.002104      0.003127     -0.000190
     -5.22776      4.98377      8.55501         0.000202     -0.000726     -0.000292
     -8.76326      2.93847     11.60948        -0.002092      0.002314      0.000567
 -----------------------------------------------------------------------------------
    total drift:                                0.015107     -0.025513     -0.000345
```

The levels, in eV, are:

```
on the mesh  k = 0.0000 0.0000 0.0000  spin 2  highest filled 1.6537  lowest empty 6.1954
at an edge   k = 0.0000 0.0000 0.0000  spin 1  highest filled 1.6533  lowest empty 6.1961
at an edge   k = 0.0000 0.0000 0.0000  spin 2  highest filled 1.6537  lowest empty 6.1954
```

The gap is 6.1954 − 1.6537 = 4.5417 eV.

At a misfit of -1.5% the points were:

```
point 1
DAV:  21    -0.418632565124E+03   -0.15133E-06   -0.92629E-07  3648   0.189E-02
   1 F= -.41863257E+03 E0= -.41863257E+03  d E =-.490476E-17  mag=    -0.0000
  in kB      12.13138    11.94422     4.91889     0.02462    -0.00753     0.00350
  largest force 206.2 meV/Å
point 2
DAV:  17    -0.418634818011E+03    0.97811E-06   -0.12080E-06  3056   0.166E-02
   1 F= -.41863482E+03 E0= -.41863482E+03  d E =-.210293E-19  mag=     0.0000
  in kB       4.10720     3.90117    -6.15249     0.02517     0.00716     0.00057
  largest force 229.8 meV/Å
point 3
DAV:  17    -0.418640212756E+03   -0.82653E-06   -0.43987E-07  3120   0.117E-02
   1 F= -.41864021E+03 E0= -.41864021E+03  d E =-.253448E-13  mag=    -0.0000
  in kB       6.13912     5.92418    -1.54457     0.03427    -0.02663    -0.02669
  largest force 268.2 meV/Å
point 4
DAV:  18    -0.418640621604E+03    0.19530E-06   -0.51035E-07  3160   0.141E-02
   1 F= -.41864062E+03 E0= -.41864062E+03  d E =-.519791E-12  mag=    -0.0000
  in kB       9.98759     9.78910    -1.76466     0.02477    -0.00842     0.01706
  largest force 185.4 meV/Å
point 5
DAV:  13    -0.418652205984E+03    0.48301E-07   -0.53577E-06  4552   0.275E-02
   1 F= -.41865221E+03 E0= -.41865221E+03  d E =-.566082E-12  mag=     0.0000
  in kB       6.39579     6.18225    -2.06284     0.03260    -0.02249    -0.02381
  largest force 126.3 meV/Å
point 6
DAV:  17    -0.418654503978E+03    0.14587E-06   -0.53301E-07  3400   0.110E-02
   1 F= -.41865450E+03 E0= -.41865450E+03  d E =-.888714E-21  mag=     0.0000
  in kB       7.18205     6.98135    -2.52816     0.03463    -0.01654     0.02781
  largest force 87.7 meV/Å
point 7
DAV:  17    -0.418647244670E+03    0.20841E-06   -0.60488E-07  3176   0.146E-02
   1 F= -.41864724E+03 E0= -.41864724E+03  d E =-.287636E-17  mag=     0.0000
  in kB       8.09791     7.91750    -2.60074     0.02107    -0.01070     0.03054
  largest force 246.5 meV/Å
point 8
DAV:  13    -0.418656252685E+03   -0.97696E-06   -0.12766E-06  3864   0.303E-02
   1 F= -.41865625E+03 E0= -.41865625E+03  d E =-.140550E-22  mag=     0.0000
  in kB       7.10819     6.90280    -2.34545     0.03249    -0.00178    -0.01480
  largest force 14.0 meV/Å
point 9
DAV:   7    -0.418656150615E+03    0.66842E-06   -0.81869E-06  6000   0.326E-02
   1 F= -.41865615E+03 E0= -.41865615E+03  d E =-.381345E-22  mag=     0.0000
  in kB       7.12066     6.91773    -2.40507     0.02759     0.00590    -0.02220
  largest force 22.7 meV/Å
point 10
DAV:   9    -0.418656315214E+03   -0.59295E-07   -0.98832E-07  3328   0.214E-02
   1 F= -.41865632E+03 E0= -.41865632E+03  d E =-.247069E-22  mag=     0.0000
  in kB       7.12154     6.91600    -2.41378     0.03216    -0.01184     0.01947
  largest force 7.9 meV/Å
```

The last point's cell, positions and forces are:

```
  volume of cell :      541.96
      direct lattice vectors                 reciprocal lattice vectors
    -3.595950541  6.228903218  0.001668242    -0.000017850  0.160531617 -0.000054763
    -7.189165711 -0.000796941  0.007144393    -0.139089149 -0.080296311  0.000149094
     0.010588385  0.004129574 12.101854492     0.000082114  0.000025274  0.082631883

 POSITION                                       TOTAL-FORCE (eV/Angst)
 -----------------------------------------------------------------------------------
     -3.59820      4.06769      2.43236         0.002368     -0.000393     -0.001245
     -7.02921      4.06705      2.43578        -0.000529      0.001313     -0.001211
     -5.31078      2.98263      5.45922         0.000403     -0.004771      0.002267
     -7.10904      6.09779      5.46025         0.001144     -0.001541     -0.003210
     -7.10354      6.09891     11.51144         0.002233     -0.001204      0.001540
     -1.71814      0.81053      2.43124        -0.000501     -0.003708      0.000097
     -8.90329      5.15517      8.48770        -0.000500     -0.003750      0.002695
     -7.02357      1.89742      8.48683         0.002405     -0.000551      0.000495
     -3.59243      1.89784      8.48372        -0.000363      0.001224      0.001300
     -3.50946      6.09938     11.50760        -0.000833     -0.000925      0.000786
    -10.70310      6.09735      5.46355         0.000900     -0.001099     -0.001300
     -5.30598      2.98512     11.51053         0.000671      0.000230     -0.000278
     -5.31227      5.05798      4.02696        -0.003659      0.006034     -0.000798
     -5.31507      5.05714      0.84241        -0.001461      0.003357      0.003656
     -5.30887      0.90620      6.89529        -0.002915      0.006483     -0.003488
     -5.30618      0.90761     10.07880        -0.001157      0.003174      0.002898
     -5.31278      0.90549      2.43458         0.000102     -0.000330     -0.000807
     -8.90531      2.98258      5.46140         0.000696     -0.002441      0.000003
     -5.30867      5.05942      8.48429         0.000177     -0.000374     -0.001122
     -1.71134      2.98505     11.50823         0.000820     -0.000727     -0.002279
 -----------------------------------------------------------------------------------
    total drift:                               -0.004263      0.010154      0.022191
```

The levels, in eV, are:

```
on the mesh  k = 0.0000 0.0000 0.0000  spin 1  highest filled 1.4404  lowest empty 6.0213
on the mesh  k = 0.0000 0.0000 0.5000  spin 1  highest filled 1.3525  lowest empty 6.0199
at an edge   k = 0.0000 0.0000 0.0000  spin 1  highest filled 1.4404  lowest empty 6.0213
at an edge   k = 0.0000 0.0000 0.0000  spin 2  highest filled 1.4390  lowest empty 6.0219
```

The gap is 6.0199 − 1.4404 = 4.5795 eV.

At a misfit of +1.5% the points were:

```
point 1
DAV:  25    -0.418635925903E+03    0.88988E-06   -0.56429E-07  3536   0.131E-02
   1 F= -.41863593E+03 E0= -.41863593E+03  d E =-.210790E-29  mag=    -0.0000
  in kB     -11.31450   -11.41616    -1.84349     0.01021     0.00899    -0.00159
  largest force 319.6 meV/Å
point 2
DAV:  16    -0.418480521962E+03    0.70334E-06   -0.88175E-07  3424   0.218E-02
   1 F= -.41848052E+03 E0= -.41848052E+03  d E =-.123432E-20  mag=    -0.0000
  in kB      -9.13261    -8.86565   -10.09684    -0.17728     0.06452     0.29886
  largest force 796.7 meV/Å
point 3
DAV:  18    -0.418656713614E+03   -0.75997E-06   -0.85629E-07  3232   0.323E-02
   1 F= -.41865671E+03 E0= -.41865671E+03  d E =-.244559E-13  mag=    -0.0000
  in kB     -10.57509   -10.75563    -2.80405     0.00377    -0.00811    -0.05762
  largest force 124.7 meV/Å
point 4
DAV:  14    -0.418640214882E+03   -0.24800E-06   -0.85469E-07  3312   0.154E-02
   1 F= -.41864021E+03 E0= -.41864021E+03  d E =-.184260E-11  mag=     0.0000
  in kB      -9.19368    -9.19875    -0.82866    -0.09881    -0.00944     0.15619
  largest force 219.6 meV/Å
point 5
DAV:  16    -0.418662803538E+03   -0.96270E-06   -0.10659E-06  3104   0.118E-02
   1 F= -.41866280E+03 E0= -.41866280E+03  d E =-.269400E-12  mag=    -0.0000
  in kB     -10.17363   -10.37713    -2.47215     0.04399    -0.00237    -0.06480
  largest force 34.4 meV/Å
point 6
DAV:  10    -0.418660213774E+03    0.78277E-06   -0.25921E-06  3896   0.203E-02
   1 F= -.41866021E+03 E0= -.41866021E+03  d E =-.966337E-13  mag=    -0.0000
  in kB     -10.28813   -10.44601    -2.04869    -0.03590    -0.05555     0.13507
  largest force 91.2 meV/Å
point 7
DAV:  13    -0.418663369900E+03   -0.99054E-06   -0.88843E-07  3184   0.199E-02
   1 F= -.41866337E+03 E0= -.41866337E+03  d E =-.251475E-12  mag=    -0.0000
  in kB     -10.26416   -10.42478    -2.44037     0.02489     0.00084    -0.02720
  largest force 14.7 meV/Å
point 8
DAV:  11    -0.418663488636E+03   -0.39715E-06   -0.12859E-06  3400   0.148E-02
   1 F= -.41866349E+03 E0= -.41866349E+03  d E =-.182914E-11  mag=    -0.0000
  in kB      -9.99180   -10.09606    -2.16833    -0.02324    -0.03885     0.05578
  largest force 29.2 meV/Å
point 9
DAV:  10    -0.418663540314E+03    0.71965E-06   -0.85308E-07  3192   0.187E-02
   1 F= -.41866354E+03 E0= -.41866354E+03  d E =-.546211E-12  mag=    -0.0000
  in kB     -10.13019   -10.27596    -2.24619     0.01123    -0.00461     0.00548
  largest force 11.8 meV/Å
point 10
DAV:   8    -0.418663661134E+03   -0.12159E-06   -0.23633E-06  4040   0.266E-02
   1 F= -.41866366E+03 E0= -.41866366E+03  d E =-.654050E-12  mag=    -0.0000
  in kB     -10.10575   -10.23142    -2.20075    -0.00233     0.00006     0.00151
  largest force 16.9 meV/Å
```

The last point's cell, positions and forces are:

```
  volume of cell :      566.26
      direct lattice vectors                 reciprocal lattice vectors
    -3.705472296  6.418615855  0.001260400    -0.000017316  0.155786843 -0.000047938
    -7.408125488 -0.000821281  0.006897295    -0.134978136 -0.077923020  0.000150209
     0.011135587  0.003665484 11.907989753     0.000078183  0.000028645  0.083977149

 POSITION                                       TOTAL-FORCE (eV/Angst)
 -----------------------------------------------------------------------------------
     -3.75088      4.21769      2.39320         0.001293     -0.003181      0.002260
     -7.20116      4.21691      2.39656         0.003779      0.000936     -0.002269
     -5.47260      3.07286      5.37135         0.000429     -0.000739     -0.000056
     -7.32469      6.28243      5.37391        -0.001735      0.001107     -0.000672
     -7.32016      6.28410     11.32394         0.008021     -0.005396      0.010239
     -1.77093      0.78513      2.39196        -0.000914      0.001297     -0.000382
     -9.17503      5.36148      8.35143        -0.000848     -0.003461     -0.001125
     -7.19428      1.93056      8.35146        -0.001685     -0.000922      0.001758
     -3.74577      1.93111      8.34809         0.008119      0.003706     -0.002511
     -3.61606      6.28340     11.32360         0.005959      0.004007     -0.005193
    -11.02944      6.28238      5.37649         0.001709      0.000553      0.000326
     -5.46635      3.07407     11.32708        -0.001198     -0.002410     -0.000773
     -5.47422      5.21285      3.98670         0.001074      0.000816     -0.008986
     -5.47625      5.21013      0.80169        -0.008338      0.005310      0.010785
     -5.47044      0.93453      6.75953        -0.003867     -0.002350     -0.013895
     -5.46598      0.93396      9.94022        -0.014023      0.001114      0.009449
     -5.47446      0.93349      2.39575         0.000108     -0.000249      0.000392
     -9.17664      3.07334      5.37565         0.000295     -0.000325     -0.001959
     -5.47048      5.21297      8.34829         0.000894      0.000407      0.000134
     -9.17048      3.07411     11.32939         0.000929     -0.000223      0.002477
 -----------------------------------------------------------------------------------
    total drift:                                0.000426     -0.008178     -0.003400
```

The levels, in eV, are:

```
on the mesh  k = 0.0000 0.0000 0.0000  spin 2  highest filled 1.0489  lowest empty 5.6484
at an edge   k = 0.0000 0.0000 0.0000  spin 1  highest filled 1.0483  lowest empty 5.6486
at an edge   k = 0.0000 0.0000 0.0000  spin 2  highest filled 1.0489  lowest empty 5.6485
```

The gap is 5.6484 − 1.0489 = 4.5995 eV.

At a misfit of +3.0% the points were:

```
point 1
DAV:  26    -0.418454653066E+03    0.91030E-07   -0.54127E-07  3376   0.144E-02
   1 F= -.41845465E+03 E0= -.41845465E+03  d E =-.317543E-51  mag=    -0.0000
  in kB     -24.67635   -24.79801   -13.59287     0.01590    -0.00283     0.01908
  largest force 366.9 meV/Å
point 2
DAV:  22    -0.418417455237E+03   -0.41180E-06   -0.63345E-07  3008   0.158E-02
   1 F= -.41841746E+03 E0= -.41841746E+03  d E =-.360417E-18  mag=    -0.0000
  in kB      -9.74402    -9.90533     5.16084     0.05520    -0.03431     0.04348
  largest force 601.5 meV/Å
point 3
DAV:  15    -0.418518239705E+03   -0.29313E-06   -0.90899E-07  3168   0.199E-02
   1 F= -.41851824E+03 E0= -.41851824E+03  d E =-.329380E-22  mag=     0.0000
  in kB     -21.04031   -21.17162    -9.74465     0.01708    -0.00119     0.02054
  largest force 192.3 meV/Å
point 4
DAV:  13    -0.418537429948E+03   -0.26345E-06   -0.90613E-07  3168   0.215E-02
   1 F= -.41853743E+03 E0= -.41853743E+03  d E =-.871111E-15  mag=    -0.0000
  in kB     -17.81669   -17.94703    -3.89297     0.02470    -0.00001     0.01918
  largest force 156.7 meV/Å
point 5
DAV:  16    -0.418442966038E+03   -0.25923E-06   -0.20059E-06  3864   0.167E-02
   1 F= -.41844297E+03 E0= -.41844297E+03  d E =-.342519E-71  mag=    -0.0000
  in kB     -11.06030   -11.24364    -2.64098     0.01843     0.01425     0.10866
  largest force 417.6 meV/Å
point 6
DAV:  14    -0.418544896162E+03   -0.87600E-06   -0.12311E-06  3624   0.289E-02
   1 F= -.41854490E+03 E0= -.41854490E+03  d E =-.128584E-13  mag=    -0.0000
  in kB     -17.19150   -17.32746    -2.73834     0.02274    -0.00448     0.01778
  largest force 36.2 meV/Å
point 7
DAV:  14    -0.418538262134E+03    0.19754E-07   -0.67732E-07  3104   0.163E-02
   1 F= -.41853826E+03 E0= -.41853826E+03  d E =-.628850E-13  mag=     0.0000
  in kB     -16.68806   -16.85128    -2.04457     0.01976     0.06653     0.06717
  largest force 119.2 meV/Å
point 8
DAV:  13    -0.418545264278E+03   -0.37486E-07   -0.87963E-07  3152   0.169E-02
   1 F= -.41854526E+03 E0= -.41854526E+03  d E =-.872899E-13  mag=    -0.0000
  in kB     -16.79955   -16.93825    -2.39192     0.02223     0.00244     0.01304
  largest force 11.3 meV/Å
point 9
DAV:  12    -0.418544848792E+03   -0.61065E-06   -0.55277E-07  3024   0.131E-02
   1 F= -.41854485E+03 E0= -.41854485E+03  d E =-.713833E-13  mag=    -0.0000
  in kB     -16.71716   -16.84520    -2.03736     0.02315    -0.03591     0.03787
  largest force 25.9 meV/Å
point 10
DAV:  10    -0.418545358925E+03    0.30174E-06   -0.16821E-06  3424   0.173E-02
   1 F= -.41854536E+03 E0= -.41854536E+03  d E =-.637913E-13  mag=    -0.0000
  in kB     -16.81083   -16.95099    -2.19964     0.02533    -0.00498     0.02320
  largest force 7.8 meV/Å
```

The last point's cell, positions and forces are:

```
  volume of cell :      578.71
      direct lattice vectors                 reciprocal lattice vectors
    -3.760232686  6.513472373  0.001591819    -0.000017069  0.153518099 -0.000051962
    -7.517605025 -0.000833408  0.007240554    -0.133012435 -0.076788218  0.000145817
     0.010645621  0.004001252 11.817904245     0.000081496  0.000026368  0.084617290

 POSITION                                       TOTAL-FORCE (eV/Angst)
 -----------------------------------------------------------------------------------
     -3.82831      4.29123      2.37583         0.003800     -0.001462     -0.001887
     -7.28514      4.29109      2.37883        -0.001512      0.000331     -0.002172
     -5.55408      3.11938      5.33216        -0.000399     -0.001349      0.003367
     -7.43412      6.37629      5.33235         0.004795     -0.002169     -0.003729
     -7.42844      6.37798     11.24186        -0.000438      0.001293      0.001700
     -1.79738      0.77053      2.37467        -0.000337     -0.005496     -0.002833
     -9.31058      5.46601      8.28928         0.000129     -0.005624      0.000397
     -7.27830      1.94580      8.28839         0.004249     -0.001106     -0.001295
     -3.82272      1.94679      8.28504        -0.000387      0.000908     -0.001089
    -11.18750      6.37760     11.24532         0.001170      0.002209     -0.000301
    -11.19284      6.37599      5.33629        -0.004110     -0.001204     -0.002073
     -5.54848      3.12131     11.24055        -0.000427     -0.006146     -0.004821
     -5.55506      5.28808      3.96713        -0.001032      0.004562      0.005220
     -5.55744      5.28649      0.78456        -0.002317      0.005040      0.003492
     -5.55085      0.94647      6.69497        -0.001788      0.006367      0.002654
     -5.54816      0.94774      9.87753        -0.001597      0.004118      0.004482
     -5.55610      0.94776      2.37826        -0.000406     -0.000184     -0.000302
     -1.79519      3.11971      5.32828         0.000339     -0.000016     -0.000058
     -5.55157      5.29167      8.28583        -0.000042     -0.000109     -0.000750
     -9.30739      3.12083     11.24443         0.000310      0.000037     -0.000002
 -----------------------------------------------------------------------------------
    total drift:                                0.010291     -0.015901     -0.003899
```

The levels, in eV, are:

```
on the mesh  k = 0.0000 0.0000 0.0000  spin 2  highest filled 0.8662  lowest empty 5.4277
on the mesh  k = 0.0000 0.0000 0.0000  spin 1  highest filled 0.8656  lowest empty 5.4273
at an edge   k = 0.0000 0.0000 0.0000  spin 1  highest filled 0.8656  lowest empty 5.4274
at an edge   k = 0.0000 0.0000 0.0000  spin 2  highest filled 0.8662  lowest empty 5.4277
```

The gap is 5.4273 − 0.8662 = 4.5611 eV.

The stress that the unstrained cell keeps does work on any strain, which would favour one sign. So the strain energy is the energy less V₀ σ₀:ε, where ε is the whole strain of the relaxed cell. Together, the points are:

| misfit (%) | energy (meV/atom) | strain energy (meV/atom) | from the elastic tensor (meV/atom) | mean tension in the plane (GPa) | strain along the normal (%) | space group | gap (eV) | cell's moment (μB) | largest atom's moment (μB) |
| --- | --- | --- | --- | --- | --- | --- | --- | --- | --- |
| -3.0 | 10.08 | 10.02 | 9.06 | -2.049 | 1.66 | P63/mmc | 4.542 | 0.00 | 4.46 |
| -1.5 | 2.46 | 2.43 | 2.26 | -0.937 | 0.82 | P63/mmc | 4.580 | 0.00 | 4.47 |
| 0.0 | 0.00 | 0.00 | 0.00 | 0.000 | 0.00 | P63/mmc | 4.604 | 0.00 | 4.48 |
| 1.5 | 2.09 | 2.12 | 2.26 | 0.792 | -0.79 | P63/mmc | 4.599 | 0.00 | 4.49 |
| 3.0 | 8.00 | 8.06 | 9.06 | 1.469 | -1.54 | P63/mmc | 4.561 | 0.00 | 4.50 |

The elastic tensor gives this plane a biaxial modulus M of 58.2 GPa, an energy of M e² per volume, and a strain along the normal of -0.53 e. The strain energies depart from that as the response stops being linear.

A strain can split a band edge or change which band it is, so the gap's slope is given for each side, from the unstrained point and the nearest other. For each 1% by which the misfit rises it is +16 ± 4 meV when squeezed and -3 ± 11 meV when stretched. The error bar is the change when the further point is used instead.

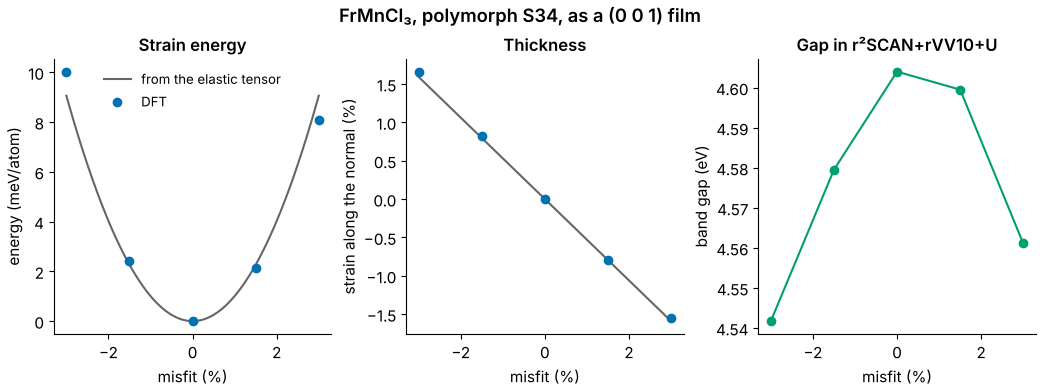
The strain energy of polymorph S34 when its (0 0 1) plane is stretched or squeezed equally in all directions (left), and its strain along the normal (middle) and its gap in DFT (right). The grey lines are what the elastic tensor predicts.

### How far to trust it

The error bars are those of the fits, and leave out the functional's error and the effect of temperature. These runs follow this polymorph alone, in its own cell and symmetry, so they would miss most transitions. These gaps are those of r²SCAN+rVV10+U, which are usually too small, so their changes mean more than their sizes.

## Ideal strength of FrMnCl3, polymorph S34

The ideal strength is the highest stress that a perfect crystal bears before it gives way. A real one fails at its flaws far sooner, but the ideal strength sets the limit, and shows which bonds go first and whether shear or tension is the easier way to fail.

The settings and the unstrained structure are those of the elastic constants: VASP with plane waves up to 600 eV and r²SCAN+rVV10 with a Hubbard U of 1.6 eV on Mn's d shell (fitted to HSE06's moment), in a cell of 20 atoms with a 3×3×2 k-mesh. There is no spin–orbit coupling. The spins are in the lowest collinear order that was found for this structure. A load is applied in steps, each to the last one's relaxed cell. One strain is imposed, and the other five and the atoms relax until those stresses match the unstrained cell's, to forces under 10 meV/Å, or 20 after eight points. A relaxation starts from a guess in the open learned potential PET-MAD, where that stays near the start. That guess could break a bond too soon, so where the stress falls by over 3% straight after its highest, the step is done again without it. A load ends once its stress has fallen by about 2% from its highest, or after twelve steps, or at a step that doesn't settle. So only the first peak is found, which may be a slip or a change of structure rather than a fracture. The first pull is across the most widely spaced planes. The shear slides the most widely spaced planes along their shortest repeat, in one sense only. The cell keeps whatever symmetry the load leaves it, so a weaker way of failing that breaks that symmetry, or needs a larger cell, would be missed. The numbers of k-points and of points in the Fourier grids stay as they were, so along a stretch the k-mesh gets finer and the grids coarser.

For each point the listings have VASP's last cycle, its energy in eV and its stress, and then the largest force. The stress is in kbar, in the order xx, yy, zz, xy, yz, zx, and is positive in compression. In the tables it is multiplied by −0.1 and resolved on the load. It is the true stress, and the strain is the engineering one. Normal stresses first have the finite basis's offset taken off, which is 0.237 GPa, with tension positive, times the unstrained volume over the cell's own. The unstrained cell keeps a stress of -0.015 0.000 -0.007 0.000 -0.001 -0.001 GPa, with tension positive and in the order xx, yy, zz, yz, xz, xy. Indices are the conventional cell's, and Cartesian directions refer to the frame that has x along a and z along c. The unstrained cell's last point was:

```
DAV:  14    -0.418705416404E+03    0.24702E-08   -0.42383E-08  2568   0.414E-03
   1 F= -.41870542E+03 E0= -.41870542E+03  d E =-.248577E-89  mag=    -0.0000
  in kB      -2.21892    -2.37453    -2.30225     0.01320    -0.00423     0.00897
```

Gaps are followed on the k-mesh alone, whose points are in the calculated cell's reciprocal vectors, so the true one may be smaller.

The levels, in eV, are:

```
on the mesh  k = 0.0000 0.0000 0.0000  spin 1  highest filled 1.2388  lowest empty 5.8429
```

The gap is 5.8429 − 1.2388 = 4.6041 eV.

### The pull along [0 0 1]

In Cartesian axes the pull is along (0.00, 0.00, 1.00). Each step adds a strain of 3% to the last cell.

Step 1:

```
point 1
DAV:  22    -0.418607898403E+03    0.68834E-07   -0.81334E-07  3640   0.171E-02
   1 F= -.41860790E+03 E0= -.41860790E+03  d E =-.169431E-17  mag=     0.0000
  in kB      -8.09477    -8.24726   -20.59432     0.01552    -0.00962    -0.00323
  largest force 129.5 meV/Å
point 2
DAV:  15    -0.418434529013E+03    0.96653E-06   -0.12125E-06  3568   0.194E-02
   1 F= -.41843453E+03 E0= -.41843453E+03  d E =-.206799E-13  mag=    -0.0000
  in kB       2.65249     2.42983   -11.13005     0.06248    -0.15929    -0.16048
  largest force 1002.1 meV/Å
point 3
DAV:  17    -0.418623181885E+03    0.61090E-06   -0.96263E-07  3168   0.200E-02
   1 F= -.41862318E+03 E0= -.41862318E+03  d E =-.959113E-11  mag=     0.0000
  in kB      -3.81858    -3.99206   -18.49321     0.01285    -0.00282     0.00264
  largest force 71.9 meV/Å
point 4
DAV:  13    -0.418592922207E+03   -0.45361E-06   -0.25663E-06  3992   0.294E-02
   1 F= -.41859292E+03 E0= -.41859292E+03  d E =-.794769E-16  mag=    -0.0000
  in kB       0.41739     0.32989   -16.39785     0.02289     0.01585    -0.33341
  largest force 251.6 meV/Å
point 5
DAV:  15    -0.418625611563E+03   -0.48636E-06   -0.16760E-06  3456   0.154E-02
   1 F= -.41862561E+03 E0= -.41862561E+03  d E =-.121769E-17  mag=    -0.0000
  in kB      -2.89031    -3.05187   -17.86317     0.01286    -0.01052     0.02013
  largest force 24.6 meV/Å
point 6
DAV:  17    -0.418624882817E+03   -0.29954E-06   -0.27890E-07  3040   0.103E-02
   1 F= -.41862488E+03 E0= -.41862488E+03  d E =-.345878E-15  mag=    -0.0000
  in kB      -1.88931    -2.05449   -17.47521     0.02457     0.02245    -0.01010
  largest force 39.7 meV/Å
point 7
DAV:  12    -0.418625805003E+03    0.48929E-06   -0.12515E-06  3376   0.165E-02
   1 F= -.41862581E+03 E0= -.41862581E+03  d E =-.123461E-15  mag=    -0.0000
  in kB      -2.55693    -2.72335   -17.73942     0.01531    -0.01149     0.01329
  largest force 14.8 meV/Å
point 8
DAV:   9    -0.418625483535E+03    0.33236E-06   -0.10806E-06  3496   0.251E-02
   1 F= -.41862548E+03 E0= -.41862548E+03  d E =-.249580E-15  mag=    -0.0000
  in kB      -2.23683    -2.39460   -17.62837     0.01205    -0.00870    -0.00343
  largest force 28.3 meV/Å
point 9
DAV:  10    -0.418625812592E+03   -0.53769E-06   -0.92117E-07  3272   0.155E-02
   1 F= -.41862581E+03 E0= -.41862581E+03  d E =-.125820E-15  mag=    -0.0000
  in kB      -2.40397    -2.56654   -17.71922     0.01539    -0.00926     0.00101
  largest force 10.5 meV/Å
point 10
DAV:  12    -0.418625570201E+03   -0.99716E-06   -0.54044E-07  3080   0.140E-02
   1 F= -.41862557E+03 E0= -.41862557E+03  d E =-.125207E-15  mag=    -0.0000
  in kB      -2.15801    -2.32000   -17.64032     0.01598    -0.00883    -0.00309
  largest force 20.7 meV/Å
point 11
DAV:  10    -0.418625509521E+03   -0.18507E-06   -0.14905E-06  3528   0.174E-02
   1 F= -.41862551E+03 E0= -.41862551E+03  d E =-.858964E-16  mag=    -0.0000
  in kB      -2.11012    -2.25757   -17.58558     0.01503    -0.01751    -0.01057
  largest force 13.8 meV/Å
```

The last point's cell, positions and forces are:

```
  volume of cell :      562.84
      direct lattice vectors                 reciprocal lattice vectors
    -3.625483300  6.279892255  0.001824006    -0.000023219  0.159225014 -0.000060772
    -7.248643770 -0.001054365  0.006966492    -0.137945108 -0.079637986  0.000155692
     0.011228799  0.004720429 12.363379515     0.000077732  0.000021383  0.080883955

 POSITION                                       TOTAL-FORCE (eV/Angst)
 -----------------------------------------------------------------------------------
     -3.65055      4.11401      2.48442        -0.003486      0.001997      0.003893
     -7.06385      4.11363      2.48806        -0.000621     -0.000929      0.000052
     -5.35386      3.00786      5.57773         0.000262     -0.000855     -0.000030
     -7.16616      6.14659      5.57922        -0.001011      0.000849      0.001149
     -7.16223      6.14910     11.76113         0.002139     -0.001518     -0.003682
     -1.73235      0.79056      2.48283         0.000394      0.003750      0.005888
     -8.97648      5.22403      8.67063         0.000849      0.005917      0.004330
     -7.05848      1.89995      8.66946         0.001433     -0.000412      0.004211
     -3.64427      1.90063      8.66719        -0.004974     -0.003438     -0.000776
    -10.78551      6.14838     11.76484         0.002728      0.000645     -0.005673
    -10.79123      6.14622      5.58296        -0.003590     -0.002279     -0.004437
     -5.34882      3.00813     11.76062         0.000725      0.005600      0.000655
     -5.35746      5.10058      4.11191         0.004888      0.001296      0.005890
     -5.35906      5.10046      0.85751        -0.002438     -0.007332     -0.011435
     -5.35427      0.91491      7.03831         0.006278      0.000792      0.009207
     -5.35001      0.91705     10.29597        -0.002263     -0.004617     -0.009606
     -5.35642      0.91239      2.48842        -0.000309      0.000187      0.000058
     -8.97827      3.00642      5.58205        -0.000713     -0.000079      0.003481
     -5.35177      5.10090      8.66916        -0.000467     -0.000174      0.000689
     -1.72430      3.00946     11.75764         0.000175      0.000598     -0.003867
 -----------------------------------------------------------------------------------
    total drift:                               -0.009641      0.014785     -0.024456
```

The levels, in eV, are:

```
on the mesh  k = 0.0000 0.0000 0.0000  spin 1  highest filled 1.0870  lowest empty 5.7206
on the mesh  k = 0.0000 0.0000 0.0000  spin 2  highest filled 1.0859  lowest empty 5.7193
```

The gap is 5.7193 − 1.0870 = 4.6323 eV.

Step 2:

```
point 1
DAV:  24    -0.418373568128E+03    0.94115E-08   -0.58578E-07  3368   0.173E-02
   1 F= -.41837357E+03 E0= -.41837357E+03  d E =-.613438E-15  mag=     0.0000
  in kB      -7.34731    -7.48843   -34.28992     0.01454    -0.02693    -0.01902
  largest force 127.0 meV/Å
point 2
DAV:  18    -0.418248118637E+03   -0.63883E-08   -0.66759E-07  3152   0.173E-02
   1 F= -.41824812E+03 E0= -.41824812E+03  d E =-.775053E-68  mag=    -0.0000
  in kB       1.83844     1.52578   -26.51439     0.02084    -0.05609    -0.01216
  largest force 779.3 meV/Å
point 3
DAV:  18    -0.418386449502E+03    0.47230E-06   -0.12297E-06  3280   0.181E-02
   1 F= -.41838645E+03 E0= -.41838645E+03  d E =-.198565E-11  mag=     0.0000
  in kB      -3.99064    -4.14024   -32.78266     0.01131    -0.02090    -0.01822
  largest force 60.6 meV/Å
point 4
DAV:  12    -0.418383275946E+03   -0.70756E-06   -0.81705E-06  5576   0.349E-02
   1 F= -.41838328E+03 E0= -.41838328E+03  d E =-.102293E-11  mag=     0.0000
  in kB      -1.97141    -2.16563   -31.95777     0.00713     0.06859    -0.05249
  largest force 99.8 meV/Å
point 5
DAV:  14    -0.418387612857E+03   -0.85992E-06   -0.12407E-06  3200   0.244E-02
   1 F= -.41838761E+03 E0= -.41838761E+03  d E =-.460831E-73  mag=     0.0000
  in kB      -3.21660    -3.36820   -32.37341     0.01090    -0.02144    -0.01905
  largest force 25.0 meV/Å
point 6
DAV:  11    -0.418388002625E+03   -0.45047E-06   -0.33894E-06  4512   0.157E-02
   1 F= -.41838800E+03 E0= -.41838800E+03  d E =-.778716E-11  mag=     0.0000
  in kB      -2.17151    -2.33538   -31.97306     0.01683    -0.00851    -0.02582
  largest force 15.6 meV/Å
point 7
DAV:  15    -0.418387287426E+03    0.70357E-06   -0.67522E-07  3200   0.133E-02
   1 F= -.41838729E+03 E0= -.41838729E+03  d E =-.363647E-11  mag=     0.0000
  in kB      -1.75301    -1.89754   -31.87096     0.00259    -0.10208     0.00444
  largest force 40.7 meV/Å
point 8
DAV:  12    -0.418388080649E+03    0.82243E-06   -0.13922E-06  3416   0.204E-02
   1 F= -.41838808E+03 E0= -.41838808E+03  d E =-.496569E-11  mag=     0.0000
  in kB      -2.16773    -2.32205   -31.99608     0.01503    -0.00285    -0.02425
  largest force 8.3 meV/Å
```

The last point's cell, positions and forces are:

```
  volume of cell :      573.20
      direct lattice vectors                 reciprocal lattice vectors
    -3.605016728  6.244428719  0.001536326    -0.000024050  0.160128881 -0.000052032
    -7.207778256 -0.001080247  0.007033591    -0.138726857 -0.080089452  0.000150249
     0.011402121  0.004139561 12.734281243     0.000076627  0.000024917  0.078528109

 POSITION                                       TOTAL-FORCE (eV/Angst)
 -----------------------------------------------------------------------------------
     -3.63456      4.09345      2.55938         0.000600     -0.000311     -0.000253
     -7.01974      4.09297      2.56281        -0.000493     -0.000649     -0.000378
     -5.32381      2.99045      5.74475        -0.000372     -0.004210      0.000371
     -7.12595      6.11197      5.74466        -0.004265      0.002589      0.001016
     -7.12068      6.11379     12.11298        -0.002013      0.001481     -0.000017
     -1.72267      0.78082      2.55806         0.000314     -0.000375      0.000775
     -8.92582      5.19946      8.93078         0.000739     -0.002877     -0.000886
     -7.01386      1.88650      8.92982        -0.001147      0.001002     -0.000316
     -3.62847      1.88719      8.92755         0.001055      0.000109     -0.001472
     -3.51729      6.11443     12.10835         0.001238      0.001257      0.001046
    -10.73038      6.11171      5.74993         0.002198      0.001695     -0.001042
     -5.31850      2.99202     12.11105        -0.000212     -0.001437      0.000913
     -5.32605      5.07097      4.22837         0.000256      0.000286     -0.006385
     -5.32856      5.06936      0.89350        -0.000233      0.000105      0.008344
     -5.32233      0.90823      7.26328         0.001109      0.000769     -0.005504
     -5.31949      0.91017     10.59509         0.000431      0.000211      0.004713
     -5.32655      0.90756      2.56183        -0.000064      0.000376     -0.000350
     -8.92802      2.98953      5.74907         0.000661      0.000012     -0.004627
     -5.32176      5.07231      8.92734        -0.000114      0.000153     -0.000327
     -1.71482      2.99239     12.10760         0.000311     -0.000185      0.004378
 -----------------------------------------------------------------------------------
    total drift:                                0.002852     -0.004338      0.007055
```

The levels, in eV, are:

```
on the mesh  k = 0.0000 0.0000 0.0000  spin 2  highest filled 0.9147  lowest empty 5.4439
on the mesh  k = 0.0000 0.0000 0.0000  spin 1  highest filled 0.9144  lowest empty 5.4431
```

The gap is 5.4431 − 0.9147 = 4.5284 eV.

Step 3:

```
point 1
DAV:  24    -0.417985930789E+03   -0.62795E-06   -0.65149E-07  3568   0.175E-02
   1 F= -.41798593E+03 E0= -.41798593E+03  d E =-.197430E-17  mag=     0.0000
  in kB      -6.76255    -6.90859   -47.01440     0.01242    -0.00945    -0.03381
  largest force 118.0 meV/Å
point 2
DAV:  16    -0.417860490099E+03    0.83222E-06   -0.10962E-06  3344   0.163E-02
   1 F= -.41786049E+03 E0= -.41786049E+03  d E =-.162460E-54  mag=    -0.0000
  in kB       1.53716     1.24166   -40.03120    -0.01913    -0.18884     0.01037
  largest force 760.0 meV/Å
point 3
DAV:  22    -0.417996879924E+03   -0.85941E-06   -0.50026E-07  3096   0.196E-02
   1 F= -.41799688E+03 E0= -.41799688E+03  d E =-.591429E-66  mag=    -0.0000
  in kB      -3.54212    -3.69549   -45.83287     0.01082    -0.00707    -0.03241
  largest force 53.1 meV/Å
point 4
DAV:  15    -0.417997564515E+03    0.27656E-06   -0.68262E-07  3080   0.132E-02
   1 F= -.41799756E+03 E0= -.41799756E+03  d E =-.500214E-63  mag=     0.0000
  in kB      -1.82364    -1.98285   -45.23671    -0.02361    -0.04762    -0.06666
  largest force 33.9 meV/Å
point 5
DAV:  11    -0.417997649337E+03    0.46294E-06   -0.79785E-06  5568   0.212E-02
   1 F= -.41799765E+03 E0= -.41799765E+03  d E =-.989011E-60  mag=     0.0000
  in kB      -1.91823    -2.07180   -45.25596     0.07793     0.08068     0.12268
  largest force 60.9 meV/Å
point 6
DAV:  11    -0.417997867503E+03   -0.21379E-06   -0.63526E-06  4976   0.227E-02
   1 F= -.41799787E+03 E0= -.41799787E+03  d E =-.108926E-60  mag=    -0.0000
  in kB      -1.90867    -2.07910   -45.30392    -0.01213    -0.05257    -0.07718
  largest force 15.2 meV/Å
point 7
DAV:   7    -0.417998021680E+03    0.97012E-06   -0.46979E-06  5064   0.421E-02
   1 F= -.41799802E+03 E0= -.41799802E+03  d E =-.159014E-59  mag=    -0.0000
  in kB      -1.99986    -2.19722   -45.48030    -0.00267    -0.07519    -0.10511
  largest force 18.7 meV/Å
point 8
DAV:   7    -0.417998209008E+03    0.19000E-06   -0.54309E-06  5600   0.333E-02
   1 F= -.41799821E+03 E0= -.41799821E+03  d E =-.754779E-60  mag=    -0.0000
  in kB      -2.13287    -2.27775   -45.34459     0.02802     0.07815     0.08042
  largest force 10.2 meV/Å
point 9
DAV:  10    -0.417997915574E+03   -0.51342E-06   -0.15801E-06  3352   0.241E-02
   1 F= -.41799792E+03 E0= -.41799792E+03  d E =-.922919E-60  mag=    -0.0000
  in kB      -2.10581    -2.22114   -45.27068     0.05500     0.02129     0.02783
  largest force 25.7 meV/Å
point 10
DAV:   8    -0.417998222972E+03    0.56145E-07   -0.91411E-06  5048   0.266E-02
   1 F= -.41799822E+03 E0= -.41799822E+03  d E =-.903154E-60  mag=    -0.0000
  in kB      -2.03618    -2.18025   -45.29548     0.03409     0.02439     0.02101
  largest force 8.3 meV/Å
```

The last point's cell, positions and forces are:

```
  volume of cell :      584.25
      direct lattice vectors                 reciprocal lattice vectors
    -3.586500216  6.211946947  0.001171183    -0.000017066  0.160970274 -0.000009489
    -7.170209584 -0.000759637  0.009601544    -0.139457300 -0.080516420  0.000079614
     0.007041022  0.000773955 13.116315459     0.000102089  0.000044567  0.076240866

 POSITION                                       TOTAL-FORCE (eV/Angst)
 -----------------------------------------------------------------------------------
     -3.62118      4.07365      2.63684        -0.001774      0.001903      0.000190
     -6.98037      4.07325      2.63821         0.000423      0.000789      0.006965
     -5.29949      2.97320      5.91875        -0.000049      0.004421     -0.003808
     -7.09329      6.08011      5.91799         0.003717     -0.002923     -0.002044
     -7.08819      6.08075     12.47695         0.003346     -0.001262      0.001364
     -1.71492      0.76990      2.63644         0.000238     -0.001892     -0.001610
     -8.88140      5.17450      9.20061        -0.001810      0.000609      0.002010
     -6.97421      1.87151      9.20031        -0.001155     -0.000366      0.000243
     -3.61642      1.87212      9.19652        -0.001711      0.000119     -0.005014
    -10.67335      6.08045     12.48170        -0.002183     -0.001736      0.002881
     -3.50739      6.08036      5.91458        -0.003414     -0.002681     -0.002868
     -5.29502      2.97487     12.47516         0.001079      0.002718      0.002337
     -5.30014      5.04185      4.34545        -0.002143     -0.003088      0.002808
     -5.30096      5.04169      0.93276         0.006207      0.005076     -0.002302
     -5.29697      0.89991      7.49279         0.002694      0.002871      0.005775
     -5.29278      0.90227     10.90724        -0.003550     -0.003806     -0.005765
     -5.30015      0.90268      2.63920        -0.000256     -0.000031     -0.000898
     -1.71424      2.97411      5.91049         0.000052     -0.000776      0.002048
     -5.29675      5.04409      9.19464        -0.000801      0.000212      0.000134
     -8.88017      2.97424     12.47943         0.001090     -0.000157     -0.002445
 -----------------------------------------------------------------------------------
    total drift:                                0.012928     -0.022547      0.017350
```

The levels, in eV, are:

```
on the mesh  k = 0.0000 0.0000 0.0000  spin 1  highest filled 0.7393  lowest empty 5.1273
```

The gap is 5.1273 − 0.7393 = 4.3880 eV.

Step 4:

```
point 1
DAV:  21    -0.417450962353E+03    0.22948E-06   -0.19526E-06  3728   0.218E-02
   1 F= -.41745096E+03 E0= -.41745096E+03  d E =-.658360E-17  mag=    -0.0000
  in kB      -6.06933    -6.20752   -58.84256     0.01968     0.03432     0.01878
  largest force 117.4 meV/Å
point 2
DAV:  20    -0.417357148690E+03    0.93256E-06   -0.38162E-07  3096   0.106E-02
   1 F= -.41735715E+03 E0= -.41735715E+03  d E =-.510259E-47  mag=    -0.0000
  in kB       1.02643     0.80291   -52.98245     0.03045    -0.24761    -0.04612
  largest force 631.2 meV/Å
point 3
DAV:  13    -0.417461026754E+03    0.22685E-06   -0.82549E-06  4856   0.263E-02
   1 F= -.41746103E+03 E0= -.41746103E+03  d E =-.179666E-44  mag=    -0.0000
  in kB      -2.86065    -3.00825   -57.66058     0.01057     0.03379     0.00163
  largest force 49.6 meV/Å
point 4
DAV:  12    -0.417461583424E+03    0.77575E-06   -0.37038E-06  4488   0.151E-02
   1 F= -.41746158E+03 E0= -.41746158E+03  d E =-.441003E-45  mag=    -0.0000
  in kB      -2.04616    -2.23513   -57.46411     0.03199    -0.18741    -0.19597
  largest force 33.1 meV/Å
point 5
DAV:  13    -0.417460329767E+03   -0.49450E-06   -0.30609E-06  4184   0.185E-02
   1 F= -.41746033E+03 E0= -.41746033E+03  d E =-.207368E-44  mag=    -0.0000
  in kB      -1.63138    -1.77688   -57.29452     0.00918     0.15725     0.12484
  largest force 57.7 meV/Å
point 6
DAV:  13    -0.417462055900E+03    0.82047E-06   -0.24294E-06  3816   0.255E-02
   1 F= -.41746206E+03 E0= -.41746206E+03  d E =-.252123E-44  mag=    -0.0000
  in kB      -1.89867    -2.08188   -57.43760     0.02047    -0.10973    -0.13134
  largest force 9.4 meV/Å
point 7
DAV:  10    -0.417462068522E+03    0.38177E-06   -0.15993E-06  3520   0.258E-02
   1 F= -.41746207E+03 E0= -.41746207E+03  d E =-.119966E-43  mag=    -0.0000
  in kB      -2.03492    -2.16223   -57.46760    -0.00671     0.08708     0.04401
  largest force 27.7 meV/Å
point 8
DAV:  10    -0.417462251444E+03   -0.23209E-06   -0.22939E-06  3544   0.227E-02
   1 F= -.41746225E+03 E0= -.41746225E+03  d E =-.337334E-44  mag=    -0.0000
  in kB      -2.02728    -2.17822   -57.45013     0.01201    -0.04672    -0.07263
  largest force 13.1 meV/Å
point 9
DAV:   9    -0.417462272384E+03   -0.67416E-06   -0.40362E-06  4144   0.299E-02
   1 F= -.41746227E+03 E0= -.41746227E+03  d E =-.641627E-44  mag=    -0.0000
  in kB      -2.06409    -2.18852   -57.41157     0.00704    -0.03241    -0.06312
  largest force 26.5 meV/Å
point 10
DAV:   9    -0.417462210699E+03    0.25260E-06   -0.14886E-06  3360   0.252E-02
   1 F= -.41746221E+03 E0= -.41746221E+03  d E =-.393638E-44  mag=    -0.0000
  in kB      -2.01729    -2.16652   -57.46216     0.00683    -0.02487    -0.04835
  largest force 5.3 meV/Å
```

The last point's cell, positions and forces are:

```
  volume of cell :      596.75
      direct lattice vectors                 reciprocal lattice vectors
    -3.571354361  6.186208698  0.001934011    -0.000016448  0.161640427 -0.000080931
    -7.139876070 -0.000723615  0.005829448    -0.140050102 -0.080852254  0.000192333
     0.014647322  0.006765624 13.509791678     0.000060434  0.000011748  0.074020315

 POSITION                                       TOTAL-FORCE (eV/Angst)
 -----------------------------------------------------------------------------------
     -3.60966      4.06156      2.71332         0.000356     -0.000315      0.005065
     -6.94272      4.06145      2.71943        -0.001255     -0.000380     -0.002958
     -5.27356      2.96481      6.09428        -0.000238     -0.001134      0.001500
     -7.05882      6.05739      6.09422        -0.001334      0.000373      0.001525
     -7.05169      6.06152     12.84869         0.000638     -0.000497     -0.001580
     -1.70569      0.76048      2.71072        -0.000475      0.001778      0.004993
     -8.83911      5.16352      9.47539         0.000261      0.002291     -0.003132
     -6.93345      1.86395      9.47460        -0.000858      0.000599     -0.003706
     -3.60181      1.86519      9.46582        -0.001096     -0.000876      0.004971
    -10.62130      6.06115     12.85271        -0.000070     -0.000656     -0.002168
     -3.48968      6.05775      6.09296         0.001103      0.000589      0.001522
     -5.26572      2.96815     12.84869         0.000145      0.000569     -0.002298
     -5.27455      5.02326      4.46342         0.002588      0.000808     -0.004577
     -5.27790      5.02136      0.96714        -0.002043     -0.000901     -0.002871
     -5.27006      0.90001      7.72234        -0.001540     -0.001299      0.003075
     -5.26512      0.90298     11.21820         0.003754     -0.001044     -0.000858
     -5.27583      0.90032      2.71708        -0.000181     -0.000117     -0.000062
     -1.70340      2.96463      6.09671        -0.000088     -0.000149      0.001133
     -5.26938      5.02692      9.47244         0.000050      0.000530      0.000742
     -8.83552      2.96766     12.85349         0.000282     -0.000167     -0.000317
 -----------------------------------------------------------------------------------
    total drift:                                0.009415     -0.019463     -0.013000
```

The levels, in eV, are:

```
on the mesh  k = 0.0000 0.0000 0.0000  spin 1  highest filled 0.5550  lowest empty 4.7844
on the mesh  k = 0.0000 0.0000 0.0000  spin 2  highest filled 0.5545  lowest empty 4.7836
```

The gap is 4.7836 − 0.5550 = 4.2286 eV.

Step 5:

```
point 1
DAV:  21    -0.416775507563E+03    0.23738E-07   -0.28459E-06  3952   0.199E-02
   1 F= -.41677551E+03 E0= -.41677551E+03  d E =-.580996E-38  mag=     0.0000
  in kB      -5.37249    -5.51719   -69.51435     0.00421    -0.02872    -0.05805
  largest force 109.8 meV/Å
point 2
DAV:  19    -0.416616872534E+03   -0.58908E-06   -0.77547E-07  3200   0.119E-02
   1 F= -.41661687E+03 E0= -.41661687E+03  d E =-.502162E-20  mag=     0.0000
  in kB       1.18088     1.04395   -62.75621     0.01702    -0.19969    -0.13438
  largest force 766.4 meV/Å
point 3
DAV:  15    -0.416783724140E+03    0.41607E-06   -0.84108E-06  5088   0.340E-02
   1 F= -.41678372E+03 E0= -.41678372E+03  d E =-.134541E-24  mag=     0.0000
  in kB      -1.67113    -1.85291   -68.59733     0.01499    -0.01781    -0.06160
  largest force 41.4 meV/Å
point 4
DAV:  13    -0.416783368148E+03    0.30256E-06   -0.60850E-06  5032   0.209E-02
   1 F= -.41678337E+03 E0= -.41678337E+03  d E =-.381212E-24  mag=     0.0000
  in kB      -1.80591    -1.95188   -68.53447     0.01680    -0.02411    -0.04228
  largest force 56.1 meV/Å
point 5
DAV:  14    -0.416784249708E+03   -0.26545E-06   -0.16901E-06  3712   0.157E-02
   1 F= -.41678425E+03 E0= -.41678425E+03  d E =-.103619E-24  mag=     0.0000
  in kB      -1.90453    -2.06434   -68.53983     0.01222    -0.01906    -0.06300
  largest force 21.3 meV/Å
point 6
DAV:   9    -0.416784220133E+03    0.65959E-06   -0.42054E-06  4536   0.287E-02
   1 F= -.41678422E+03 E0= -.41678422E+03  d E =-.499086E-25  mag=     0.0000
  in kB      -1.97668    -2.11759   -68.47750     0.01165    -0.03624    -0.06475
  largest force 29.1 meV/Å
point 7
DAV:  11    -0.416784357920E+03    0.74815E-06   -0.49053E-07  3272   0.177E-02
   1 F= -.41678436E+03 E0= -.41678436E+03  d E =-.628574E-24  mag=     0.0000
  in kB      -1.93000    -2.08405   -68.52651     0.01086    -0.01850    -0.06514
  largest force 10.7 meV/Å
point 8
DAV:  11    -0.416784386869E+03    0.67973E-06   -0.78911E-07  3296   0.161E-02
   1 F= -.41678439E+03 E0= -.41678439E+03  d E =-.135470E-23  mag=     0.0000
  in kB      -1.92069    -2.07031   -68.50490     0.01030    -0.02029    -0.05694
  largest force 23.1 meV/Å
point 9
DAV:   9    -0.416784390364E+03    0.66964E-07   -0.65768E-07  3168   0.161E-02
   1 F= -.41678439E+03 E0= -.41678439E+03  d E =-.229786E-23  mag=     0.0000
  in kB      -1.91363    -2.06712   -68.53273     0.01197    -0.02380    -0.05762
  largest force 4.5 meV/Å
```

The last point's cell, positions and forces are:

```
  volume of cell :      610.24
      direct lattice vectors                 reciprocal lattice vectors
    -3.558584661  6.164134629  0.002294164    -0.000013734  0.162220871 -0.000072272
    -7.114135545 -0.000599164  0.007085339    -0.140558220 -0.081144999  0.000162163
     0.012474346  0.006200437 13.915087761     0.000071572  0.000014573  0.071864370

 POSITION                                       TOTAL-FORCE (eV/Angst)
 -----------------------------------------------------------------------------------
     -3.60332      4.05050      2.79697        -0.001194      0.000542     -0.002353
     -6.91310      4.05013      2.79900         0.002410      0.001560     -0.003447
     -5.25530      2.95368      6.27544         0.000089      0.000614     -0.002125
     -7.03458      6.03554      6.27739         0.000454     -0.000261     -0.001832
     -7.02835      6.03898     13.23231         0.001844     -0.001080      0.002151
     -1.70026      0.75171      2.79405        -0.000294     -0.002789     -0.002930
     -8.80880      5.15275      9.75784        -0.000257     -0.002152      0.000970
     -6.90443      1.85403      9.75804        -0.000108      0.000008      0.000877
     -3.59680      1.85466      9.75176         0.001864      0.001333      0.001365
    -10.58499      6.03820     13.23897        -0.002046     -0.001170      0.002769
     -3.47737      6.03592      6.27525        -0.000325     -0.000291     -0.001557
     -5.24846      2.95693     13.23539         0.000020      0.002331      0.002950
     -5.25645      5.00564      4.58682        -0.001640      0.000217     -0.000428
     -5.25911      5.00330      1.00841         0.000413      0.000679      0.000544
     -5.25191      0.89701      7.96551        -0.000656      0.000687      0.003668
     -5.24770      0.89931     11.54605        -0.001543      0.000380     -0.001043
     -5.25754      0.89697      2.80060         0.000372      0.000037      0.000222
     -1.69812      2.95357      6.28084         0.000182     -0.000198      0.000801
     -5.25189      5.00878      9.75832         0.000414     -0.000228     -0.000163
     -8.80528      2.95601     13.24403         0.000001     -0.000219     -0.000438
 -----------------------------------------------------------------------------------
    total drift:                                0.003407     -0.007856      0.002528
```

The levels, in eV, are:

```
on the mesh  k = 0.0000 0.0000 0.0000  spin 1  highest filled 0.3740  lowest empty 4.4249
```

The gap is 4.4249 − 0.3740 = 4.0509 eV.

Step 6:

```
point 1
DAV:  21    -0.415964562725E+03    0.86628E-06   -0.17535E-06  3736   0.191E-02
   1 F= -.41596456E+03 E0= -.41596456E+03  d E =-.207193E-26  mag=     0.0000
  in kB      -4.70254    -4.85086   -79.15783     0.01383    -0.03349    -0.06152
  largest force 101.7 meV/Å
point 2
DAV:  19    -0.415764810883E+03   -0.74512E-06   -0.11436E-06  3568   0.129E-02
   1 F= -.41576481E+03 E0= -.41576481E+03  d E =-.501906E-47  mag=    -0.0000
  in kB       1.49553     1.40315   -71.61522    -0.01160    -0.00666    -0.02549
  largest force 843.3 meV/Å
point 3
DAV:  19    -0.415970454996E+03   -0.82830E-06   -0.22371E-06  3936   0.214E-02
   1 F= -.41597045E+03 E0= -.41597045E+03  d E =-.163058E-13  mag=    -0.0000
  in kB      -1.38644    -1.57566   -78.50469     0.02114    -0.02260    -0.07397
  largest force 60.8 meV/Å
point 4
DAV:  15    -0.415959229203E+03   -0.46127E-06   -0.74001E-06  5640   0.354E-02
   1 F= -.41595923E+03 E0= -.41595923E+03  d E =-.487201E-68  mag=     0.0000
  in kB      -0.52843    -0.65326   -78.17196     0.01127     0.00652    -0.05897
  largest force 215.5 meV/Å
point 5
DAV:  15    -0.415971048478E+03    0.15623E-06   -0.49813E-06  4952   0.262E-02
   1 F= -.41597105E+03 E0= -.41597105E+03  d E =-.183255E-15  mag=     0.0000
  in kB      -1.84886    -1.97875   -78.39988     0.00684    -0.02155    -0.05957
  largest force 28.5 meV/Å
point 6
DAV:  14    -0.415970215507E+03    0.30756E-06   -0.40437E-06  4528   0.175E-02
   1 F= -.41597022E+03 E0= -.41597022E+03  d E =-.167504E-15  mag=     0.0000
  in kB      -2.39455    -2.51458   -78.35023     0.00347    -0.02873    -0.07410
  largest force 75.6 meV/Å
point 7
DAV:  14    -0.415971646482E+03    0.42510E-06   -0.13616E-06  3504   0.176E-02
   1 F= -.41597165E+03 E0= -.41597165E+03  d E =-.218545E-16  mag=     0.0000
  in kB      -1.90795    -2.07019   -78.51205     0.01850    -0.02554    -0.06043
  largest force 10.9 meV/Å
point 8
DAV:  13    -0.415971818987E+03    0.13238E-06   -0.29409E-06  4048   0.214E-02
   1 F= -.41597182E+03 E0= -.41597182E+03  d E =-.615927E-16  mag=     0.0000
  in kB      -1.76043    -1.92508   -78.46538     0.01666    -0.02769    -0.06237
  largest force 24.7 meV/Å
point 9
DAV:  10    -0.415972197340E+03   -0.61149E-06   -0.18897E-06  3416   0.189E-02
   1 F= -.41597220E+03 E0= -.41597220E+03  d E =-.479502E-16  mag=     0.0000
  in kB      -1.74976    -1.89984   -78.42995     0.00805    -0.02894    -0.06263
  largest force 19.1 meV/Å
point 10
DAV:  11    -0.415973246348E+03    0.58332E-06   -0.67995E-07  3472   0.174E-02
   1 F= -.41597325E+03 E0= -.41597325E+03  d E =-.341006E-16  mag=     0.0000
  in kB      -1.85783    -1.99460   -78.33016    -0.00521    -0.02235    -0.05548
  largest force 30.3 meV/Å
point 11
DAV:  11    -0.415976047081E+03    0.25431E-06   -0.13414E-06  3960   0.193E-02
   1 F= -.41597605E+03 E0= -.41597605E+03  d E =-.703372E-17  mag=    -0.0000
  in kB      -2.00091    -2.16570   -78.06332    -0.00030    -0.03855    -0.03625
  largest force 71.6 meV/Å
point 12
DAV:  11    -0.415982842166E+03    0.68795E-06   -0.10209E-06  3864   0.159E-02
   1 F= -.41598284E+03 E0= -.41598284E+03  d E =-.431953E-16  mag=    -0.0000
  in kB      -2.11243    -2.27607   -77.55054    -0.02734    -0.04583     0.01975
  largest force 86.0 meV/Å
point 13
DAV:  11    -0.416001129823E+03   -0.96320E-06   -0.23056E-06  4424   0.140E-02
   1 F= -.41600113E+03 E0= -.41600113E+03  d E =-.499188E-14  mag=     0.0000
  in kB      -1.99694    -2.27338   -76.13603    -0.06732    -0.06729     0.11497
  largest force 105.8 meV/Å
point 14
DAV:  13    -0.416037469479E+03    0.98820E-06   -0.25315E-06  3984   0.191E-02
   1 F= -.41603747E+03 E0= -.41603747E+03  d E =-.233347E-68  mag=    -0.0000
  in kB      -1.79442    -2.18418   -73.39142    -0.16130    -0.12037     0.32079
  largest force 164.2 meV/Å
point 15
DAV:  16    -0.416114108792E+03   -0.39695E-06   -0.20396E-06  3840   0.164E-02
   1 F= -.41611411E+03 E0= -.41611411E+03  d E =-.447309E-40  mag=    -0.0000
  in kB      -1.07631    -1.76380   -67.06316    -0.18490    -0.11476     0.62886
  largest force 244.6 meV/Å
point 16
DAV:  17    -0.416209899692E+03   -0.25929E-06   -0.21903E-06  4000   0.189E-02
   1 F= -.41620990E+03 E0= -.41620990E+03  d E =-.515631E-12  mag=     0.0000
  in kB      -1.21549    -1.83502   -57.14365     0.26816     0.16624     0.55230
  largest force 334.4 meV/Å
point 17
DAV:  15    -0.416203611157E+03   -0.21101E-06   -0.59907E-06  4528   0.196E-02
   1 F= -.41620361E+03 E0= -.41620361E+03  d E =-.454430E-41  mag=     0.0000
  in kB       2.47258     1.13916   -46.55887    -0.60877    -0.29117     1.69003
  largest force 927.0 meV/Å
point 18
DAV:  15    -0.416236700831E+03    0.22163E-07   -0.38802E-06  4136   0.223E-02
   1 F= -.41623670E+03 E0= -.41623670E+03  d E =-.277251E-14  mag=     0.0000
  in kB      -1.84905    -1.62117   -55.99096     0.17406     0.04263     0.68038
  largest force 153.3 meV/Å
```

The last point's cell, positions and forces are:

```
  volume of cell :      632.21
      direct lattice vectors                 reciprocal lattice vectors
    -3.595297525  6.170239584 -0.048922964     0.000356813  0.162278403  0.000281558
    -7.158966453  0.015859340 -0.068236804    -0.139879457 -0.081493860  0.001464040
     0.164707694 -0.025229318 14.332388309    -0.000664751  0.000165936  0.069779973

 POSITION                                       TOTAL-FORCE (eV/Angst)
 -----------------------------------------------------------------------------------
     -3.56002      4.00340      3.00548        -0.000092     -0.018550      0.014119
     -6.92715      4.00995      2.64526         0.017875     -0.025171      0.027147
     -5.22229      3.00359      6.26629        -0.011448     -0.007700     -0.029375
     -6.96962      6.03529      6.05424        -0.040477      0.028582     -0.000619
     -7.05368      6.11032     13.05011        -0.050069      0.058998     -0.132327
     -1.65797      0.68410      2.82055         0.009628     -0.021564      0.018975
     -8.78842      5.15761      9.83849        -0.005799      0.015680      0.028971
     -6.85405      1.88219     10.26634         0.009759      0.013772      0.076647
     -3.54595      1.88029      9.63090        -0.011443      0.023633     -0.026670
     -3.42469      6.00474     13.82757         0.030334      0.007754      0.017128
    -10.52892      6.11993      6.66968         0.022518      0.055131      0.116376
     -5.15358      3.00155     13.72254         0.015520      0.020032      0.051840
     -5.38656      4.90360      4.56579        -0.059857     -0.026904     -0.113045
     -5.07730      4.88305      1.11680         0.036275     -0.039599      0.028389
     -5.25987      0.90201      8.17299        -0.029545     -0.035315     -0.053389
     -5.15257      0.88136     11.71903         0.044074     -0.056092     -0.010506
     -5.24577      0.87920      2.91942         0.007183     -0.020993      0.006781
     -1.66873      2.96169      6.59139        -0.007860      0.012441     -0.024930
     -5.20419      5.03027     10.07629         0.002390      0.019668     -0.021340
     -8.69860      2.94849     13.67480         0.021034     -0.003802      0.025830
 -----------------------------------------------------------------------------------
    total drift:                               -0.008829      0.001861     -0.005412
```

The levels, in eV, are:

```
on the mesh  k = 0.0000 0.0000 0.0000  spin 1  highest filled 0.4866  lowest empty 4.1670
```

The gap is 4.1670 − 0.4866 = 3.6804 eV.

The table follows the longest of each kind of bond that the unstrained crystal has, which are the contacts within 1.2 times an atom's nearest distance and under 1 Å longer than the sum of the covalent radii, or else under 1.1 times that sum, counting only a cation's distances to anions. Together, the steps are:

| strain (%) | stress (GPa) | energy (meV/atom) | volume (Å³/atom) | space group | gap on the mesh (eV) | cell's moment (μB) | largest atom's moment (μB) | longest Fr–Cl (Å) | longest Mn–Cl (Å) |
| --- | --- | --- | --- | --- | --- | --- | --- | --- | --- |
| 0.00 | -0.007 | 0.00 | 27.702 | P63/mmc | 4.604 | 0.00 | 4.48 | 3.739 | 2.547 |
| 3.00 | 1.525 | 4.00 | 28.142 | P63/mmc | 4.632 | 0.00 | 4.50 | 3.805 | 2.559 |
| 6.09 | 2.971 | 15.87 | 28.660 | P63/mmc | 4.528 | 0.00 | 4.52 | 3.876 | 2.577 |
| 9.27 | 4.305 | 35.36 | 29.212 | Cm | 4.388 | 0.00 | 4.53 | 3.954 | 2.603 |
| 12.55 | 5.526 | 62.16 | 29.837 | P63mc | 4.229 | 0.00 | 4.55 | 4.040 | 2.631 |
| 15.93 | 6.638 | 96.05 | 30.512 | P63mc | 4.051 | 0.00 | 4.57 | 4.124 | 2.664 |
| 19.41 | 5.391 | 123.44 | 31.610 | P1 | 3.680 | 0.00 | 4.42 | 4.695 | 3.451 |

At step 6 the atoms were still moving when the relaxation stopped, with a force of 153 meV/Å, so that row is no relaxed state. In the relaxed steps the other five stresses stay within 0.009 GPa of the unstrained cell's. The first step's rise in stress over its strain is 51.1 GPa, where the elastic tensor, calculated separately, gives 53.7 for a very small one. The work of a step is the mean of stress times volume at its two ends, times its logarithmic strain, summed over the components. Up to step 5 that comes to 96.0 meV per atom, against a rise in energy of 96.1.

The stress was at its highest in the last relaxed step, and the next step did not settle, so that stress, 6.64 GPa at a strain of 15.9%, is only a lower bound on this path's strength.

### The pull along [0 1 0]

In Cartesian axes the pull is along (-0.50, 0.87, 0.00). Each step adds a strain of 3% to the last cell.

Step 1:

```
point 1
DAV:  24    -0.418611899115E+03    0.14219E-06   -0.63800E-07  3480   0.157E-02
   1 F= -.41861190E+03 E0= -.41861190E+03  d E =-.189884E-24  mag=    -0.0000
  in kB     -11.41054   -16.95518    -8.32786     4.69485    -0.00759     0.01043
  largest force 242.9 meV/Å
point 2
DAV:  21    -0.418454127222E+03   -0.48451E-07   -0.38617E-06  3840   0.191E-02
   1 F= -.41845413E+03 E0= -.41845413E+03  d E =-.194083E-13  mag=    -0.0000
  in kB       0.38149    -2.48945     9.47903     2.26577    -0.12881     0.06585
  largest force 812.5 meV/Å
point 3
DAV:  20    -0.418638979327E+03    0.97672E-07   -0.33844E-07  3080   0.116E-02
   1 F= -.41863898E+03 E0= -.41863898E+03  d E =-.223484E-85  mag=     0.0000
  in kB      -6.77223   -12.70016    -5.05644     5.01199    -0.00630     0.01615
  largest force 96.7 meV/Å
point 4
DAV:  13    -0.418641478687E+03   -0.13613E-06   -0.43086E-06  4088   0.302E-02
   1 F= -.41864148E+03 E0= -.41864148E+03  d E =-.121391E-84  mag=    -0.0000
  in kB      -4.54142   -10.24468     0.20977     4.82099     0.00335    -0.01881
  largest force 134.9 meV/Å
point 5
DAV:  16    -0.418634811859E+03    0.19685E-07   -0.56845E-07  3136   0.162E-02
   1 F= -.41863481E+03 E0= -.41863481E+03  d E =-.315418E-87  mag=    -0.0000
  in kB      -4.08336    -9.13779    -2.97027     4.27378    -0.04882     0.11686
  largest force 161.1 meV/Å
point 6
DAV:  16    -0.418646396009E+03    0.26812E-06   -0.82258E-07  3176   0.148E-02
   1 F= -.41864640E+03 E0= -.41864640E+03  d E =-.462080E-85  mag=    -0.0000
  in kB      -5.16932   -10.74329    -1.36766     4.69903    -0.00401    -0.00908
  largest force 38.6 meV/Å
point 7
DAV:  14    -0.418643605063E+03   -0.81384E-06   -0.12380E-06  3200   0.166E-02
   1 F= -.41864361E+03 E0= -.41864361E+03  d E =-.149428E-20  mag=    -0.0000
  in kB      -5.20562   -10.83125    -2.87737     4.70871    -0.02929     0.03583
  largest force 112.0 meV/Å
point 8
DAV:  12    -0.418647042630E+03    0.95514E-06   -0.11724E-06  3432   0.189E-02
   1 F= -.41864704E+03 E0= -.41864704E+03  d E =-.568780E-21  mag=    -0.0000
  in kB      -5.13960   -10.66148    -1.80096     4.65968    -0.00033    -0.00444
  largest force 10.6 meV/Å
point 9
DAV:  12    -0.418647060545E+03    0.15136E-06   -0.10472E-06  3440   0.162E-02
   1 F= -.41864706E+03 E0= -.41864706E+03  d E =-.728927E-20  mag=    -0.0000
  in kB      -4.86013   -10.44792    -2.24035     4.70771    -0.01173     0.01776
  largest force 28.6 meV/Å
point 10
DAV:  12    -0.418645331815E+03    0.93387E-06   -0.10924E-06  3312   0.179E-02
   1 F= -.41864533E+03 E0= -.41864533E+03  d E =-.456831E-18  mag=    -0.0000
  in kB      -4.28154   -10.09817    -2.80286     4.87573    -0.01324     0.01801
  largest force 52.1 meV/Å
point 11
DAV:  12    -0.418647142784E+03   -0.23780E-06   -0.12540E-06  3216   0.215E-02
   1 F= -.41864714E+03 E0= -.41864714E+03  d E =-.451755E-19  mag=    -0.0000
  in kB      -4.84850   -10.44809    -2.26529     4.72775    -0.01295     0.01409
  largest force 22.5 meV/Å
point 12
DAV:   9    -0.418647218963E+03   -0.38867E-06   -0.26420E-06  3792   0.248E-02
   1 F= -.41864722E+03 E0= -.41864722E+03  d E =-.370377E-19  mag=    -0.0000
  in kB      -4.96214   -10.53611    -2.21011     4.71292    -0.00460     0.00724
  largest force 22.0 meV/Å
point 13
DAV:  10    -0.418647254900E+03   -0.54758E-06   -0.14555E-06  3320   0.130E-02
   1 F= -.41864725E+03 E0= -.41864725E+03  d E =-.788915E-19  mag=    -0.0000
  in kB      -4.85909   -10.45320    -2.25069     4.71550     0.00016     0.00720
  largest force 16.6 meV/Å
```

The last point's cell, positions and forces are:

```
  volume of cell :      562.74
      direct lattice vectors                 reciprocal lattice vectors
    -3.760275810  6.513447531  0.001385914     0.002575691  0.155015508 -0.000051029
    -7.305962966  0.121395952  0.006908485    -0.138200049 -0.079784248  0.000151455
     0.010920857  0.003749076 11.940082135     0.000079663  0.000028170  0.083751436

 POSITION                                       TOTAL-FORCE (eV/Angst)
 -----------------------------------------------------------------------------------
     -3.76244      4.32935      2.40000         0.004205     -0.003639     -0.002339
     -7.20473      4.33675      2.40253         0.003025      0.003189      0.003377
     -5.44884      3.18004      5.38684        -0.000589      0.001255      0.001441
     -7.32898      6.43692      5.38660         0.005392     -0.002950     -0.003772
     -7.32120      6.43859     11.35869        -0.012443      0.006565     -0.008877
     -1.73124      0.80850      2.39888        -0.002308     -0.000474      0.001295
     -9.16423      5.54994      8.37428        -0.001120     -0.002450      0.001109
     -7.13193      2.03007      8.37400         0.001369     -0.000704     -0.002991
     -3.69162      2.02166      8.37004         0.005748      0.004654      0.003256
     -3.67010      6.37857     11.35575         0.010520      0.005164     -0.010304
     -3.67725      6.37607      5.38429         0.007616      0.005194      0.005091
     -5.44190      3.18253     11.35642        -0.000379     -0.008949     -0.005434
     -5.48874      5.32515      3.99117        -0.014296     -0.002770      0.002272
     -5.49345      5.32426      0.80791        -0.002924     -0.002725      0.007137
     -5.40212      1.03188      6.77909        -0.009466      0.000343      0.001869
     -5.40091      1.03264      9.96265         0.003363      0.000059      0.009819
     -5.38522      1.04682      2.40267        -0.001598     -0.001710     -0.000749
     -1.79529      3.11972      5.38352         0.001046     -0.000418     -0.001138
     -5.51153      5.31488      8.37127         0.002629      0.000921     -0.000162
     -9.09543      3.24307     11.36097         0.000209     -0.000554     -0.000900
 -----------------------------------------------------------------------------------
    total drift:                                0.012262     -0.022767     -0.005124
```

The levels, in eV, are:

```
on the mesh  k = 0.0000 0.0000 0.0000  spin 1  highest filled 1.1349  lowest empty 5.7020
```

The gap is 5.7020 − 1.1349 = 4.5671 eV.

Step 2:

```
point 1
DAV:  26    -0.418450944022E+03   -0.95788E-08   -0.49812E-07  3488   0.147E-02
   1 F= -.41845094E+03 E0= -.41845094E+03  d E =-.495477E-15  mag=    -0.0000
  in kB     -13.32539   -23.28685    -7.92833     8.51200     0.00362     0.00528
  largest force 242.4 meV/Å
point 2
DAV:  17    -0.418176907524E+03   -0.86860E-06   -0.91783E-07  3360   0.139E-02
   1 F= -.41817691E+03 E0= -.41817691E+03  d E =-.619174E-70  mag=    -0.0000
  in kB       2.05221    -4.59642    14.50082     5.61216    -0.21849    -0.09835
  largest force 1141.6 meV/Å
point 3
DAV:  17    -0.418478421274E+03    0.48508E-06   -0.10074E-06  3312   0.163E-02
   1 F= -.41847842E+03 E0= -.41847842E+03  d E =-.265237E-12  mag=     0.0000
  in kB      -8.37585   -18.74551    -4.75234     8.85602     0.00619     0.02850
  largest force 119.7 meV/Å
point 4
DAV:  17    -0.418479255355E+03   -0.86309E-06   -0.57883E-07  3080   0.116E-02
   1 F= -.41847926E+03 E0= -.41847926E+03  d E =-.165119E-11  mag=     0.0000
  in kB      -6.13652   -16.23032     1.32786     8.64364    -0.00485    -0.02971
  largest force 155.5 meV/Å
point 5
DAV:  16    -0.418463807826E+03   -0.32838E-06   -0.15146E-06  3632   0.131E-02
   1 F= -.41846381E+03 E0= -.41846381E+03  d E =-.391741E-13  mag=    -0.0000
  in kB      -5.50308   -15.67222    -2.89687     8.57782    -0.18173    -0.10665
  largest force 216.5 meV/Å
point 6
DAV:  15    -0.418485395663E+03    0.15030E-06   -0.14258E-06  3448   0.217E-02
   1 F= -.41848540E+03 E0= -.41848540E+03  d E =-.628570E-12  mag=    -0.0000
  in kB      -7.49968   -17.31206    -1.30061     8.38793     0.00821     0.00733
  largest force 57.2 meV/Å
point 7
DAV:  15    -0.418478755096E+03   -0.30302E-06   -0.33218E-06  4024   0.202E-02
   1 F= -.41847876E+03 E0= -.41847876E+03  d E =-.250146E-69  mag=     0.0000
  in kB      -7.46958   -17.59380    -3.95514     8.61882    -0.05488     0.05733
  largest force 185.3 meV/Å
point 8
DAV:  15    -0.418486477707E+03    0.39716E-06   -0.84998E-07  3200   0.187E-02
   1 F= -.41848648E+03 E0= -.41848648E+03  d E =-.345864E-11  mag=    -0.0000
  in kB      -7.27869   -17.17776    -1.83280     8.45867     0.00195     0.01054
  largest force 19.8 meV/Å
point 9
DAV:  12    -0.418484672299E+03    0.97443E-06   -0.16776E-06  3728   0.208E-02
   1 F= -.41848467E+03 E0= -.41848467E+03  d E =-.103989E-71  mag=     0.0000
  in kB      -6.60827   -16.76201    -2.44805     8.63338    -0.04281    -0.03436
  largest force 60.5 meV/Å
point 10
DAV:  13    -0.418486627810E+03   -0.95731E-06   -0.91462E-07  3200   0.183E-02
   1 F= -.41848663E+03 E0= -.41848663E+03  d E =-.522038E-11  mag=    -0.0000
  in kB      -7.15699   -17.10579    -2.06030     8.49938    -0.00351     0.01787
  largest force 6.9 meV/Å
```

The last point's cell, positions and forces are:

```
  volume of cell :      571.67
      direct lattice vectors                 reciprocal lattice vectors
    -3.873146304  6.708815019  0.001505663     0.005099538  0.152001707 -0.000052799
    -7.316648449  0.245470253  0.006986734    -0.139373976 -0.080463693  0.000150937
     0.010687046  0.003766784 11.876374819     0.000081346  0.000028065  0.084200696

 POSITION                                       TOTAL-FORCE (eV/Angst)
 -----------------------------------------------------------------------------------
     -3.85958      4.52205      2.38661         0.002143      0.000697      0.001153
     -7.30009      4.53674      2.39027        -0.002441     -0.001144     -0.001508
     -5.50718      3.33506      5.35828         0.000321      0.000328      0.001427
     -7.44409      6.68958      5.35870         0.000749     -0.000084      0.001297
     -7.43918      6.69217     11.29582         0.003464     -0.002438      0.001890
     -1.72077      0.81588      2.38583         0.001559      0.001086      0.001489
     -9.29375      5.85368      8.32957        -0.000132     -0.000026      0.001287
     -7.15550      2.14909      8.32887         0.000690     -0.000369      0.001210
     -3.71358      2.13390      8.32589        -0.001297     -0.000349     -0.001261
     -3.78044      6.56890     11.29305        -0.002409     -0.001344     -0.000954
    -11.10194      6.81269      5.36333        -0.004050     -0.002227     -0.003514
     -5.50131      3.33637     11.29473        -0.000380      0.003751      0.001720
     -5.59476      5.52115      3.97970         0.003203      0.002176      0.003196
     -5.59753      5.52112      0.79806        -0.000464      0.000163     -0.005059
     -5.42011      1.14894      6.73813         0.002642      0.002170     -0.000857
     -5.41608      1.15010      9.91903        -0.001756     -0.000932     -0.002833
     -5.38406      1.17091      2.38912         0.003323      0.001815      0.000560
     -9.16535      3.45786      5.36168        -0.000467     -0.000197      0.002140
     -5.62979      5.50038      8.32600        -0.005571     -0.004023      0.000791
     -1.84358      3.21396     11.29222         0.000875      0.000944     -0.002171
 -----------------------------------------------------------------------------------
    total drift:                                0.002628      0.004047      0.003894
```

The levels, in eV, are:

```
on the mesh  k = 0.0000 0.0000 0.0000  spin 1  highest filled 1.0248  lowest empty 5.5243
on the mesh  k = 0.0000 0.0000 0.0000  spin 2  highest filled 1.0240  lowest empty 5.5238
```

The gap is 5.5238 − 1.0248 = 4.4990 eV.

Step 3:

```
point 1
DAV:  24    -0.418202162491E+03   -0.62567E-06   -0.60013E-07  3560   0.181E-02
   1 F= -.41820216E+03 E0= -.41820216E+03  d E =-.242075E-13  mag=     0.0000
  in kB     -15.01902   -28.62211    -7.32798    11.67542     0.00126     0.01467
  largest force 242.0 meV/Å
point 2
DAV:  16    -0.417842938274E+03   -0.23355E-06   -0.15972E-06  3600   0.136E-02
   1 F= -.41784294E+03 E0= -.41784294E+03  d E =-.151338E-56  mag=    -0.0000
  in kB      -1.55327    -9.59049    14.96089     7.00221    -0.13836     0.11673
  largest force 1155.7 meV/Å
point 3
DAV:  18    -0.418229042474E+03   -0.85446E-06   -0.78704E-07  3184   0.160E-02
   1 F= -.41822904E+03 E0= -.41822904E+03  d E =-.365578E-52  mag=     0.0000
  in kB     -10.21193   -24.35906    -4.42426    12.12500    -0.00033     0.01852
  largest force 109.4 meV/Å
point 4
DAV:  13    -0.418230432502E+03   -0.54141E-06   -0.79795E-06  4688   0.211E-02
   1 F= -.41823043E+03 E0= -.41823043E+03  d E =-.169458E-52  mag=     0.0000
  in kB      -7.95546   -21.88762     1.35780    11.92662    -0.00123    -0.00956
  largest force 148.3 meV/Å
point 5
DAV:  11    -0.418231058836E+03    0.84904E-06   -0.57400E-06  5152   0.306E-02
   1 F= -.41823106E+03 E0= -.41823106E+03  d E =-.890822E-57  mag=     0.0000
  in kB      -8.59453   -21.76665    -2.89122    11.34722    -0.05279     0.09403
  largest force 132.6 meV/Å
point 6
DAV:  18    -0.418173775950E+03    0.11062E-06   -0.83784E-07  3160   0.165E-02
   1 F= -.41817378E+03 E0= -.41817378E+03  d E =-.163442E-50  mag=    -0.0000
  in kB      -8.71175   -22.18995    -4.29031    11.47517     0.19591     0.02326
  largest force 306.5 meV/Å
point 7
DAV:  15    -0.418236557000E+03    0.50875E-06   -0.10691E-06  3520   0.213E-02
   1 F= -.41823656E+03 E0= -.41823656E+03  d E =-.153356E-50  mag=     0.0000
  in kB      -8.36127   -22.09679    -2.65896    11.79895    -0.05315     0.06654
  largest force 34.2 meV/Å
point 8
DAV:  14    -0.418235341707E+03   -0.65074E-06   -0.12179E-06  3216   0.158E-02
   1 F= -.41823534E+03 E0= -.41823534E+03  d E =-.300000E-51  mag=    -0.0000
  in kB      -8.58184   -22.68750    -1.58509    11.91144     0.13317    -0.09572
  largest force 73.9 meV/Å
point 9
DAV:  13    -0.418237466266E+03   -0.85156E-06   -0.36842E-06  3928   0.194E-02
   1 F= -.41823747E+03 E0= -.41823747E+03  d E =-.645524E-51  mag=     0.0000
  in kB      -8.60958   -22.33503    -2.41647    11.79973    -0.04639     0.04325
  largest force 15.6 meV/Å
point 10
DAV:  12    -0.418237302371E+03   -0.23551E-06   -0.20440E-06  3640   0.152E-02
   1 F= -.41823730E+03 E0= -.41823730E+03  d E =-.450989E-51  mag=     0.0000
  in kB      -8.94759   -22.64335    -2.16343    11.71140     0.06902    -0.00715
  largest force 38.9 meV/Å
point 11
DAV:   9    -0.418237651462E+03   -0.41769E-06   -0.95744E-06  5432   0.338E-02
   1 F= -.41823765E+03 E0= -.41823765E+03  d E =-.652716E-51  mag=     0.0000
  in kB      -8.71252   -22.44355    -2.31667    11.79455    -0.03272     0.03256
  largest force 9.5 meV/Å
point 12
DAV:  10    -0.418237565359E+03   -0.35888E-06   -0.10869E-06  3216   0.173E-02
   1 F= -.41823757E+03 E0= -.41823757E+03  d E =-.708334E-51  mag=     0.0000
  in kB      -8.72945   -22.57610    -2.16146    11.80006    -0.01333     0.01685
  largest force 11.0 meV/Å
```

The last point's cell, positions and forces are:

```
  volume of cell :      580.92
      direct lattice vectors                 reciprocal lattice vectors
    -3.989297349  6.910104515  0.001431903     0.007655230  0.149135091 -0.000053569
    -7.322913941  0.375893800  0.006803190    -0.140727875 -0.081244149  0.000154741
     0.010877913  0.003691195 11.830800474     0.000079998  0.000028669  0.084525052

 POSITION                                       TOTAL-FORCE (eV/Angst)
 -----------------------------------------------------------------------------------
     -3.95551      4.72673      2.37668         0.009137     -0.003213      0.004970
     -7.39237      4.74596      2.38088        -0.009743     -0.004451      0.000825
     -5.56422      3.49794      5.33910        -0.001810     -0.001602     -0.003510
     -7.56015      6.95141      5.33929        -0.002908      0.000151     -0.002706
     -7.55478      6.95354     11.25170        -0.001060     -0.000236      0.003447
     -1.70426      0.82656      2.37777         0.001512     -0.005654     -0.003989
     -9.42880      6.16520      8.29692        -0.001090      0.009224      0.002916
     -7.17767      2.26862      8.29766        -0.000051     -0.001889     -0.003517
     -3.73817      2.24708      8.29362         0.003203      0.000929      0.000476
     -3.89432      6.76592     11.24811        -0.000632      0.000129      0.005877
    -11.22313      7.14232      5.34274         0.002202     -0.001927     -0.004741
     -5.56013      3.49937     11.25058        -0.000423     -0.000531      0.004006
     -5.69560      5.72684      3.97060        -0.001280     -0.003592     -0.008550
     -5.69755      5.72392      0.78888        -0.006350      0.007488      0.002400
     -5.43615      1.26527      6.70741         0.004065      0.006922     -0.001656
     -5.43458      1.26846      9.88476         0.009874     -0.004181      0.002299
     -5.37309      1.30620      2.37983         0.001234      0.001316     -0.000006
     -9.22580      3.68348      5.34182        -0.001835      0.001107     -0.002418
     -5.75848      5.68794      8.29395        -0.003295     -0.000304      0.001184
     -9.22148      3.68640     11.25465        -0.000750      0.000314      0.002693
 -----------------------------------------------------------------------------------
    total drift:                                0.006099     -0.005326      0.004439
```

The levels, in eV, are:

```
on the mesh  k = 0.0000 0.0000 0.0000  spin 1  highest filled 0.9127  lowest empty 5.3155
on the mesh  k = 0.0000 0.0000 0.0000  spin 2  highest filled 0.9121  lowest empty 5.3148
```

The gap is 5.3148 − 0.9127 = 4.4021 eV.

Step 4:

```
point 1
DAV:  24    -0.417875731208E+03   -0.70565E-06   -0.67935E-07  3608   0.176E-02
   1 F= -.41787573E+03 E0= -.41787573E+03  d E =-.279720E-46  mag=    -0.0000
  in kB     -16.12866   -33.08186    -7.05848    14.51647    -0.01106     0.01566
  largest force 249.2 meV/Å
point 2
DAV:  16    -0.417621402872E+03    0.12512E-06   -0.11948E-06  3344   0.168E-02
   1 F= -.41762140E+03 E0= -.41762140E+03  d E =-.894680E-41  mag=    -0.0000
  in kB      -4.10955   -15.73745    11.96338    10.40844     0.02224    -0.05949
  largest force 969.4 meV/Å
point 3
DAV:  18    -0.417901592150E+03    0.42921E-06   -0.73405E-07  3152   0.175E-02
   1 F= -.41790159E+03 E0= -.41790159E+03  d E =-.328896E-27  mag=     0.0000
  in kB     -11.14563   -28.68604    -4.03164    15.03660    -0.01824     0.02444
  largest force 124.7 meV/Å
point 4
DAV:  14    -0.417901432858E+03    0.25664E-06   -0.70179E-07  3376   0.175E-02
   1 F= -.41790143E+03 E0= -.41790143E+03  d E =-.667841E-28  mag=     0.0000
  in kB      -9.56341   -26.45084     1.65000    14.49695    -0.02440    -0.00229
  largest force 170.2 meV/Å
point 5
DAV:  14    -0.417906234956E+03   -0.92977E-06   -0.66172E-07  3216   0.132E-02
   1 F= -.41790623E+03 E0= -.41790623E+03  d E =-.103683E-30  mag=     0.0000
  in kB     -10.64100   -26.94013    -2.89545    14.20343    -0.05227     0.05587
  largest force 102.4 meV/Å
point 6
DAV:  16    -0.417868730895E+03    0.98760E-06   -0.80036E-07  3216   0.236E-02
   1 F= -.41786873E+03 E0= -.41786873E+03  d E =-.693828E-28  mag=    -0.0000
  in kB     -10.20367   -27.50238    -3.80727    14.55606     0.29816    -0.15215
  largest force 272.9 meV/Å
point 7
DAV:  14    -0.417909252596E+03   -0.58838E-06   -0.17672E-06  3472   0.209E-02
   1 F= -.41790925E+03 E0= -.41790925E+03  d E =-.165138E-26  mag=    -0.0000
  in kB     -10.00141   -26.96806    -2.43927    14.58458    -0.07511     0.05498
  largest force 32.8 meV/Å
point 8
DAV:  14    -0.417909406885E+03   -0.68138E-06   -0.61945E-07  3128   0.149E-02
   1 F= -.41790941E+03 E0= -.41790941E+03  d E =-.170130E-26  mag=    -0.0000
  in kB     -10.13389   -27.40741    -1.74009    14.54045     0.05036    -0.03409
  largest force 33.8 meV/Å
point 9
DAV:  12    -0.417909323606E+03    0.74552E-06   -0.15312E-06  3520   0.227E-02
   1 F= -.41790932E+03 E0= -.41790932E+03  d E =-.560956E-27  mag=    -0.0000
  in kB     -10.70661   -27.28503    -1.93108    14.46778    -0.10396     0.06024
  largest force 40.7 meV/Å
point 10
DAV:  10    -0.417909863103E+03   -0.18470E-06   -0.12926E-06  3624   0.179E-02
   1 F= -.41790986E+03 E0= -.41790986E+03  d E =-.131804E-26  mag=    -0.0000
  in kB     -10.31294   -27.46338    -1.99486    14.47184     0.04187    -0.02486
  largest force 17.7 meV/Å
point 11
DAV:   9    -0.417910030991E+03    0.67713E-06   -0.52374E-06  4384   0.212E-02
   1 F= -.41791003E+03 E0= -.41791003E+03  d E =-.919865E-27  mag=    -0.0000
  in kB     -10.38352   -27.36880    -2.07437    14.46131     0.02281    -0.00927
  largest force 22.2 meV/Å
point 12
DAV:   7    -0.417910096993E+03   -0.98284E-07   -0.55623E-06  5144   0.306E-02
   1 F= -.41791010E+03 E0= -.41791010E+03  d E =-.899076E-27  mag=    -0.0000
  in kB     -10.40558   -27.25612    -2.07254    14.49442    -0.02162     0.01935
  largest force 19.6 meV/Å
```

The last point's cell, positions and forces are:

```
  volume of cell :      590.77
      direct lattice vectors                 reciprocal lattice vectors
    -4.110677356  7.116425772  0.000888639     0.010152742  0.146384536 -0.000044425
    -7.334979127  0.508731621  0.006612123    -0.142022732 -0.082036936  0.000152562
     0.011040389  0.002812325 11.789959211     0.000078885  0.000034975  0.084817853

 POSITION                                       TOTAL-FORCE (eV/Angst)
 -----------------------------------------------------------------------------------
     -4.05772      4.93272      2.36778        -0.000420     -0.001863      0.004604
     -7.49684      4.95802      2.37243        -0.002692     -0.004929      0.000019
     -5.62891      3.66009      5.31896         0.000371      0.004010     -0.003238
     -7.68539      7.22010      5.31889         0.002848     -0.003006      0.000653
     -7.68024      7.22064     11.21434         0.003515     -0.002756      0.000005
     -1.68852      0.82967      2.36952         0.000402      0.018808     -0.005657
     -9.57079      6.49041      8.26737        -0.000023      0.013214      0.003927
     -7.20262      2.39052      8.26878        -0.000022     -0.001385     -0.003874
     -3.76213      2.36559      8.26531        -0.004450     -0.002995     -0.000267
    -11.34635      7.47577     11.21774        -0.004112     -0.004540      0.000424
    -11.35210      7.47420      5.32188        -0.005025     -0.004943      0.000080
     -5.62452      3.66144     11.21370         0.000680      0.004562      0.002559
     -5.80386      5.93769      3.95521         0.001788     -0.003751      0.010239
     -5.80662      5.93461      0.78308         0.001070     -0.001044     -0.007354
     -5.45657      1.39034      6.67812         0.000474     -0.003059      0.006275
     -5.45487      1.39180      9.85393         0.001323     -0.004757     -0.007764
     -5.37028      1.44070      2.37194         0.002963     -0.002213      0.000330
     -9.29687      3.91533      5.32174         0.000923     -0.000059      0.002910
     -5.88899      5.88126      8.26551        -0.001151     -0.001000      0.000163
     -1.95758      3.40731     11.21244         0.001539      0.001705     -0.004034
 -----------------------------------------------------------------------------------
    total drift:                               -0.009180      0.022667     -0.010082
```

The levels, in eV, are:

```
on the mesh  k = 0.0000 0.0000 0.0000  spin 2  highest filled 0.7890  lowest empty 5.0856
on the mesh  k = 0.0000 0.0000 0.0000  spin 1  highest filled 0.7880  lowest empty 5.0851
```

The gap is 5.0851 − 0.7890 = 4.2961 eV.

Step 5:

```
point 1
DAV:  22    -0.417478330994E+03   -0.45310E-06   -0.10557E-06  3736   0.175E-02
   1 F= -.41747833E+03 E0= -.41747833E+03  d E =-.100895E-30  mag=     0.0000
  in kB     -17.32708   -36.81840    -6.51478    16.94824    -0.01307     0.02138
  largest force 258.6 meV/Å
point 2
DAV:  15    -0.417280451409E+03    0.83423E-06   -0.51009E-06  4768   0.202E-02
   1 F= -.41728045E+03 E0= -.41728045E+03  d E =-.417980E-19  mag=     0.0000
  in kB      -5.77961   -20.72989    10.19717    12.83090     0.01138    -0.05201
  largest force 852.7 meV/Å
point 3
DAV:  17    -0.417504070687E+03   -0.15043E-07   -0.86546E-07  3328   0.178E-02
   1 F= -.41750407E+03 E0= -.41750407E+03  d E =-.692886E-11  mag=    -0.0000
  in kB     -12.69820   -32.87580    -3.78072    17.44987    -0.00752     0.02732
  largest force 117.8 meV/Å
point 4
DAV:  13    -0.417500787133E+03    0.19937E-06   -0.29272E-06  4344   0.251E-02
   1 F= -.41750079E+03 E0= -.41750079E+03  d E =-.156404E-86  mag=     0.0000
  in kB     -10.97059   -30.36427     2.07201    16.65847    -0.00555    -0.03027
  largest force 196.6 meV/Å
point 5
DAV:  12    -0.417511473309E+03   -0.81397E-06   -0.34420E-06  4512   0.245E-02
   1 F= -.41751147E+03 E0= -.41751147E+03  d E =-.335670E-86  mag=    -0.0000
  in kB     -12.35557   -31.95408    -2.59521    16.90430    -0.00372     0.02084
  largest force 35.9 meV/Å
point 6
DAV:  13    -0.417512268757E+03   -0.68617E-06   -0.88232E-07  3056   0.162E-02
   1 F= -.41751227E+03 E0= -.41751227E+03  d E =-.227545E-83  mag=    -0.0000
  in kB     -11.71051   -31.47313    -1.98335    16.95444    -0.00892    -0.00087
  largest force 26.1 meV/Å
point 7
DAV:  14    -0.417503449469E+03   -0.54546E-06   -0.79961E-07  3160   0.164E-02
   1 F= -.41750345E+03 E0= -.41750345E+03  d E =-.228507E-83  mag=     0.0000
  in kB     -11.19434   -30.84909    -1.63611    16.91793    -0.01330     0.03126
  largest force 134.0 meV/Å
point 8
DAV:  12    -0.417512519803E+03   -0.42590E-06   -0.22250E-06  3848   0.229E-02
   1 F= -.41751252E+03 E0= -.41751252E+03  d E =-.232959E-83  mag=    -0.0000
  in kB     -11.68050   -31.31630    -2.03049    16.85272    -0.00309     0.01752
  largest force 15.0 meV/Å
point 9
DAV:   7    -0.417512463655E+03   -0.80091E-06   -0.33011E-06  4640   0.240E-02
   1 F= -.41751246E+03 E0= -.41751246E+03  d E =-.176972E-83  mag=    -0.0000
  in kB     -11.75818   -31.43685    -2.21067    16.87140     0.04777    -0.00553
  largest force 17.1 meV/Å
```

The last point's cell, positions and forces are:

```
  volume of cell :      601.50
      direct lattice vectors                 reciprocal lattice vectors
    -4.232052117  7.331040530  0.002489993     0.012581206  0.143669169 -0.000071594
    -7.345350222  0.643240806  0.007059161    -0.143389140 -0.082775523  0.000162145
     0.010447360  0.004947842 11.764795382     0.000083374  0.000019260  0.084999271

 POSITION                                       TOTAL-FORCE (eV/Angst)
 -----------------------------------------------------------------------------------
     -4.16475      5.14958      2.36517         0.003281     -0.005470      0.000305
     -7.59980      5.17631      2.36962         0.000971     -0.000793     -0.000365
     -5.69231      3.83057      5.30957         0.000399      0.000434     -0.001901
     -7.80854      7.49876      5.31042         0.000348     -0.001032     -0.000439
     -7.80267      7.49855     11.19081        -0.000180     -0.000354      0.000968
     -1.67305      0.83328      2.36270        -0.002176      0.016836      0.002087
     -9.71282      6.82835      8.25222         0.000746      0.005208      0.000521
     -7.22578      2.51664      8.25023        -0.001985      0.000231      0.002013
     -3.78798      2.48904      8.24845         0.003648      0.001418      0.000993
    -11.47476      7.82220     11.19571         0.000510     -0.001627     -0.001262
    -11.48130      7.81883      5.31332         0.000364     -0.001346      0.000500
     -5.68924      3.83518     11.18938         0.000824     -0.000094      0.002532
     -5.90944      6.15432      3.95056         0.002339      0.000090     -0.009882
     -5.91283      6.15229      0.78143         0.002820     -0.001256      0.004373
     -5.47852      1.51476      6.66640        -0.004796     -0.007126     -0.007756
     -5.47654      1.51506      9.83116        -0.005249     -0.004517      0.005764
     -5.36613      1.57742      2.36716         0.001742     -0.000718      0.000502
     -9.36523      4.15488      5.31266        -0.000478     -0.000172      0.003029
     -6.01925      6.08545      8.24951        -0.002530      0.000669     -0.000227
     -2.01601      3.51341     11.18844        -0.000598     -0.000379     -0.001756
 -----------------------------------------------------------------------------------
    total drift:                               -0.002918      0.011617     -0.009490
```

The levels, in eV, are:

```
on the mesh  k = 0.0000 0.0000 0.0000  spin 2  highest filled 0.6549  lowest empty 4.8425
on the mesh  k = 0.0000 0.0000 0.0000  spin 1  highest filled 0.6541  lowest empty 4.8425
```

The gap is 4.8425 − 0.6549 = 4.1876 eV.

Step 6:

```
point 1
DAV:  23    -0.417016894850E+03   -0.44592E-06   -0.96787E-07  3656   0.213E-02
   1 F= -.41701689E+03 E0= -.41701689E+03  d E =-.637286E-30  mag=    -0.0000
  in kB     -18.27280   -40.26327    -6.24615    18.96496    -0.02322     0.01293
  largest force 260.1 meV/Å
point 2
DAV:  18    -0.416790874440E+03    0.17649E-06   -0.48247E-07  2984   0.111E-02
   1 F= -.41679087E+03 E0= -.41679087E+03  d E =-.113019E-15  mag=     0.0000
  in kB      -6.61552   -23.14561    10.90427    14.16697    -0.09652    -0.00786
  largest force 890.0 meV/Å
point 3
DAV:  17    -0.417043005562E+03    0.37015E-06   -0.84661E-07  3352   0.237E-02
   1 F= -.41704301E+03 E0= -.41704301E+03  d E =-.969121E-12  mag=    -0.0000
  in kB     -13.76415   -36.38804    -3.45028    19.48900    -0.01878     0.02253
  largest force 120.0 meV/Å
point 4
DAV:  15    -0.417030181027E+03    0.12974E-06   -0.63887E-07  3192   0.142E-02
   1 F= -.41703018E+03 E0= -.41703018E+03  d E =-.108644E-17  mag=     0.0000
  in kB     -11.92044   -33.24526     3.29740    18.31100    -0.01960    -0.02399
  largest force 250.3 meV/Å
point 5
DAV:  14    -0.417051192691E+03   -0.83486E-06   -0.13107E-06  3488   0.168E-02
   1 F= -.41705119E+03 E0= -.41705119E+03  d E =-.353731E-14  mag=    -0.0000
  in kB     -13.36818   -35.28967    -2.37912    18.86473    -0.01596     0.02180
  largest force 26.7 meV/Å
point 6
DAV:  13    -0.417051169609E+03   -0.82883E-06   -0.90305E-07  3080   0.201E-02
   1 F= -.41705117E+03 E0= -.41705117E+03  d E =-.439912E-11  mag=    -0.0000
  in kB     -12.61778   -34.75001    -1.68759    19.03304    -0.01881     0.00382
  largest force 25.6 meV/Å
point 7
DAV:  11    -0.417043515394E+03    0.24038E-06   -0.48376E-06  4464   0.208E-02
   1 F= -.41704352E+03 E0= -.41704352E+03  d E =-.290092E-66  mag=    -0.0000
  in kB     -12.18438   -34.39485    -1.77297    19.02398    -0.00906    -0.00419
  largest force 121.1 meV/Å
point 8
DAV:  12    -0.417051722374E+03    0.39893E-06   -0.39396E-06  4232   0.235E-02
   1 F= -.41705172E+03 E0= -.41705172E+03  d E =-.236928E-66  mag=    -0.0000
  in kB     -12.66530   -34.66279    -1.87089    18.89875    -0.02616     0.01436
  largest force 12.8 meV/Å
point 9
DAV:  11    -0.417051985413E+03    0.73549E-06   -0.13682E-06  3400   0.165E-02
   1 F= -.41705199E+03 E0= -.41705199E+03  d E =-.158970E-65  mag=    -0.0000
  in kB     -12.97992   -34.70676    -2.25499    18.71491    -0.00983     0.02367
  largest force 28.8 meV/Å
point 10
DAV:  11    -0.417051986709E+03   -0.94171E-06   -0.12906E-06  3192   0.176E-02
   1 F= -.41705199E+03 E0= -.41705199E+03  d E =-.760998E-65  mag=    -0.0000
  in kB     -12.77825   -34.71545    -2.00608    18.86157    -0.01635     0.01895
  largest force 10.0 meV/Å
point 11
DAV:   9    -0.417052176953E+03   -0.75776E-06   -0.12794E-06  3248   0.265E-02
   1 F= -.41705218E+03 E0= -.41705218E+03  d E =-.106513E-64  mag=    -0.0000
  in kB     -12.75390   -34.70702    -2.03932    18.86689    -0.01740     0.02319
  largest force 16.2 meV/Å
```

The last point's cell, positions and forces are:

```
  volume of cell :      612.68
      direct lattice vectors                 reciprocal lattice vectors
    -4.358460767  7.551290874  0.002687987     0.015007156  0.141089558 -0.000072415
    -7.356959346  0.782535316  0.007290959    -0.144816246 -0.083585226  0.000158464
     0.009989604  0.004968105 11.749793099     0.000086428  0.000019589  0.085107800

 POSITION                                       TOTAL-FORCE (eV/Angst)
 -----------------------------------------------------------------------------------
     -4.26628      5.36769      2.36197         0.001764      0.001012      0.001010
     -7.70526      5.40135      2.36782         0.000556     -0.001608      0.000720
     -5.76018      4.00914      5.30056        -0.002253      0.002488      0.000219
     -7.94347      7.79249      5.30271        -0.006924      0.005449      0.003468
     -7.93627      7.78886     11.17761        -0.007045      0.005716     -0.002907
     -1.65795      0.83543      2.35882         0.001467      0.004778      0.000951
     -9.86250      7.16887      8.24153         0.000174     -0.000364     -0.000806
     -7.24297      2.64071      8.24086        -0.003025      0.001767     -0.000552
     -3.81416      2.61242      8.23978         0.000229     -0.001624     -0.000365
    -11.61321      8.17936     11.18260         0.002775      0.004999     -0.002530
     -4.26449      7.39272      5.29899         0.003417      0.005176      0.004676
     -5.76052      4.01915     11.17855        -0.002367      0.004698      0.000919
     -6.01050      6.37337      3.93794         0.001331     -0.008644      0.004403
     -6.01496      6.36996      0.78609         0.002655     -0.009100     -0.006345
     -5.50084      1.63305      6.65876         0.004241     -0.008626      0.009545
     -5.49838      1.63072      9.81705         0.003217     -0.009091     -0.012987
     -5.36684      1.72067      2.36424        -0.001268      0.000149     -0.000573
     -9.44015      4.40493      5.30806         0.000413      0.000820      0.000773
     -6.15566      6.29880      8.23839         0.000537      0.001294      0.000667
     -2.08094      3.62387     11.17485         0.000106      0.000711     -0.000284
 -----------------------------------------------------------------------------------
    total drift:                                0.013593     -0.024541     -0.000469
```

The levels, in eV, are:

```
on the mesh  k = 0.0000 0.0000 0.0000  spin 2  highest filled 0.5175  lowest empty 4.5981
```

The gap is 4.5981 − 0.5175 = 4.0806 eV.

Step 7:

```
point 1
DAV:  24    -0.416497266891E+03   -0.59815E-06   -0.74373E-07  3456   0.200E-02
   1 F= -.41649727E+03 E0= -.41649727E+03  d E =-.202687E-13  mag=    -0.0000
  in kB     -18.81932   -43.01444    -5.68216    20.84658    -0.01285     0.02171
  largest force 266.4 meV/Å
point 2
DAV:  15    -0.416174220303E+03   -0.61542E-06   -0.44059E-06  5168   0.227E-02
   1 F= -.41617422E+03 E0= -.41617422E+03  d E =-.848084E-29  mag=    -0.0000
  in kB      -7.15836   -23.90494    13.27385    14.46955    -0.07898     0.01461
  largest force 1124.1 meV/Å
point 3
DAV:  17    -0.416524553934E+03   -0.43740E-06   -0.10778E-06  3176   0.192E-02
   1 F= -.41652455E+03 E0= -.41652455E+03  d E =-.403811E-45  mag=    -0.0000
  in kB     -13.92909   -38.65374    -3.08365    21.28106    -0.00505     0.02155
  largest force 150.1 meV/Å
point 4
DAV:  15    -0.416517474696E+03   -0.73195E-06   -0.67228E-07  3248   0.196E-02
   1 F= -.41651747E+03 E0= -.41651747E+03  d E =-.204110E-44  mag=    -0.0000
  in kB     -12.53197   -35.94022     3.35495    20.12277    -0.01699    -0.02683
  largest force 213.5 meV/Å
point 5
DAV:  14    -0.416533998505E+03    0.70111E-07   -0.97258E-07  3232   0.220E-02
   1 F= -.41653400E+03 E0= -.41653400E+03  d E =-.131237E-44  mag=    -0.0000
  in kB     -14.19793   -37.96416    -2.29794    20.46943    -0.00425     0.01761
  largest force 27.9 meV/Å
point 6
DAV:  13    -0.416536203436E+03    0.19081E-07   -0.96307E-07  3032   0.211E-02
   1 F= -.41653620E+03 E0= -.41653620E+03  d E =-.791454E-45  mag=    -0.0000
  in kB     -13.61101   -37.40534    -1.53974    20.46504     0.00313    -0.00109
  largest force 52.0 meV/Å
point 7
DAV:  16    -0.416538986384E+03   -0.27147E-07   -0.62491E-07  3000   0.144E-02
   1 F= -.41653899E+03 E0= -.41653899E+03  d E =-.344529E-41  mag=     0.0000
  in kB     -12.45985   -35.95505    -0.52930    20.15677     0.02560    -0.02654
  largest force 112.4 meV/Å
point 8
DAV:  15    -0.416554155703E+03    0.28082E-07   -0.83126E-07  3440   0.181E-02
   1 F= -.41655416E+03 E0= -.41655416E+03  d E =-.681304E-31  mag=    -0.0000
  in kB     -11.35941   -33.82519     0.58172    19.25923     0.18091    -0.09487
  largest force 221.9 meV/Å
point 9
DAV:  17    -0.416578515511E+03   -0.69791E-06   -0.79327E-07  3112   0.187E-02
   1 F= -.41657852E+03 E0= -.41657852E+03  d E =-.265335E-88  mag=     0.0000
  in kB     -10.20623   -31.12318     1.26720    17.84534     0.59071    -0.23188
  largest force 434.9 meV/Å
point 10
DAV:  16    -0.416571589113E+03    0.48413E-06   -0.12183E-06  3560   0.198E-02
   1 F= -.41657159E+03 E0= -.41657159E+03  d E =-.362099E-46  mag=     0.0000
  in kB      -7.52190   -24.72650     3.58834    14.42520     0.69385    -0.15978
  largest force 759.4 meV/Å
point 11
DAV:  14    -0.416606238824E+03    0.62968E-06   -0.33238E-06  4216   0.378E-02
   1 F= -.41660624E+03 E0= -.41660624E+03  d E =-.525146E-22  mag=    -0.0000
  in kB     -11.62447   -31.77930    -0.96617    17.68369     0.49396    -0.17110
  largest force 394.8 meV/Å
point 12
DAV:  14    -0.416668055699E+03    0.51084E-07   -0.28758E-06  4160   0.198E-02
   1 F= -.41666806E+03 E0= -.41666806E+03  d E =-.854698E-14  mag=     0.0000
  in kB     -11.81018   -30.44257    -1.54760    16.45181     0.72937    -0.15284
  largest force 182.4 meV/Å
point 13
DAV:  14    -0.416745881895E+03    0.14890E-07   -0.25958E-06  4032   0.209E-02
   1 F= -.41674588E+03 E0= -.41674588E+03  d E =-.309772E-57  mag=     0.0000
  in kB     -10.19868   -27.73338    -1.20314    14.95276     0.16468    -0.14307
  largest force 172.3 meV/Å
point 14
DAV:  15    -0.416784008738E+03   -0.93312E-06   -0.15498E-06  3848   0.167E-02
   1 F= -.41678401E+03 E0= -.41678401E+03  d E =-.740128E-21  mag=    -0.0000
  in kB     -10.53605   -22.06916    -1.10010    12.24843     1.26568    -0.48220
  largest force 559.9 meV/Å
point 15
DAV:  16    -0.416793821405E+03    0.74892E-06   -0.47574E-06  4552   0.406E-02
   1 F= -.41679382E+03 E0= -.41679382E+03  d E =-.559263E-16  mag=    -0.0000
  in kB     -10.28406   -26.72373    -3.71481     9.85572    -0.17595    -0.00327
  largest force 421.6 meV/Å
point 16
DAV:  16    -0.416828242162E+03   -0.65982E-06   -0.10985E-06  3336   0.229E-02
   1 F= -.41682824E+03 E0= -.41682824E+03  d E =-.404610E-27  mag=    -0.0000
  in kB     -10.85456   -22.59025    -3.54397    13.04065    -0.34038     0.25360
  largest force 382.6 meV/Å
point 17
DAV:  14    -0.416855254491E+03    0.89025E-06   -0.36466E-06  4200   0.265E-02
   1 F= -.41685525E+03 E0= -.41685525E+03  d E =-.175280E-12  mag=    -0.0000
  in kB      -7.54672   -22.25437    -1.65270    11.09123    -1.29295     0.52268
  largest force 475.3 meV/Å
point 18
DAV:  15    -0.416847579660E+03    0.14270E-06   -0.15550E-06  3712   0.183E-02
   1 F= -.41684758E+03 E0= -.41684758E+03  d E =-.440789E-13  mag=    -0.0000
  in kB      -8.87249   -22.49338    -0.57418    10.77082     2.37076    -1.58491
  largest force 664.3 meV/Å
point 19
DAV:  16    -0.416855255749E+03   -0.91084E-06   -0.32023E-06  3936   0.197E-02
   1 F= -.41685526E+03 E0= -.41685526E+03  d E =-.664329E-12  mag=    -0.0000
  in kB      -7.57423   -22.27235    -1.67405    11.08880    -1.29146     0.52319
  largest force 473.7 meV/Å
```

The last point's cell, positions and forces are:

```
  volume of cell :      631.26
      direct lattice vectors                 reciprocal lattice vectors
    -4.512657030  7.764268289  0.158147035     0.017888969  0.139233215 -0.002006077
    -7.368154183  0.947868210  0.082777832    -0.146684691 -0.085259003  0.000228079
    -0.087922137  0.183180107 11.929708378     0.000780669 -0.001254160  0.083849357

 POSITION                                       TOTAL-FORCE (eV/Angst)
 -----------------------------------------------------------------------------------
     -4.06982      5.61036      2.48402        -0.056926      0.085132      0.066934
     -7.60506      5.38937      2.59524        -0.019622      0.019407     -0.016510
     -5.76526      4.56021      5.55635        -0.016139     -0.303013      0.241300
     -3.98321      0.65226      5.38040         0.075463      0.001408     -0.085150
     -8.50283      8.30626     11.62488         0.110461     -0.045103      0.116236
     -1.72499      0.70875      2.39578        -0.036865     -0.199207     -0.023925
    -10.27994      7.34601      8.53504         0.017920      0.111475      0.056534
     -7.06434      2.83406      8.41919        -0.280799      0.219386      0.023208
     -3.81285      2.55143      8.47514         0.201654      0.004564     -0.009606
     -7.54329      1.34597     11.42105        -0.005057      0.053012     -0.022688
     -0.19979      0.23262      5.36832        -0.009977      0.094174      0.026672
     -5.99220      4.78988     11.41858        -0.034084     -0.027842     -0.021667
     -5.87108      6.40894      4.08193         0.172206      0.298718     -0.324784
     -5.95000      6.48476      0.99137         0.063416      0.138504      0.040162
     -5.57153      1.68174      6.83624        -0.054200     -0.181718      0.093490
     -5.56162      1.55128      9.96690        -0.145880     -0.200204     -0.157815
     -5.52926      2.18398      2.45186        -0.009440     -0.042096     -0.004866
     -9.48736      4.71369      5.59063         0.007179     -0.020091      0.012407
     -6.53774      6.86443      8.50451         0.011617      0.025650      0.006039
     -2.28025      3.83579     11.50108         0.009074     -0.032156     -0.015973
 -----------------------------------------------------------------------------------
    total drift:                               -0.005652     -0.003034     -0.001936
```

The levels, in eV, are:

```
on the mesh  k = 0.3333 0.0000 0.0000  spin 1  highest filled 0.7930  lowest empty 4.9194
on the mesh  k = 0.0000 0.0000 0.0000  spin 2  highest filled 0.7249  lowest empty 4.5165
```

The gap is 4.5165 − 0.7930 = 3.7235 eV.

The table follows the longest of each kind of bond that the unstrained crystal has, which are the contacts within 1.2 times an atom's nearest distance and under 1 Å longer than the sum of the covalent radii, or else under 1.1 times that sum, counting only a cation's distances to anions. Together, the steps are:

| strain (%) | stress (GPa) | energy (meV/atom) | volume (Å³/atom) | space group | gap on the mesh (eV) | cell's moment (μB) | largest atom's moment (μB) | longest Fr–Cl (Å) | longest Mn–Cl (Å) |
| --- | --- | --- | --- | --- | --- | --- | --- | --- | --- |
| 0.00 | -0.002 | 0.00 | 27.702 | P63/mmc | 4.604 | 0.00 | 4.48 | 3.739 | 2.547 |
| 3.00 | 1.080 | 2.91 | 28.137 | Cc | 4.567 | 0.00 | 4.48 | 3.775 | 2.563 |
| 6.09 | 1.968 | 10.94 | 28.584 | Cmcm | 4.499 | 0.00 | 4.47 | 3.874 | 2.589 |
| 9.27 | 2.707 | 23.39 | 29.046 | Cmcm | 4.402 | 0.00 | 4.46 | 3.994 | 2.622 |
| 12.55 | 3.337 | 39.77 | 29.538 | Cc | 4.296 | 0.00 | 4.46 | 4.111 | 2.660 |
| 15.93 | 3.894 | 59.65 | 30.075 | Cmcm | 4.188 | 0.00 | 4.45 | 4.237 | 2.701 |
| 19.41 | 4.341 | 82.66 | 30.634 | Cc | 4.081 | 0.00 | 4.44 | 4.367 | 2.762 |
| 22.99 | 2.612 | 92.51 | 31.563 | P1 | 3.724 | 0.00 | 4.38 | 5.169 | 3.611 |

At step 7 the atoms were still moving when the relaxation stopped, with a force of 474 meV/Å, so that row is no relaxed state. In the relaxed steps the other five stresses stay within 0.017 GPa of the unstrained cell's. The first step's rise in stress over its strain is 36.1 GPa, where the elastic tensor, calculated separately, gives 41.1 for a very small one. The work of a step is the mean of stress times volume at its two ends, times its logarithmic strain, summed over the components. Up to step 6 that comes to 82.8 meV per atom, against a rise in energy of 82.7.

The stress was at its highest in the last relaxed step, and the next step did not settle, so that stress, 4.34 GPa at a strain of 19.4%, is only a lower bound on this path's strength.

### The pull along [1 0 0]

In Cartesian axes the pull is along (1.00, 0.00, 0.00). Each step adds a strain of 3% to the last cell.

Step 1:

```
point 1
DAV:  26    -0.418612879869E+03   -0.17303E-06   -0.49986E-07  3432   0.152E-02
   1 F= -.41861288E+03 E0= -.41861288E+03  d E =-.602098E-17  mag=    -0.0000
  in kB     -19.50674    -8.81121    -8.28758     0.00832    -0.00428     0.02022
  largest force 240.8 meV/Å
point 2
DAV:  18    -0.418459179846E+03    0.87115E-06   -0.94315E-07  3136   0.201E-02
   1 F= -.41845918E+03 E0= -.41845918E+03  d E =-.414664E-13  mag=    -0.0000
  in kB      -2.66533     2.41891    10.38046    -0.03142    -0.10399     0.14112
  largest force 811.4 meV/Å
point 3
DAV:  17    -0.418639013777E+03   -0.86429E-06   -0.74665E-07  3208   0.194E-02
   1 F= -.41863901E+03 E0= -.41863901E+03  d E =-.228108E-88  mag=    -0.0000
  in kB     -15.98121    -4.71160    -5.39552     0.01410    -0.00066     0.01981
  largest force 115.9 meV/Å
point 4
DAV:  13    -0.418643391841E+03   -0.35898E-06   -0.38379E-06  4024   0.201E-02
   1 F= -.41864339E+03 E0= -.41864339E+03  d E =-.115994E-85  mag=    -0.0000
  in kB     -13.04681    -2.22763    -0.17830     0.01515    -0.00708    -0.00228
  largest force 134.6 meV/Å
point 5
DAV:  16    -0.418626551922E+03    0.63864E-06   -0.60677E-07  3160   0.164E-02
   1 F= -.41862655E+03 E0= -.41862655E+03  d E =-.254302E-85  mag=     0.0000
  in kB     -10.45548    -0.89362    -3.07886    -0.00078     0.02124     0.12021
  largest force 175.6 meV/Å
point 6
DAV:  15    -0.418647200356E+03   -0.96942E-06   -0.12568E-06  3312   0.169E-02
   1 F= -.41864720E+03 E0= -.41864720E+03  d E =-.667634E-86  mag=    -0.0000
  in kB     -13.24174    -2.73944    -1.86541     0.02058    -0.01156     0.02521
  largest force 53.8 meV/Å
point 7
DAV:  15    -0.418640517738E+03   -0.97249E-06   -0.61528E-07  3096   0.158E-02
   1 F= -.41864052E+03 E0= -.41864052E+03  d E =-.661198E-21  mag=     0.0000
  in kB     -13.68285    -2.78687    -3.67178    -0.01074     0.01721     0.08883
  largest force 165.6 meV/Å
point 8
DAV:  14    -0.418648463215E+03   -0.62972E-06   -0.73313E-07  3160   0.167E-02
   1 F= -.41864846E+03 E0= -.41864846E+03  d E =-.205066E-20  mag=    -0.0000
  in kB     -13.03595    -2.33571    -2.12587     0.02167     0.00071    -0.03045
  largest force 32.4 meV/Å
point 9
DAV:  12    -0.418647230713E+03    0.10307E-06   -0.98616E-07  3104   0.179E-02
   1 F= -.41864723E+03 E0= -.41864723E+03  d E =-.172444E-19  mag=    -0.0000
  in kB     -12.89851    -2.15487    -2.46030    -0.00736    -0.00903    -0.00199
  largest force 55.9 meV/Å
point 10
DAV:  12    -0.418648728679E+03   -0.19947E-07   -0.68238E-07  3048   0.164E-02
   1 F= -.41864873E+03 E0= -.41864873E+03  d E =-.637230E-20  mag=    -0.0000
  in kB     -13.10915    -2.40184    -2.25030     0.02144    -0.00514     0.00022
  largest force 12.0 meV/Å
```

The last point's cell, positions and forces are:

```
  volume of cell :      562.75
      direct lattice vectors                 reciprocal lattice vectors
    -3.760333300  6.270252329  0.001583228    -0.000014519  0.159474522 -0.000056313
    -7.517605409 -0.000681983  0.006860770    -0.133013703 -0.079769693  0.000154837
     0.011367969  0.004216489 11.937972391     0.000076445  0.000024694  0.083766237

 POSITION                                       TOTAL-FORCE (eV/Angst)
 -----------------------------------------------------------------------------------
     -3.82765      4.10100      2.39908        -0.005741      0.002324      0.001653
     -7.28477      4.10115      2.40220        -0.002829     -0.004082      0.001912
     -5.55268      3.00254      5.38631        -0.000781      0.002920     -0.002453
     -7.43166      6.13756      5.38581        -0.008180      0.003709      0.005563
     -7.42683      6.13912     11.35560        -0.004906      0.002763     -0.002726
     -1.79699      0.80705      2.39843         0.001198      0.001072     -0.000613
     -9.31062      5.19780      8.37310         0.001100      0.000349     -0.000654
     -7.27863      1.90348      8.37167        -0.003626      0.004232      0.002101
     -3.82224      1.90446      8.36867        -0.004392     -0.001613      0.001549
    -11.18531      6.13958     11.35839        -0.007047     -0.002685      0.005640
    -11.19136      6.13803      5.38968        -0.004972     -0.002057     -0.003285
     -5.54729      3.00414     11.35536        -0.000637      0.000578     -0.000265
     -5.55593      5.10059      3.99182         0.011617     -0.003056      0.000871
     -5.55868      5.09954      0.80936         0.009369     -0.000425     -0.006180
     -5.55264      0.90412      6.77907         0.009641     -0.003408     -0.003189
     -5.54950      0.90532      9.96229         0.009466     -0.001773      0.000028
     -5.55562      0.88027      2.40212        -0.000201     -0.002081     -0.000370
     -1.79546      3.00327      5.38251         0.000590      0.000441      0.000134
     -5.55162      5.12497      8.36978        -0.000066      0.002631      0.000337
     -1.78979      3.00492     11.35183         0.000396      0.000163     -0.000053
 -----------------------------------------------------------------------------------
    total drift:                                0.014844     -0.009129     -0.006908
```

The levels, in eV, are:

```
on the mesh  k = 0.0000 0.0000 0.0000  spin 1  highest filled 1.1326  lowest empty 5.7021
on the mesh  k = 0.0000 0.0000 0.0000  spin 2  highest filled 1.1326  lowest empty 5.7019
```

The gap is 5.7019 − 1.1326 = 4.5693 eV.

Step 2:

```
point 1
DAV:  25    -0.418453336323E+03    0.80183E-06   -0.50290E-07  3536   0.138E-02
   1 F= -.41845334E+03 E0= -.41845334E+03  d E =-.883076E-18  mag=    -0.0000
  in kB     -28.13224    -8.67651    -7.93179     0.03316    -0.00280     0.00945
  largest force 243.2 meV/Å
point 2
DAV:  16    -0.418147008726E+03    0.46507E-06   -0.12178E-06  3456   0.228E-02
   1 F= -.41814701E+03 E0= -.41814701E+03  d E =-.316569E-12  mag=    -0.0000
  in kB      -7.69683     3.41962    14.66251    -0.06701    -1.00569     0.10837
  largest force 1117.9 meV/Å
point 3
DAV:  18    -0.418481053522E+03   -0.15359E-06   -0.99854E-07  3120   0.188E-02
   1 F= -.41848105E+03 E0= -.41848105E+03  d E =-.233060E-12  mag=     0.0000
  in kB     -24.18447    -3.96174    -4.90304     0.02958     0.02229     0.01975
  largest force 91.9 meV/Å
point 4
DAV:  16    -0.418481352546E+03   -0.70996E-06   -0.65064E-07  3136   0.211E-02
   1 F= -.41848135E+03 E0= -.41848135E+03  d E =-.557875E-12  mag=    -0.0000
  in kB     -21.24161    -1.43368     1.46867     0.02488    -0.00999     0.00266
  largest force 170.9 meV/Å
point 5
DAV:  13    -0.418473995950E+03   -0.80221E-07   -0.33252E-06  4192   0.258E-02
   1 F= -.41847400E+03 E0= -.41847400E+03  d E =-.309894E-13  mag=     0.0000
  in kB     -20.17020    -1.28812    -2.92220    -0.08802    -0.71401     0.09604
  largest force 171.2 meV/Å
point 6
DAV:  18    -0.418488152413E+03   -0.10453E-06   -0.44036E-07  3096   0.111E-02
   1 F= -.41848815E+03 E0= -.41848815E+03  d E =-.709680E-12  mag=    -0.0000
  in kB     -21.97676    -2.43905    -0.62749     0.02832     0.04218     0.00805
  largest force 40.7 meV/Å
point 7
DAV:  14    -0.418489209653E+03   -0.70175E-06   -0.70535E-07  3112   0.171E-02
   1 F= -.41848921E+03 E0= -.41848921E+03  d E =-.110579E-10  mag=    -0.0000
  in kB     -21.88790    -2.23120    -2.40311     0.00268    -0.13281     0.04343
  largest force 38.2 meV/Å
point 8
DAV:  16    -0.418481625099E+03    0.20846E-06   -0.58941E-07  3264   0.143E-02
   1 F= -.41848163E+03 E0= -.41848163E+03  d E =-.413426E-70  mag=     0.0000
  in kB     -21.31482    -1.86985    -4.02254    -0.00625     0.16678     0.08135
  largest force 107.9 meV/Å
point 9
DAV:  10    -0.418489218886E+03    0.47752E-07   -0.78732E-06  5424   0.234E-02
   1 F= -.41848922E+03 E0= -.41848922E+03  d E =-.310446E-11  mag=    -0.0000
  in kB     -21.77075    -2.32613    -2.33650     0.01973     0.05979     0.00449
  largest force 41.5 meV/Å
point 10
DAV:  13    -0.418488132138E+03    0.18059E-06   -0.91768E-07  3184   0.185E-02
   1 F= -.41848813E+03 E0= -.41848813E+03  d E =-.976532E-12  mag=    -0.0000
  in kB     -21.82200    -2.34316    -1.64647     0.03911     0.02162     0.00382
  largest force 57.1 meV/Å
point 11
DAV:   9    -0.418489734348E+03   -0.37426E-06   -0.75280E-06  4960   0.305E-02
   1 F= -.41848973E+03 E0= -.41848973E+03  d E =-.405573E-11  mag=    -0.0000
  in kB     -21.80717    -2.27986    -2.30887    -0.00211     0.04568     0.01502
  largest force 18.8 meV/Å
```

The last point's cell, positions and forces are:

```
  volume of cell :      571.62
      direct lattice vectors                 reciprocal lattice vectors
    -3.872534854  6.211790570  0.000680175    -0.000029693  0.160965670 -0.000030021
    -7.743133388 -0.001427050  0.007096925    -0.129131721 -0.080502905  0.000137665
     0.011285162  0.002218306 11.882877356     0.000077124  0.000038866  0.084154621

 POSITION                                       TOTAL-FORCE (eV/Angst)
 -----------------------------------------------------------------------------------
     -3.98980      4.05354      2.38775         0.000694      0.005560      0.000578
     -7.45370      4.05388      2.39083        -0.015183     -0.005046      0.000892
     -5.72057      2.97410      5.36172         0.002736     -0.005983      0.001566
     -7.65704      6.07903      5.36036         0.000558      0.001601      0.004343
     -7.65136      6.08005     11.30232         0.005579     -0.000771     -0.000721
     -1.85067      0.81501      2.38768         0.001520      0.000178     -0.000668
     -9.58869      5.13007      8.33354         0.000961      0.001063     -0.001180
     -7.44958      1.89230      8.33364        -0.006499      0.003425     -0.000450
     -3.98217      1.89387      8.33007        -0.009766     -0.007207      0.000117
    -11.51946      6.08018     11.30443        -0.015021     -0.006592      0.009164
    -11.52616      6.07884      5.36537        -0.008382     -0.003152     -0.004574
     -5.71466      2.97517     11.30011         0.002947     -0.002295      0.001630
     -5.72280      5.06047      3.98216         0.009257      0.000625     -0.007776
     -5.72550      5.05855      0.79716         0.009856      0.008610      0.002331
     -5.71956      0.88702      6.74277         0.009028      0.003261     -0.008005
     -5.71622      0.88716      9.92247         0.011538      0.004589      0.000903
     -5.72213      0.83475      2.39020        -0.000421      0.002278      0.001572
     -1.84881      2.97286      5.35756        -0.000177      0.001278     -0.000515
     -5.71769      5.11201      8.33042         0.000338     -0.002367     -0.000715
     -1.84327      2.97409     11.29749         0.000436      0.000944      0.001510
 -----------------------------------------------------------------------------------
    total drift:                                0.000099      0.005124      0.003730
```

The levels, in eV, are:

```
on the mesh  k = 0.0000 0.0000 0.0000  spin 2  highest filled 1.0263  lowest empty 5.5266
```

The gap is 5.5266 − 1.0263 = 4.5003 eV.

Step 3:

```
point 1
DAV:  22    -0.418207239954E+03    0.45212E-06   -0.91309E-07  3592   0.171E-02
   1 F= -.41820724E+03 E0= -.41820724E+03  d E =-.125068E-18  mag=     0.0000
  in kB     -35.13908    -8.26177    -7.51341    -0.01038     0.04710     0.02025
  largest force 248.0 meV/Å
point 2
DAV:  14    -0.417934116782E+03   -0.94817E-06   -0.85144E-06  5368   0.244E-02
   1 F= -.41793412E+03 E0= -.41793412E+03  d E =-.423366E-62  mag=    -0.0000
  in kB     -15.65695     2.03574    12.65665    -0.07920    -0.09666     0.10034
  largest force 1016.2 meV/Å
point 3
DAV:  15    -0.418233656168E+03   -0.19390E-07   -0.20683E-06  3920   0.283E-02
   1 F= -.41823366E+03 E0= -.41823366E+03  d E =-.340642E-65  mag=     0.0000
  in kB     -31.16448    -3.25506    -4.52558     0.00373     0.02728     0.02596
  largest force 99.0 meV/Å
point 4
DAV:  16    -0.418234058317E+03    0.38931E-06   -0.59565E-07  3056   0.191E-02
   1 F= -.41823406E+03 E0= -.41823406E+03  d E =-.205743E-60  mag=     0.0000
  in kB     -28.70231    -1.36880     1.39055     0.02647     0.00389     0.03032
  largest force 160.7 meV/Å
point 5
DAV:  14    -0.418235996500E+03   -0.57316E-06   -0.16648E-06  3416   0.142E-02
   1 F= -.41823600E+03 E0= -.41823600E+03  d E =-.259396E-60  mag=     0.0000
  in kB     -28.48609    -2.35787    -2.81825    -0.06606    -0.02462     0.09020
  largest force 126.5 meV/Å
point 6
DAV:  18    -0.418158860970E+03    0.29711E-06   -0.83608E-07  3288   0.169E-02
   1 F= -.41815886E+03 E0= -.41815886E+03  d E =-.901238E-50  mag=    -0.0000
  in kB     -28.27678    -2.33631    -4.42200     0.12915    -0.05230    -0.07524
  largest force 336.4 meV/Å
point 7
DAV:  15    -0.418241315205E+03    0.80068E-06   -0.22761E-06  3640   0.336E-02
   1 F= -.41824132E+03 E0= -.41824132E+03  d E =-.454041E-51  mag=    -0.0000
  in kB     -29.13916    -1.78157    -2.62596     0.02312     0.00460     0.06645
  largest force 38.5 meV/Å
point 8
DAV:  12    -0.418239925136E+03    0.62533E-06   -0.37950E-06  4184   0.211E-02
   1 F= -.41823993E+03 E0= -.41823993E+03  d E =-.923902E-52  mag=     0.0000
  in kB     -29.37808    -1.90345    -1.66332     0.06528     0.00232    -0.07018
  largest force 58.6 meV/Å
point 9
DAV:  13    -0.418241833342E+03   -0.58764E-06   -0.95784E-07  3200   0.196E-02
   1 F= -.41824183E+03 E0= -.41824183E+03  d E =-.118239E-51  mag=    -0.0000
  in kB     -29.17575    -2.04785    -2.36764     0.00197     0.00126     0.06105
  largest force 11.3 meV/Å
```

The last point's cell, positions and forces are:

```
  volume of cell :      580.86
      direct lattice vectors                 reciprocal lattice vectors
    -3.988899422  6.152182087  0.002265208    -0.000023853  0.162528507 -0.000050221
    -7.975425997 -0.001167778  0.008715248    -0.125373116 -0.081288398  0.000122147
     0.009160149  0.003659022 11.837166167     0.000092312  0.000028747  0.084479599

 POSITION                                       TOTAL-FORCE (eV/Angst)
 -----------------------------------------------------------------------------------
     -4.15767      4.01111      2.38035        -0.003808      0.001149     -0.000134
     -7.63353      4.01158      2.38351        -0.003115     -0.003253      0.000103
     -5.89264      2.94292      5.33788        -0.001118      0.005148      0.001365
     -7.88536      6.02083      5.34218        -0.002525     -0.000105      0.001831
     -7.88065      6.02318     11.26139        -0.002259     -0.000270     -0.001486
     -1.90892      0.82989      2.37889         0.000548     -0.005477     -0.000427
     -9.87772      5.06400      8.30435         0.001383      0.003601     -0.000199
     -7.62449      1.87944      8.30228        -0.004512      0.003416      0.000213
     -4.15057      1.88175      8.29957        -0.003992     -0.002632     -0.000207
     -3.89669      6.02396     11.25690        -0.000350     -0.001167     -0.001263
     -3.90057      6.02221      5.33800        -0.000599     -0.001509      0.000898
     -5.88882      2.94500     11.26315        -0.001138      0.004796     -0.001674
     -5.89574      5.02036      3.97043         0.005499     -0.003801      0.008878
     -5.89904      5.01892      0.79356         0.007364     -0.002924     -0.008111
     -5.89067      0.87178      6.70968         0.006560      0.002317      0.007632
     -5.88800      0.87277      9.89295         0.003164      0.001205     -0.005375
     -5.89567      0.79347      2.38258         0.000261      0.000248     -0.000257
     -1.90519      2.94611      5.33846        -0.000384     -0.000069     -0.001373
     -5.88968      5.09629      8.30013        -0.000211     -0.000095     -0.000303
     -9.87572      2.94724     11.26409        -0.000767     -0.000578     -0.000110
 -----------------------------------------------------------------------------------
    total drift:                                0.012456      0.002696      0.006494
```

The levels, in eV, are:

```
on the mesh  k = 0.0000 0.0000 0.0000  spin 1  highest filled 0.9107  lowest empty 5.3169
on the mesh  k = 0.0000 0.0000 0.0000  spin 2  highest filled 0.9106  lowest empty 5.3164
```

The gap is 5.3164 − 0.9107 = 4.4057 eV.

Step 4:

```
point 1
DAV:  26    -0.417881472661E+03    0.44932E-06   -0.45438E-07  3432   0.158E-02
   1 F= -.41788147E+03 E0= -.41788147E+03  d E =-.150341E-70  mag=     0.0000
  in kB     -41.29526    -7.89753    -7.27783     0.00884     0.00359     0.06065
  largest force 248.7 meV/Å
point 2
DAV:  18    -0.417581746200E+03    0.83779E-07   -0.53786E-07  3120   0.142E-02
   1 F= -.41758175E+03 E0= -.41758175E+03  d E =-.954635E-34  mag=    -0.0000
  in kB     -20.70449     2.19129    13.30986    -0.02598    -0.02995     0.09189
  largest force 1090.1 meV/Å
point 3
DAV:  18    -0.417907644428E+03   -0.15003E-06   -0.69029E-07  3120   0.142E-02
   1 F= -.41790764E+03 E0= -.41790764E+03  d E =-.417964E-44  mag=    -0.0000
  in kB     -37.62488    -3.13040    -4.37187     0.00672     0.00311     0.06079
  largest force 105.0 meV/Å
point 4
DAV:  16    -0.417906166750E+03    0.80571E-06   -0.54642E-07  3016   0.166E-02
   1 F= -.41790617E+03 E0= -.41790617E+03  d E =-.458137E-38  mag=     0.0000
  in kB     -34.78175    -1.31069     1.79857     0.03614    -0.00468     0.03710
  largest force 172.4 meV/Å
point 5
DAV:  13    -0.417914679160E+03   -0.63919E-07   -0.33058E-06  3640   0.380E-02
   1 F= -.41791468E+03 E0= -.41791468E+03  d E =-.148897E-34  mag=    -0.0000
  in kB     -36.11814    -2.82765    -2.85398     0.00685     0.00063     0.05202
  largest force 34.7 meV/Å
point 6
DAV:  12    -0.417914370827E+03    0.36971E-06   -0.10203E-06  3352   0.210E-02
   1 F= -.41791437E+03 E0= -.41791437E+03  d E =-.130908E-30  mag=    -0.0000
  in kB     -35.65396    -1.66997    -1.69877     0.08724     0.00830    -0.01784
  largest force 52.3 meV/Å
point 7
DAV:  13    -0.417902887733E+03   -0.13102E-06   -0.11342E-06  3488   0.189E-02
   1 F= -.41790289E+03 E0= -.41790289E+03  d E =-.133915E-28  mag=     0.0000
  in kB     -35.04554    -0.76093    -0.99301     0.04199    -0.02157     0.15467
  largest force 140.0 meV/Å
point 8
DAV:  15    -0.417915265238E+03   -0.47797E-06   -0.72466E-07  3176   0.172E-02
   1 F= -.41791527E+03 E0= -.41791527E+03  d E =-.403322E-28  mag=    -0.0000
  in kB     -35.51149    -2.04142    -2.03378     0.02083    -0.01363     0.00396
  largest force 20.2 meV/Å
point 9
DAV:  15    -0.417914743907E+03   -0.77542E-06   -0.69427E-07  3168   0.201E-02
   1 F= -.41791474E+03 E0= -.41791474E+03  d E =-.537557E-28  mag=    -0.0000
  in kB     -35.51525    -2.73806    -2.53393    -0.10229     0.02227     0.06477
  largest force 39.0 meV/Å
point 10
DAV:  12    -0.417915655841E+03   -0.16337E-06   -0.22498E-06  3664   0.219E-02
   1 F= -.41791566E+03 E0= -.41791566E+03  d E =-.184453E-27  mag=    -0.0000
  in kB     -35.54175    -2.16534    -2.09882     0.02766     0.00109     0.02803
  largest force 9.8 meV/Å
```

The last point's cell, positions and forces are:

```
  volume of cell :      590.76
      direct lattice vectors                 reciprocal lattice vectors
    -4.108842902  6.099632027  0.001677316    -0.000015791  0.163933694 -0.000054464
    -8.214690288 -0.000788878  0.007220695    -0.121725132 -0.081996699  0.000146258
     0.011526146  0.003917891 11.789253378     0.000074557  0.000026898  0.084822932

 POSITION                                       TOTAL-FORCE (eV/Angst)
 -----------------------------------------------------------------------------------
     -4.32964      3.96898      2.36857         0.000868      0.000061      0.000068
     -7.81226      3.96816      2.37272        -0.000901     -0.000627     -0.001040
     -6.06749      2.91924      5.31844         0.000070      0.007899     -0.005725
     -8.12268      5.96923      5.32055         0.002968     -0.001560     -0.002428
     -8.11567      5.97356     11.21423         0.001695     -0.000548      0.002022
     -1.96237      0.83485      2.36984         0.000336      0.003133     -0.002749
    -10.17522      5.00601      8.27013        -0.000692      0.002838      0.000274
     -7.80876      1.87353      8.26732         0.001534     -0.000755      0.001248
     -4.32679      1.87251      8.26389         0.001930      0.001119      0.002620
     -4.01115      5.97391     11.21070        -0.000044     -0.000500      0.002084
    -12.22961      5.96910      5.32360        -0.001525     -0.001400     -0.002326
     -6.06283      2.92233     11.21363         0.000395     -0.000218      0.000003
     -6.07001      4.98138      3.95714        -0.000217     -0.002659      0.000824
     -6.07331      4.98105      0.78183        -0.002188      0.003076      0.005837
     -6.06785      0.86005      6.67905        -0.003048     -0.006740     -0.001855
     -6.06591      0.86233      9.85251        -0.000634     -0.003801      0.002327
     -6.06930      0.75250      2.37222        -0.000246      0.002422      0.000920
     -1.96046      2.91916      5.31777        -0.000188      0.001915     -0.003021
     -6.06674      5.08847      8.26546         0.000198     -0.003062     -0.000053
    -10.16929      2.92383     11.21989        -0.000311     -0.000592      0.000971
 -----------------------------------------------------------------------------------
    total drift:                               -0.009372      0.002274     -0.008756
```

The levels, in eV, are:

```
on the mesh  k = 0.0000 0.0000 0.0000  spin 1  highest filled 0.7882  lowest empty 5.0862
```

The gap is 5.0862 − 0.7882 = 4.2980 eV.

Step 5:

```
point 1
DAV:  23    -0.417484317974E+03   -0.68076E-06   -0.89763E-07  3640   0.212E-02
   1 F= -.41748432E+03 E0= -.41748432E+03  d E =-.433525E-25  mag=    -0.0000
  in kB     -46.67907    -7.74137    -6.61729     0.00123    -0.00054     0.03718
  largest force 249.2 meV/Å
point 2
DAV:  16    -0.417223324854E+03   -0.12260E-06   -0.21165E-06  3560   0.185E-02
   1 F= -.41722332E+03 E0= -.41722332E+03  d E =-.892243E-14  mag=    -0.0000
  in kB     -26.43683     1.61780    12.06725    -0.20450    -0.06051    -0.00139
  largest force 955.8 meV/Å
point 3
DAV:  14    -0.417510176743E+03   -0.70047E-06   -0.46917E-06  4568   0.442E-02
   1 F= -.41751018E+03 E0= -.41751018E+03  d E =-.166208E-12  mag=    -0.0000
  in kB     -43.07172    -3.05198    -3.75913     0.02966     0.00031     0.04258
  largest force 101.8 meV/Å
point 4
DAV:  14    -0.417504134734E+03    0.28995E-06   -0.76923E-07  3272   0.154E-02
   1 F= -.41750413E+03 E0= -.41750413E+03  d E =-.837454E-11  mag=     0.0000
  in kB     -39.95754    -1.67374     2.51336     0.00380    -0.00389     0.04054
  largest force 214.2 meV/Å
point 5
DAV:  14    -0.417518032956E+03    0.22215E-06   -0.78691E-07  3184   0.204E-02
   1 F= -.41751803E+03 E0= -.41751803E+03  d E =-.243829E-87  mag=    -0.0000
  in kB     -41.74641    -2.97259    -2.72004    -0.00935    -0.00432     0.04157
  largest force 26.9 meV/Å
point 6
DAV:  12    -0.417518841934E+03   -0.33155E-06   -0.67449E-07  3160   0.204E-02
   1 F= -.41751884E+03 E0= -.41751884E+03  d E =-.198823E-84  mag=    -0.0000
  in kB     -41.16509    -2.01772    -1.82145     0.02673     0.01471     0.04427
  largest force 17.2 meV/Å
point 7
DAV:  10    -0.417517083939E+03    0.40554E-06   -0.21987E-06  4024   0.191E-02
   1 F= -.41751708E+03 E0= -.41751708E+03  d E =-.128123E-84  mag=    -0.0000
  in kB     -40.81169    -1.89592    -1.96491    -0.01173    -0.03827     0.04816
  largest force 63.9 meV/Å
point 8
DAV:  13    -0.417518953171E+03   -0.84017E-06   -0.79235E-07  3200   0.155E-02
   1 F= -.41751895E+03 E0= -.41751895E+03  d E =-.363693E-84  mag=    -0.0000
  in kB     -41.07634    -2.12035    -1.96361    -0.01004    -0.00136     0.04389
  largest force 10.1 meV/Å
point 9
DAV:   9    -0.417518793866E+03   -0.65008E-06   -0.10167E-06  3352   0.297E-02
   1 F= -.41751879E+03 E0= -.41751879E+03  d E =-.258496E-84  mag=    -0.0000
  in kB     -40.93285    -2.23456    -2.13684     0.00110    -0.00896     0.04734
  largest force 25.2 meV/Å
point 10
DAV:   9    -0.417518997887E+03    0.73205E-06   -0.17151E-06  3520   0.266E-02
   1 F= -.41751900E+03 E0= -.41751900E+03  d E =-.118254E-83  mag=    -0.0000
  in kB     -41.03512    -2.13784    -2.08712     0.00397     0.00222     0.05082
  largest force 10.0 meV/Å
```

The last point's cell, positions and forces are:

```
  volume of cell :      601.26
      direct lattice vectors                 reciprocal lattice vectors
    -4.232057138  6.041067037  0.002351544    -0.000016679  0.165522008 -0.000055020
    -8.461129871 -0.000849751  0.008528445    -0.118179081 -0.082790163  0.000128160
     0.010015889  0.003910769 11.762161929     0.000085692  0.000026937  0.085018302

 POSITION                                       TOTAL-FORCE (eV/Angst)
 -----------------------------------------------------------------------------------
     -4.51035      3.92512      2.36441        -0.007388      0.005127     -0.001686
     -7.99717      3.92450      2.36803        -0.002567     -0.002326     -0.001192
     -6.25033      2.89334      5.30736         0.001961     -0.007576      0.006185
     -8.36622      5.91183      5.30901        -0.004709      0.001538      0.004423
     -8.35847      5.91493     11.19046        -0.003350      0.000252     -0.003984
     -2.02282      0.84692      2.36446         0.001442     -0.003744     -0.000910
    -10.48014      4.94011      8.25299         0.000133     -0.007048      0.000799
     -7.99247      1.86035      8.24937        -0.004249      0.003550      0.000156
     -4.50535      1.86004      8.24687        -0.002369     -0.000741     -0.000008
     -4.13372      5.91623     11.18555         0.002703     -0.000300     -0.001655
    -12.59693      5.91227      5.31339         0.003837      0.000856      0.002008
     -6.24606      2.89328     11.18946         0.002343     -0.002275     -0.002128
     -6.25419      4.93627      3.94786         0.003886      0.003646      0.000929
     -6.25773      4.93728      0.78114         0.005065      0.002657      0.002728
     -6.25071      0.84785      6.66554         0.000938      0.004979     -0.003146
     -6.24901      0.85062      9.83094         0.000571      0.000376     -0.002256
     -6.25302      0.71140      2.36833         0.000321      0.001311      0.000508
     -2.02208      2.89165      5.30476         0.000753      0.000760      0.000403
     -6.24883      5.07325      8.24739        -0.000095     -0.001918     -0.000681
     -2.01743      2.89539     11.18605         0.000772      0.000876     -0.000494
 -----------------------------------------------------------------------------------
    total drift:                               -0.002585      0.009171     -0.007635
```

The levels, in eV, are:

```
on the mesh  k = 0.0000 0.0000 0.0000  spin 2  highest filled 0.6584  lowest empty 4.8470
on the mesh  k = 0.0000 0.0000 0.0000  spin 1  highest filled 0.6558  lowest empty 4.8466
```

The gap is 4.8466 − 0.6584 = 4.1882 eV.

Step 6:

```
point 1
DAV:  22    -0.417023128525E+03    0.39576E-06   -0.86943E-07  3624   0.182E-02
   1 F= -.41702313E+03 E0= -.41702313E+03  d E =-.146646E-11  mag=    -0.0000
  in kB     -51.18551    -7.31547    -6.14509     0.02230     0.00342     0.05640
  largest force 263.1 meV/Å
point 2
DAV:  15    -0.416822123887E+03    0.93704E-06   -0.64701E-06  4616   0.218E-02
   1 F= -.41682212E+03 E0= -.41682212E+03  d E =-.279459E-64  mag=     0.0000
  in kB     -31.87837     1.32021    10.11966    -0.14796    -0.08033     0.02739
  largest force 839.4 meV/Å
point 3
DAV:  17    -0.417049733095E+03    0.45638E-06   -0.12083E-06  3344   0.272E-02
   1 F= -.41704973E+03 E0= -.41704973E+03  d E =-.414471E-67  mag=    -0.0000
  in kB     -47.96056    -3.19145    -3.64445     0.03563    -0.00385     0.06290
  largest force 105.5 meV/Å
point 4
DAV:  13    -0.417037569976E+03   -0.93789E-06   -0.29490E-06  4216   0.222E-02
   1 F= -.41703757E+03 E0= -.41703757E+03  d E =-.641335E-66  mag=     0.0000
  in kB     -43.88312    -1.89631     3.03586     0.00036     0.03199     0.04837
  largest force 243.9 meV/Å
point 5
DAV:  11    -0.417057879015E+03    0.30998E-06   -0.94482E-06  5416   0.212E-02
   1 F= -.41705788E+03 E0= -.41705788E+03  d E =-.101118E-65  mag=    -0.0000
  in kB     -46.22763    -2.72255    -2.43999     0.00072    -0.00544     0.05651
  largest force 35.3 meV/Å
point 6
DAV:  13    -0.417058966467E+03   -0.41025E-06   -0.10121E-06  3032   0.159E-02
   1 F= -.41705897E+03 E0= -.41705897E+03  d E =-.200472E-65  mag=    -0.0000
  in kB     -45.65501    -2.08023    -1.81606     0.02198    -0.00016     0.05166
  largest force 17.1 meV/Å
point 7
DAV:  13    -0.417051013713E+03   -0.48578E-07   -0.24397E-06  3776   0.206E-02
   1 F= -.41705101E+03 E0= -.41705101E+03  d E =-.652252E-65  mag=    -0.0000
  in kB     -45.15934    -1.65867    -1.74105    -0.02922    -0.00685     0.05490
  largest force 129.8 meV/Å
point 8
DAV:  12    -0.417058925536E+03    0.34042E-06   -0.19678E-06  3800   0.229E-02
   1 F= -.41705893E+03 E0= -.41705893E+03  d E =-.358263E-65  mag=    -0.0000
  in kB     -45.46623    -2.08200    -2.10282    -0.05597    -0.01091     0.05071
  largest force 19.0 meV/Å
point 9
DAV:  10    -0.417059095244E+03    0.14659E-06   -0.14768E-06  3264   0.208E-02
   1 F= -.41705910E+03 E0= -.41705910E+03  d E =-.340847E-65  mag=    -0.0000
  in kB     -45.58857    -2.10143    -1.95547     0.02147    -0.00231     0.04883
  largest force 12.4 meV/Å
```

The last point's cell, positions and forces are:

```
  volume of cell :      612.63
      direct lattice vectors                 reciprocal lattice vectors
    -4.358458222  5.984216647  0.002285110    -0.000031680  0.167083197 -0.000054639
    -8.714964031 -0.001649645  0.008423363    -0.114729225 -0.083560282  0.000129237
     0.010431667  0.003842929 11.745320970     0.000082286  0.000027420  0.085140205

 POSITION                                       TOTAL-FORCE (eV/Angst)
 -----------------------------------------------------------------------------------
     -4.69724      3.88226      2.36048        -0.003478      0.002211     -0.000190
     -8.18846      3.87997      2.36446         0.004705      0.002379      0.000037
     -6.43577      2.86639      5.30020        -0.000464     -0.002434      0.002344
     -8.61990      5.85568      5.30106        -0.002262     -0.000242      0.001026
     -8.60639      5.85886     11.17479         0.000416     -0.000249     -0.001158
     -2.08508      0.85657      2.36243        -0.000543     -0.002698      0.000871
    -10.79349      4.87367      8.24212        -0.001521     -0.004332      0.000171
     -8.18061      1.84884      8.23699         0.003023     -0.003152     -0.000683
     -4.69225      1.84689      8.23452         0.010909      0.006005     -0.000180
     -4.25801      5.86180     11.17001        -0.000805      0.000730     -0.001912
    -12.97118      5.85664      5.30495         0.000537      0.000539      0.001622
     -6.43090      2.86549     11.17342         0.000001     -0.003305     -0.002183
     -6.44108      4.88843      3.93792         0.000184      0.001346     -0.001927
     -6.44507      4.89102      0.78439        -0.002356      0.001592      0.001411
     -6.43549      0.83764      6.65839        -0.005745      0.000695     -0.004586
     -6.43404      0.84193      9.81149        -0.004947      0.001802      0.004472
     -6.44231      0.67496      2.36378         0.000180     -0.001335      0.000496
     -2.08350      2.86452      5.29761         0.000256     -0.000441      0.000515
     -6.43662      5.05480      8.23503         0.001710      0.002407      0.000635
     -2.07827      2.87042     11.17213         0.000200     -0.001518     -0.000780
 -----------------------------------------------------------------------------------
    total drift:                                0.009002     -0.001961      0.003511
```

The levels, in eV, are:

```
on the mesh  k = 0.0000 0.0000 0.0000  spin 2  highest filled 0.5167  lowest empty 4.6005
```

The gap is 4.6005 − 0.5167 = 4.0838 eV.

Step 7:

```
point 1
DAV:  22    -0.416504501088E+03    0.73360E-06   -0.95473E-07  3632   0.197E-02
   1 F= -.41650450E+03 E0= -.41650450E+03  d E =-.438766E-17  mag=    -0.0000
  in kB     -55.00189    -6.95440    -5.62318     0.04144    -0.00218     0.05857
  largest force 273.6 meV/Å
point 2
DAV:  15    -0.416221565544E+03   -0.54506E-06   -0.23923E-06  4112   0.288E-02
   1 F= -.41622157E+03 E0= -.41622157E+03  d E =-.456616E-35  mag=    -0.0000
  in kB     -33.22596     0.98844    12.30063    -0.26846    -0.00787     0.00775
  largest force 1026.2 meV/Å
point 3
DAV:  17    -0.416532450500E+03   -0.11531E-06   -0.21445E-06  3928   0.120E-02
   1 F= -.41653245E+03 E0= -.41653245E+03  d E =-.267896E-49  mag=    -0.0000
  in kB     -51.17857    -2.28749    -3.13179     0.03955    -0.01015     0.06640
  largest force 129.0 meV/Å
point 4
DAV:  16    -0.416520811191E+03    0.23742E-06   -0.36209E-07  3152   0.105E-02
   1 F= -.41652081E+03 E0= -.41652081E+03  d E =-.885697E-47  mag=    -0.0000
  in kB     -47.42438    -1.53742     3.42363     0.03450     0.06175     0.06569
  largest force 243.9 meV/Å
point 5
DAV:  12    -0.416540708727E+03    0.59103E-06   -0.46628E-06  4592   0.274E-02
   1 F= -.41654071E+03 E0= -.41654071E+03  d E =-.310659E-46  mag=     0.0000
  in kB     -49.70544    -2.52452    -2.22421    -0.01493    -0.01525     0.06188
  largest force 39.6 meV/Å
point 6
DAV:  14    -0.416541608275E+03   -0.73960E-07   -0.67646E-07  3128   0.171E-02
   1 F= -.41654161E+03 E0= -.41654161E+03  d E =-.472108E-46  mag=     0.0000
  in kB     -49.30381    -2.10280    -1.74420     0.03832    -0.00413     0.05942
  largest force 50.9 meV/Å
point 7
DAV:  11    -0.416536762934E+03   -0.39128E-06   -0.46111E-06  5136   0.286E-02
   1 F= -.41653676E+03 E0= -.41653676E+03  d E =-.402775E-45  mag=    -0.0000
  in kB     -48.66215    -1.29468    -1.20686     0.09317     0.04099     0.05821
  largest force 127.1 meV/Å
point 8
DAV:  13    -0.416542495566E+03    0.83543E-06   -0.50645E-06  4184   0.166E-02
   1 F= -.41654250E+03 E0= -.41654250E+03  d E =-.552747E-45  mag=     0.0000
  in kB     -49.07124    -2.01805    -1.95053    -0.07782    -0.01209     0.07066
  largest force 35.3 meV/Å
point 9
DAV:  12    -0.416542392565E+03    0.66605E-06   -0.11217E-06  3296   0.196E-02
   1 F= -.41654239E+03 E0= -.41654239E+03  d E =-.377425E-44  mag=     0.0000
  in kB     -48.86283    -2.02476    -2.07157     0.02804     0.00163     0.05740
  largest force 68.3 meV/Å
point 10
DAV:  12    -0.416543039967E+03   -0.76209E-06   -0.91510E-07  3272   0.167E-02
   1 F= -.41654304E+03 E0= -.41654304E+03  d E =-.577957E-45  mag=     0.0000
  in kB     -49.10199    -1.99220    -1.94735    -0.00414    -0.00413     0.07058
  largest force 25.8 meV/Å
point 11
DAV:   9    -0.416543794524E+03   -0.81941E-06   -0.13859E-06  3512   0.224E-02
   1 F= -.41654379E+03 E0= -.41654379E+03  d E =-.105184E-44  mag=     0.0000
  in kB     -49.09231    -1.94598    -1.90748     0.03511    -0.00211     0.08745
  largest force 34.5 meV/Å
point 12
DAV:   9    -0.416544970797E+03   -0.72796E-06   -0.10862E-06  3792   0.179E-02
   1 F= -.41654497E+03 E0= -.41654497E+03  d E =-.288142E-44  mag=     0.0000
  in kB     -49.04205    -1.88836    -1.84465     0.07741     0.00242     0.10047
  largest force 47.4 meV/Å
point 13
DAV:  14    -0.416547682122E+03    0.97712E-07   -0.48006E-07  2816   0.154E-02
   1 F= -.41654768E+03 E0= -.41654768E+03  d E =-.256174E-43  mag=     0.0000
  in kB     -48.93323    -1.90788    -1.83476     0.11360     0.00411     0.14909
  largest force 74.3 meV/Å
point 14
DAV:  13    -0.416553548741E+03   -0.55462E-06   -0.59917E-07  2920   0.131E-02
   1 F= -.41655355E+03 E0= -.41655355E+03  d E =-.149234E-41  mag=    -0.0000
  in kB     -48.58546    -1.80065    -1.71548     0.14323     0.00801     0.23043
  largest force 120.3 meV/Å
point 15
DAV:  10    -0.416565305332E+03    0.22497E-06   -0.24502E-06  3896   0.226E-02
   1 F= -.41656531E+03 E0= -.41656531E+03  d E =-.311253E-38  mag=    -0.0000
  in kB     -47.87018    -1.68222    -1.57446     0.20877     0.01214     0.41967
  largest force 175.7 meV/Å
point 16
DAV:  14    -0.416591121109E+03   -0.14648E-06   -0.19932E-06  3608   0.156E-02
   1 F= -.41659112E+03 E0= -.41659112E+03  d E =-.549977E-32  mag=     0.0000
  in kB     -46.29435    -1.39120    -1.20361     0.24474     0.03098     0.78679
  largest force 250.5 meV/Å
point 17
DAV:  13    -0.416644706684E+03    0.93235E-06   -0.19269E-06  3920   0.189E-02
   1 F= -.41664471E+03 E0= -.41664471E+03  d E =-.352447E-17  mag=    -0.0000
  in kB     -42.89894    -1.00139    -0.50074     0.34146     0.02473     1.41099
  largest force 314.2 meV/Å
point 18
DAV:  16    -0.416733384840E+03    0.44537E-06   -0.18962E-06  3512   0.201E-02
   1 F= -.41673338E+03 E0= -.41673338E+03  d E =-.160754E-20  mag=    -0.0000
  in kB     -39.22903    -1.79422    -0.82011     0.80364     0.22577     1.11050
  largest force 241.2 meV/Å
```

The last point's cell, positions and forces are:

```
  volume of cell :      628.22
      direct lattice vectors                 reciprocal lattice vectors
    -4.504914492  5.941895359 -0.072301614     0.000407468  0.168606504  0.000091277
    -8.976547639  0.021763723 -0.129863671    -0.111632073 -0.084613638  0.001764275
     0.191725953 -0.006852769 11.802543258    -0.001225794  0.000101867  0.084747473

 POSITION                                       TOTAL-FORCE (eV/Angst)
 -----------------------------------------------------------------------------------
     -4.94594      3.91881      2.23859         0.077873     -0.051248      0.053370
     -8.44331      3.77735      2.26391        -0.034745     -0.047452     -0.042599
     -6.43679      2.93309      5.27043         0.056791      0.151154     -0.068859
     -8.84996      5.79892      5.19345         0.081461     -0.055281     -0.050818
     -8.36444      5.78189     11.12006         0.207867     -0.068364      0.101428
     -2.13544      0.84185      2.42162        -0.040123      0.039922      0.010257
    -11.05195      4.83307      8.16262        -0.083632      0.051173     -0.011378
     -8.42289      1.97332      8.12226         0.078900     -0.011770     -0.045292
     -4.86336      1.76726      8.17830         0.051838      0.090996      0.004708
    -13.14632      5.88347     10.98554        -0.050526     -0.010999      0.064012
    -12.97518      5.86965      5.17346         0.126716      0.003489      0.008519
     -6.29454      2.74406     11.15260         0.044552      0.001468     -0.005348
     -6.77378      4.78761      3.78043        -0.191777     -0.052305     -0.075504
     -6.68075      4.84909      0.64056        -0.093076      0.019813     -0.006752
     -6.50434      0.81335      6.53184        -0.135260     -0.088431     -0.012433
     -6.78260      0.93772      9.61364        -0.210519      0.028527      0.057302
     -6.56933      0.64374      2.26289         0.030115      0.006732     -0.020674
     -2.07867      2.80883      5.34087         0.022929     -0.019882      0.038970
     -6.48034      5.05126      8.16791         0.034862      0.003647     -0.000110
    -10.96079      2.90915     11.12813         0.025754      0.008813      0.001201
 -----------------------------------------------------------------------------------
    total drift:                                0.003126     -0.000534     -0.004414
```

The levels, in eV, are:

```
on the mesh  k = 0.0000 0.3333 0.0000  spin 1  highest filled 0.5608  lowest empty 4.8467
on the mesh  k = 0.0000 0.0000 0.0000  spin 2  highest filled 0.5294  lowest empty 4.4250
```

The gap is 4.4250 − 0.5608 = 3.8642 eV.

The table follows the longest of each kind of bond that the unstrained crystal has, which are the contacts within 1.2 times an atom's nearest distance and under 1 Å longer than the sum of the covalent radii, or else under 1.1 times that sum, counting only a cation's distances to anions. Together, the steps are:

| strain (%) | stress (GPa) | energy (meV/atom) | volume (Å³/atom) | space group | gap on the mesh (eV) | cell's moment (μB) | largest atom's moment (μB) | longest Fr–Cl (Å) | longest Mn–Cl (Å) |
| --- | --- | --- | --- | --- | --- | --- | --- | --- | --- |
| 0.00 | -0.015 | 0.00 | 27.702 | P63/mmc | 4.604 | 0.00 | 4.48 | 3.739 | 2.547 |
| 3.00 | 1.078 | 2.83 | 28.138 | Cmcm | 4.569 | 0.00 | 4.48 | 3.775 | 2.561 |
| 6.09 | 1.951 | 10.78 | 28.581 | Amm2 | 4.500 | 0.00 | 4.47 | 3.872 | 2.590 |
| 9.27 | 2.691 | 23.18 | 29.043 | Amm2 | 4.406 | 0.00 | 4.46 | 3.989 | 2.620 |
| 12.55 | 3.332 | 39.49 | 29.538 | Cmcm | 4.298 | 0.00 | 4.46 | 4.109 | 2.658 |
| 15.93 | 3.885 | 59.32 | 30.063 | Cc | 4.188 | 0.00 | 4.45 | 4.233 | 2.702 |
| 19.41 | 4.344 | 82.32 | 30.631 | Cmc21 | 4.084 | 0.00 | 4.44 | 4.363 | 2.751 |
| 22.99 | 3.714 | 98.60 | 31.411 | P1 | 3.864 | 0.00 | 4.42 | 4.669 | 3.499 |

At step 7 the atoms were still moving when the relaxation stopped, with a force of 241 meV/Å, so that row is no relaxed state. In the relaxed steps the other five stresses stay within 0.022 GPa of the unstrained cell's. The first step's rise in stress over its strain is 36.4 GPa, where the elastic tensor, calculated separately, gives 41.4 for a very small one. The work of a step is the mean of stress times volume at its two ends, times its logarithmic strain, summed over the components. Up to step 6 that comes to 82.3 meV per atom, against a rise in energy of 82.3.

The stress was at its highest in the last relaxed step, and the next step did not settle, so that stress, 4.34 GPa at a strain of 19.4%, is only a lower bound on this path's strength.

### The shear on (0 0 1) along [−1 0 0]

In Cartesian axes the plane's normal is (0.00, 0.00, 1.00), and the side that it faces slides along (-1.00, 0.00, 0.00). Each step adds a strain of 4% to the last cell.

Step 1:

```
point 1
DAV:  21    -0.418653366490E+03    0.66642E-06   -0.12379E-06  3728   0.201E-02
   1 F= -.41865337E+03 E0= -.41865337E+03  d E =-.970311E-34  mag=    -0.0000
  in kB      -1.83107    -2.12330    -1.43285     0.01527    -0.00281     7.48140
  largest force 102.1 meV/Å
point 2
DAV:  11    -0.418658889908E+03    0.24395E-06   -0.39114E-06  4552   0.194E-02
   1 F= -.41865889E+03 E0= -.41865889E+03  d E =-.685506E-22  mag=     0.0000
  in kB      -2.48655    -2.57344    -1.16065     0.00798    -0.05130     5.90847
  largest force 113.4 meV/Å
point 3
DAV:  16    -0.418545562126E+03   -0.26127E-06   -0.36491E-06  4376   0.209E-02
   1 F= -.41854556E+03 E0= -.41854556E+03  d E =-.248241E-87  mag=     0.0000
  in kB      -1.99265    -1.72193   -10.44034    -0.07184     0.08312     3.69739
  largest force 612.8 meV/Å
point 4
DAV:  18    -0.418655002941E+03   -0.70805E-06   -0.41450E-07  3056   0.145E-02
   1 F= -.41865500E+03 E0= -.41865500E+03  d E =-.972263E-86  mag=    -0.0000
  in kB      -2.20570    -2.44648    -2.85493     0.04781     0.03372     6.00989
  largest force 132.9 meV/Å
point 5
DAV:  17    -0.418661952683E+03    0.51568E-06   -0.41593E-07  3080   0.135E-02
   1 F= -.41866195E+03 E0= -.41866195E+03  d E =-.129167E-11  mag=    -0.0000
  in kB      -2.60393    -2.65645    -1.80648     0.00384    -0.03609     5.99079
  largest force 42.9 meV/Å
point 6
DAV:  13    -0.418662373230E+03    0.62220E-06   -0.26051E-06  3712   0.174E-02
   1 F= -.41866237E+03 E0= -.41866237E+03  d E =-.128881E-22  mag=    -0.0000
  in kB      -1.94580    -2.15163    -2.15672    -0.01838     0.03482     6.04940
  largest force 42.5 meV/Å
point 7
DAV:  15    -0.418661004963E+03   -0.22287E-06   -0.59404E-07  3200   0.165E-02
   1 F= -.41866100E+03 E0= -.41866100E+03  d E =-.120836E-20  mag=    -0.0000
  in kB      -1.80051    -2.04635    -2.69190    -0.00855     0.03069     6.06258
  largest force 107.2 meV/Å
point 8
DAV:  13    -0.418662547977E+03    0.77933E-06   -0.25953E-06  3664   0.196E-02
   1 F= -.41866255E+03 E0= -.41866255E+03  d E =-.127069E-87  mag=    -0.0000
  in kB      -2.37466    -2.56393    -2.41702     0.01425    -0.01199     6.05168
  largest force 31.6 meV/Å
point 9
DAV:  10    -0.418662369400E+03    0.43858E-06   -0.40667E-06  4352   0.219E-02
   1 F= -.41866237E+03 E0= -.41866237E+03  d E =-.714265E-89  mag=    -0.0000
  in kB      -2.43515    -2.59477    -2.43639     0.02756    -0.02171     6.05937
  largest force 38.2 meV/Å
point 10
DAV:  11    -0.418662797647E+03   -0.48066E-06   -0.81642E-07  3208   0.172E-02
   1 F= -.41866280E+03 E0= -.41866280E+03  d E =-.624360E-88  mag=    -0.0000
  in kB      -2.22749    -2.40251    -2.30727     0.01680    -0.00850     6.06350
  largest force 17.5 meV/Å
```

The last point's cell, positions and forces are:

```
  volume of cell :      554.59
      direct lattice vectors                 reciprocal lattice vectors
    -3.650097139  6.323540394  0.001774056    -0.000020366  0.158127521 -0.000058597
    -7.297640107 -0.000937283  0.007054067    -0.137025585 -0.079092917 -0.005321487
    -0.469244554  0.004392884 12.017516674     0.000080435  0.000023083  0.083214999

 POSITION                                       TOTAL-FORCE (eV/Angst)
 -----------------------------------------------------------------------------------
     -3.77084      4.14390      2.45306         0.002891     -0.002046     -0.001161
     -7.21060      4.14294      2.38231         0.005802      0.004290     -0.003343
     -5.60858      3.02857      5.42242         0.001401     -0.002644     -0.001549
     -7.43404      6.19031      5.42330         0.006316     -0.003574     -0.007816
     -7.66783      6.19189     11.43167         0.000338     -0.001197      0.002528
     -1.84067      0.79941      2.41428        -0.001232     -0.004325      0.000283
     -9.37325      5.25698      8.42911        -0.001527     -0.001432      0.000914
     -7.44442      1.91180      8.39136         0.004322     -0.002404     -0.000993
     -4.00380      1.91209      8.46227         0.003539      0.003644     -0.002501
     -4.01946      6.19173     11.42844         0.009820      0.004582     -0.006646
     -3.78503      6.19066      5.42043         0.001355     -0.000949     -0.003048
     -5.84242      3.03028     11.43053         0.000185     -0.003411      0.000181
     -5.56920      5.13574      4.00953        -0.007509      0.006852     -0.000325
     -5.40843      5.13573      0.82171        -0.009264     -0.001722      0.009221
     -5.64262      0.91864      6.83301        -0.008214      0.005784     -0.002241
     -5.80133      0.92213     10.01792        -0.008935     -0.000540      0.015042
     -5.49011      0.92395      2.41766         0.000430     -0.000574      0.000468
     -1.95865      3.02832      5.41835         0.000058     -0.000336     -0.002292
     -5.72494      5.13137      8.42524        -0.000086      0.000104      0.000937
     -9.49042      3.02946     11.43378         0.000310     -0.000103      0.002342
 -----------------------------------------------------------------------------------
    total drift:                                0.002015      0.011747      0.007422
```

The levels, in eV, are:

```
on the mesh  k = 0.0000 0.0000 0.0000  spin 2  highest filled 1.2384  lowest empty 5.8359
on the mesh  k = 0.0000 0.0000 0.0000  spin 1  highest filled 1.2369  lowest empty 5.8353
```

The gap is 5.8353 − 1.2384 = 4.5969 eV.

Step 2:

```
point 1
DAV:  26    -0.418527647032E+03   -0.56378E-07   -0.45754E-07  3312   0.138E-02
   1 F= -.41852765E+03 E0= -.41852765E+03  d E =-.111979E-12  mag=    -0.0000
  in kB      -1.27587    -1.75748     0.07733     0.01507    -0.00431    13.51399
  largest force 106.5 meV/Å
point 2
DAV:  15    -0.418534134326E+03   -0.16355E-06   -0.63376E-07  3248   0.176E-02
   1 F= -.41853413E+03 E0= -.41853413E+03  d E =-.169381E-12  mag=     0.0000
  in kB      -2.72019    -2.85828    -3.88238    -0.00831     0.04286    11.74094
  largest force 157.8 meV/Å
point 3
DAV:  20    -0.418309809729E+03    0.79769E-06   -0.73437E-07  3184   0.150E-02
   1 F= -.41830981E+03 E0= -.41830981E+03  d E =-.112306E-13  mag=    -0.0000
  in kB      -2.75518    -2.83542     1.29788     0.08804    -0.06568     7.69758
  largest force 956.7 meV/Å
point 4
DAV:  17    -0.418523402727E+03    0.65711E-06   -0.13309E-06  3456   0.184E-02
   1 F= -.41852340E+03 E0= -.41852340E+03  d E =-.100700E-18  mag=     0.0000
  in kB      -2.26085    -2.37749    -3.92146    -0.01883    -0.00307    11.59959
  largest force 255.4 meV/Å
point 5
DAV:  11    -0.418537648841E+03    0.88277E-06   -0.33934E-06  4584   0.244E-02
   1 F= -.41853765E+03 E0= -.41853765E+03  d E =-.694049E-11  mag=     0.0000
  in kB      -2.21106    -2.42729    -2.93647    -0.00790     0.02222    11.86564
  largest force 51.0 meV/Å
point 6
DAV:  10    -0.418536939119E+03   -0.16900E-06   -0.79950E-06  5496   0.229E-02
   1 F= -.41853694E+03 E0= -.41853694E+03  d E =-.132339E-87  mag=    -0.0000
  in kB      -1.75995    -2.32039    -2.05698     0.05705    -0.04840    11.95043
  largest force 76.6 meV/Å
point 7
DAV:  13    -0.418538305058E+03   -0.64763E-06   -0.21050E-06  3592   0.186E-02
   1 F= -.41853831E+03 E0= -.41853831E+03  d E =-.236648E-87  mag=     0.0000
  in kB      -2.11427    -2.35220    -2.64127    -0.00043     0.00359    11.88633
  largest force 18.6 meV/Å
point 8
DAV:  10    -0.418538411521E+03   -0.22283E-06   -0.96761E-07  3336   0.186E-02
   1 F= -.41853841E+03 E0= -.41853841E+03  d E =-.978211E-88  mag=     0.0000
  in kB      -2.18561    -2.48165    -2.24722     0.00588    -0.02574    11.89476
  largest force 20.3 meV/Å
point 9
DAV:   9    -0.418538231860E+03   -0.44240E-06   -0.31504E-06  3888   0.264E-02
   1 F= -.41853823E+03 E0= -.41853823E+03  d E =-.195262E-22  mag=    -0.0000
  in kB      -2.17420    -2.28366    -2.28196     0.04541     0.03555    11.91024
  largest force 43.7 meV/Å
point 10
DAV:  10    -0.418538555462E+03    0.74473E-06   -0.97373E-07  3440   0.192E-02
   1 F= -.41853856E+03 E0= -.41853856E+03  d E =-.501431E-23  mag=     0.0000
  in kB      -2.20330    -2.41100    -2.31237     0.00977    -0.00751    11.88960
  largest force 10.4 meV/Å
```

The last point's cell, positions and forces are:

```
  volume of cell :      556.15
      direct lattice vectors                 reciprocal lattice vectors
    -3.648298868  6.323443583  0.001739596    -0.000017437  0.158131637 -0.000057846
    -7.293798562 -0.000801709  0.007050347    -0.137104484 -0.079099212 -0.010766247
    -0.949381466  0.004306351 12.058410902     0.000080165  0.000023435  0.082935970

 POSITION                                       TOTAL-FORCE (eV/Angst)
 -----------------------------------------------------------------------------------
     -3.86678      4.15097      2.49746         0.001902     -0.002903      0.000998
     -7.30245      4.14977      2.35389         0.003488      0.000463     -0.000466
     -5.82133      3.02674      5.43955         0.001768      0.009146     -0.002720
     -7.64546      6.18982      5.44097         0.003445     -0.001347      0.000190
     -8.11977      6.19178     11.46960         0.002378     -0.003012      0.001383
     -1.93649      0.80147      2.42287        -0.000214     -0.000648     -0.001770
     -9.70561      5.25429      8.45759        -0.000216      0.005490     -0.001567
     -7.77563      1.90535      8.38229        -0.000662      0.000026      0.003883
     -4.33989      1.90581      8.52746         0.000759      0.000406     -0.000982
     -4.47295      6.19160     11.46717         0.001970      0.001164     -0.004436
    -11.29152      6.18944      5.44458        -0.003042     -0.001579     -0.001220
     -6.29469      3.02949     11.47058        -0.001706     -0.001212     -0.004054
     -5.74709      5.14032      4.02157        -0.003511     -0.004150      0.008915
     -5.42159      5.13829      0.82831        -0.003270      0.000461     -0.000468
     -5.89530      0.91843      6.85826         0.000600     -0.004295      0.004600
     -6.22036      0.91766     10.05211        -0.003167      0.001541     -0.001029
     -5.58321      0.93622      2.42601         0.000602     -0.000014      0.000316
     -9.46778      3.02802      5.44288         0.000108      0.000487      0.001033
     -6.05850      5.11807      8.45382        -0.000191      0.001546      0.000003
     -9.94155      3.02992     11.47358        -0.001043     -0.001572     -0.002608
 -----------------------------------------------------------------------------------
    total drift:                               -0.008152      0.008483      0.006684
```

The levels, in eV, are:

```
on the mesh  k = 0.0000 0.0000 0.0000  spin 1  highest filled 1.2339  lowest empty 5.8110
```

The gap is 5.8110 − 1.2339 = 4.5771 eV.

Step 3:

```
point 1
DAV:  20    -0.418322821505E+03    0.95537E-06   -0.18962E-06  3744   0.221E-02
   1 F= -.41832282E+03 E0= -.41832282E+03  d E =-.655994E-17  mag=    -0.0000
  in kB      -0.86333    -1.50768     1.38314     0.01639    -0.01343    19.26212
  largest force 111.1 meV/Å
point 2
DAV:  17    -0.418306824181E+03    0.23720E-06   -0.59389E-07  3176   0.146E-02
   1 F= -.41830682E+03 E0= -.41830682E+03  d E =-.635679E-12  mag=    -0.0000
  in kB      -3.21549    -3.21429    -6.02744     0.01241     0.07500    16.62193
  largest force 286.8 meV/Å
point 3
DAV:  16    -0.418332039242E+03    0.24484E-08   -0.90526E-07  3176   0.193E-02
   1 F= -.41833204E+03 E0= -.41833204E+03  d E =-.186469E-87  mag=     0.0000
  in kB      -2.32951    -2.48354    -0.52807     0.01576    -0.01039    18.24711
  largest force 45.6 meV/Å
point 4
DAV:  15    -0.418332989919E+03    0.64567E-07   -0.69426E-07  3192   0.152E-02
   1 F= -.41833299E+03 E0= -.41833299E+03  d E =-.674976E-88  mag=    -0.0000
  in kB      -1.72674    -2.54890    -2.96661     0.04081    -0.00126    17.32689
  largest force 92.5 meV/Å
point 5
DAV:  18    -0.418308608474E+03   -0.25705E-06   -0.13810E-06  3672   0.120E-02
   1 F= -.41830861E+03 E0= -.41830861E+03  d E =-.479164E-15  mag=    -0.0000
  in kB      -1.86058    -1.73991    -4.39632     0.02514    -0.03070    16.67305
  largest force 293.6 meV/Å
point 6
DAV:  19    -0.418334827775E+03   -0.56249E-06   -0.81476E-07  3096   0.160E-02
   1 F= -.41833483E+03 E0= -.41833483E+03  d E =-.946257E-87  mag=    -0.0000
  in kB      -2.12145    -2.32482    -2.20790     0.02098     0.01349    17.37533
  largest force 33.5 meV/Å
point 7
DAV:  13    -0.418334432305E+03    0.59081E-07   -0.85333E-07  3192   0.178E-02
   1 F= -.41833443E+03 E0= -.41833443E+03  d E =-.388031E-22  mag=    -0.0000
  in kB      -2.71353    -2.18907    -2.32115     0.02141    -0.03057    17.47320
  largest force 29.9 meV/Å
point 8
DAV:  12    -0.418335072927E+03    0.70234E-06   -0.11132E-06  3088   0.165E-02
   1 F= -.41833507E+03 E0= -.41833507E+03  d E =-.589945E-23  mag=    -0.0000
  in kB      -2.19508    -2.46269    -2.38035     0.02855     0.01324    17.41265
  largest force 10.7 meV/Å
point 9
DAV:  10    -0.418335047870E+03   -0.95598E-06   -0.11502E-06  3448   0.227E-02
   1 F= -.41833505E+03 E0= -.41833505E+03  d E =-.795015E-22  mag=    -0.0000
  in kB      -2.10224    -2.19878    -2.27233     0.02487    -0.01401    17.47798
  largest force 24.8 meV/Å
point 10
DAV:   9    -0.418335127584E+03    0.83552E-06   -0.38090E-06  4128   0.236E-02
   1 F= -.41833513E+03 E0= -.41833513E+03  d E =-.512119E-22  mag=    -0.0000
  in kB      -2.14412    -2.32126    -2.31721     0.02103    -0.01260    17.44052
  largest force 9.6 meV/Å
```

The last point's cell, positions and forces are:

```
  volume of cell :      558.54
      direct lattice vectors                 reciprocal lattice vectors
    -3.644311016  6.323353323  0.001695462    -0.000023187  0.158130591 -0.000056761
    -7.286274937 -0.001065881  0.007043107    -0.137248394 -0.079095443 -0.016163717
    -1.430129799  0.004141943 12.123164799     0.000079739  0.000023836  0.082496110

 POSITION                                       TOTAL-FORCE (eV/Angst)
 -----------------------------------------------------------------------------------
     -3.95928      4.16086      2.54296         0.000675     -0.004275      0.002402
     -7.38991      4.16029      2.33277         0.000408     -0.004837      0.000309
     -6.03114      3.02728      5.47000         0.000900      0.003327     -0.004216
     -7.85353      6.18936      5.47026        -0.000150      0.000110     -0.000540
     -8.56912      6.19164     11.53117        -0.000050     -0.000694      0.001934
     -2.03111      0.80377      2.43588         0.001431     -0.004780     -0.003668
    -10.03353      5.25192      8.50354        -0.000073      0.001502     -0.001630
     -8.10539      1.89443      8.39414         0.002374      0.003492      0.002841
     -4.67407      1.89496      8.60714        -0.001483      0.004403      0.000396
     -4.92622      6.19166     11.52773         0.001080      0.001835      0.000312
    -11.49596      6.18896      5.47311         0.000177     -0.001323     -0.001424
     -6.74726      3.03097     11.53094        -0.000833     -0.008379     -0.004542
     -5.91794      5.14376      4.04082         0.002438     -0.005122      0.001307
     -5.43201      5.14117      0.83511        -0.003522      0.003937      0.005167
     -6.14586      0.91279      6.89934        -0.002017      0.002098      0.001250
     -6.63402      0.91280     10.10398        -0.000468      0.009102      0.000872
     -5.67398      0.95697      2.43869         0.000156     -0.001094      0.000721
     -9.67387      3.02712      5.47168        -0.000847      0.000294     -0.000682
     -6.39005      5.09789      8.49922        -0.000140      0.000738     -0.000447
     -3.10432      3.03015     11.52772        -0.000058     -0.000334     -0.000362
 -----------------------------------------------------------------------------------
    total drift:                               -0.003212      0.007076      0.010810
```

The levels, in eV, are:

```
on the mesh  k = 0.0000 0.0000 0.0000  spin 1  highest filled 1.2197  lowest empty 5.7480
```

The gap is 5.7480 − 1.2197 = 4.5283 eV.

Step 4:

```
point 1
DAV:  24    -0.418041667331E+03   -0.18244E-07   -0.64211E-07  3600   0.170E-02
   1 F= -.41804167E+03 E0= -.41804167E+03  d E =-.667217E-23  mag=     0.0000
  in kB      -0.39695    -1.07663     2.67351     0.01974    -0.00549    24.66700
  largest force 121.6 meV/Å
point 2
DAV:  16    -0.418041168380E+03   -0.65154E-06   -0.14220E-06  3392   0.203E-02
   1 F= -.41804117E+03 E0= -.41804117E+03  d E =-.104975E-17  mag=     0.0000
  in kB      -4.02565    -3.74374    -5.34732     0.01648    -0.00926    21.61299
  largest force 191.9 meV/Å
point 3
DAV:  12    -0.417971691550E+03   -0.42411E-06   -0.45953E-06  4744   0.302E-02
   1 F= -.41797169E+03 E0= -.41797169E+03  d E =-.201288E-58  mag=     0.0000
  in kB      -3.23379    -2.37628    -4.08638     0.04865     0.55990    20.41336
  largest force 634.7 meV/Å
point 4
DAV:  12    -0.418050995612E+03    0.83710E-07   -0.90625E-06  5920   0.285E-02
   1 F= -.41805100E+03 E0= -.41805100E+03  d E =-.605422E-13  mag=    -0.0000
  in kB      -2.00777    -1.94474    -2.08487     0.00301    -0.05471    22.52441
  largest force 151.2 meV/Å
point 5
DAV:  18    -0.418040263617E+03   -0.25007E-07   -0.70206E-07  3040   0.182E-02
   1 F= -.41804026E+03 E0= -.41804026E+03  d E =-.340637E-71  mag=    -0.0000
  in kB       0.62173    -0.66216     0.24130     0.03778    -0.13816    23.70653
  largest force 179.8 meV/Å
point 6
DAV:  15    -0.418055646316E+03   -0.37820E-06   -0.18364E-06  3656   0.196E-02
   1 F= -.41805565E+03 E0= -.41805565E+03  d E =-.138752E-14  mag=    -0.0000
  in kB      -2.17721    -2.47780    -2.57783     0.00799    -0.04788    22.43115
  largest force 34.3 meV/Å
point 7
DAV:  14    -0.418054406961E+03   -0.94817E-06   -0.11813E-06  3256   0.178E-02
   1 F= -.41805441E+03 E0= -.41805441E+03  d E =-.121939E-13  mag=    -0.0000
  in kB      -2.18878    -2.27294    -2.27940     0.08415     0.07467    22.53876
  largest force 64.1 meV/Å
point 8
DAV:  13    -0.418056251637E+03    0.97998E-06   -0.10679E-06  3352   0.181E-02
   1 F= -.41805625E+03 E0= -.41805625E+03  d E =-.564738E-14  mag=    -0.0000
  in kB      -2.06765    -2.37389    -2.43510     0.01224    -0.02505    22.51763
  largest force 10.0 meV/Å
point 9
DAV:  10    -0.418056239054E+03   -0.77683E-06   -0.96292E-07  3280   0.183E-02
   1 F= -.41805624E+03 E0= -.41805624E+03  d E =-.147911E-14  mag=    -0.0000
  in kB      -2.00865    -2.44576    -2.27478     0.03918    -0.00209    22.55813
  largest force 13.7 meV/Å
```

The last point's cell, positions and forces are:

```
  volume of cell :      561.52
      direct lattice vectors                 reciprocal lattice vectors
    -3.638356737  6.326059785  0.001667902    -0.000011844  0.158069483 -0.000056379
    -7.273455607 -0.000542495  0.007030553    -0.137501123 -0.079076436 -0.021507853
    -1.911532208  0.004210012 12.205072642     0.000079207  0.000023950  0.081945543

 POSITION                                       TOTAL-FORCE (eV/Angst)
 -----------------------------------------------------------------------------------
     -4.04950      4.17288      2.59205         0.000871      0.001217     -0.002876
     -7.47487      4.17313      2.31858        -0.004236     -0.002711      0.001523
     -6.24186      3.02890      5.50721         0.000325      0.010226     -0.007021
     -8.06089      6.19344      5.50698         0.004447     -0.003507     -0.001509
     -9.01338      6.19409     11.60961         0.003586     -0.001498      0.000936
     -2.12560      0.80520      2.45297         0.002260     -0.008132     -0.005535
    -10.35572      5.25268      8.56077         0.001981      0.012593     -0.004986
     -8.42972      1.88586      8.42109        -0.002277      0.002309      0.003059
     -5.00434      1.88661      8.69315         0.004373      0.001863      0.004202
    -12.64865      6.19297     11.61241        -0.005838     -0.001178      0.003120
     -4.42316      6.19280      5.50430        -0.002095     -0.002040     -0.000734
     -7.19364      3.03052     11.60974        -0.000323     -0.001262     -0.003614
     -6.08903      5.15270      4.06372        -0.002086     -0.013249      0.001947
     -5.43613      5.14613      0.84416         0.006982      0.002049     -0.002814
     -6.39207      0.91163      6.94686        -0.000842     -0.003895      0.006998
     -7.03982      0.90801     10.16504        -0.005549      0.006108      0.010053
     -5.76236      0.98346      2.45607        -0.000378     -0.002456     -0.002596
     -2.60613      3.02930      5.50252         0.004438      0.001368      0.003995
     -6.71915      5.07679      8.55660         0.001033      0.000852      0.002339
    -10.82850      3.02897     11.61421        -0.006673      0.001342     -0.006486
 -----------------------------------------------------------------------------------
    total drift:                                0.006429     -0.008227      0.002728
```

The levels, in eV, are:

```
on the mesh  k = 0.0000 0.0000 0.0000  spin 2  highest filled 1.1928  lowest empty 5.6401
```

The gap is 5.6401 − 1.1928 = 4.4473 eV.

Step 5:

```
point 1
DAV:  20    -0.417691107080E+03   -0.75179E-06   -0.26234E-06  3944   0.227E-02
   1 F= -.41769111E+03 E0= -.41769111E+03  d E =-.957514E-16  mag=    -0.0000
  in kB      -0.00944    -0.84864     3.85487     0.04538    -0.00089    29.58609
  largest force 130.5 meV/Å
point 2
DAV:  17    -0.417699394383E+03   -0.89735E-06   -0.87200E-07  3112   0.163E-02
   1 F= -.41769939E+03 E0= -.41769939E+03  d E =-.434093E-63  mag=     0.0000
  in kB      -4.42855    -3.56281    -5.25645    -0.03546     0.00009    25.99710
  largest force 121.0 meV/Å
point 3
DAV:  18    -0.417687720546E+03    0.48345E-06   -0.60436E-07  3152   0.179E-02
   1 F= -.41768772E+03 E0= -.41768772E+03  d E =-.288172E-49  mag=    -0.0000
  in kB      -2.35964    -2.41573    -3.06323     0.01337    -0.19461    26.25334
  largest force 294.2 meV/Å
point 4
DAV:  16    -0.417706797290E+03   -0.54216E-06   -0.71133E-07  3232   0.330E-02
   1 F= -.41770680E+03 E0= -.41770680E+03  d E =-.147342E-57  mag=     0.0000
  in kB      -2.37479    -2.00473    -2.73793    -0.00525     0.03914    26.92462
  largest force 58.4 meV/Å
point 5
DAV:  11    -0.417707130669E+03    0.13418E-06   -0.91806E-07  3672   0.188E-02
   1 F= -.41770713E+03 E0= -.41770713E+03  d E =-.246304E-56  mag=    -0.0000
  in kB      -1.65513    -2.06429    -2.09263     0.02727     0.01220    27.28996
  largest force 68.3 meV/Å
point 6
DAV:  13    -0.417705670215E+03   -0.36666E-06   -0.89724E-06  4736   0.267E-02
   1 F= -.41770567E+03 E0= -.41770567E+03  d E =-.377189E-63  mag=    -0.0000
  in kB      -1.75971    -3.40489    -2.51576     0.05669    -0.07995    27.01344
  largest force 71.9 meV/Å
point 7
DAV:  12    -0.417708692895E+03    0.64258E-06   -0.23242E-06  3576   0.214E-02
   1 F= -.41770869E+03 E0= -.41770869E+03  d E =-.137109E-57  mag=    -0.0000
  in kB      -2.13487    -2.21207    -2.25748     0.02160     0.02209    27.10613
  largest force 14.9 meV/Å
point 8
DAV:  12    -0.417708821244E+03    0.62405E-06   -0.76009E-07  3136   0.140E-02
   1 F= -.41770882E+03 E0= -.41770882E+03  d E =-.333258E-57  mag=    -0.0000
  in kB      -2.02854    -2.37603    -2.35673     0.03138    -0.04499    27.06069
  largest force 14.3 meV/Å
point 9
DAV:   9    -0.417708841387E+03   -0.36685E-06   -0.42115E-06  3968   0.251E-02
   1 F= -.41770884E+03 E0= -.41770884E+03  d E =-.800052E-57  mag=    -0.0000
  in kB      -2.04518    -2.32759    -2.27370     0.02487     0.04354    27.07464
  largest force 13.6 meV/Å
```

The last point's cell, positions and forces are:

```
  volume of cell :      565.07
      direct lattice vectors                 reciprocal lattice vectors
    -3.630842679  6.329445332  0.000551704    -0.000011857  0.157984928 -0.000028596
    -7.258429578 -0.000543499  0.007016030    -0.137790844 -0.079040431 -0.026809177
    -2.394586153  0.002046870 12.301394293     0.000078589  0.000037995  0.081306890

 POSITION                                       TOTAL-FORCE (eV/Angst)
 -----------------------------------------------------------------------------------
     -4.13661      4.18575      2.63494         0.008966     -0.004163     -0.002888
     -7.56426      4.18217      2.31484         0.004289      0.007077     -0.003338
     -6.44335      3.02997      5.55064        -0.001241     -0.004138      0.002832
     -8.25896      6.19488      5.54924        -0.007521      0.003476      0.005586
     -9.46325      6.19881     11.70301         0.007149     -0.005704      0.006634
     -2.21573      0.79902      2.47125        -0.002991     -0.000184     -0.000724
    -10.67627      5.25927      8.62761         0.001422      0.000115     -0.002270
     -8.76023      1.87537      8.46275         0.000445     -0.001659     -0.001033
     -5.33325      1.87471      8.78822         0.004131     -0.000068     -0.002555
    -13.08834      6.19844     11.70148        -0.009252     -0.005958      0.008033
    -11.89040      6.19414      5.55290         0.005166      0.003795      0.003748
     -7.64513      3.03289     11.69863        -0.000901      0.003705      0.003331
     -6.25496      5.15254      4.09105        -0.008852     -0.000921     -0.004591
     -5.43595      5.15659      0.85057        -0.008010      0.002759     -0.002947
     -6.63241      0.90116      7.00600         0.008649      0.002539     -0.006341
     -7.45897      0.90267     10.24357         0.001563      0.000517     -0.004934
     -5.84533      1.01063      2.47495        -0.000055     -0.002296      0.002124
    -10.07159      3.03064      5.55059        -0.001722     -0.000995     -0.000038
     -7.04719      5.04904      8.62328         0.001677      0.001671     -0.000539
    -11.27320      3.03166     11.70459        -0.002912      0.000433     -0.000091
 -----------------------------------------------------------------------------------
    total drift:                               -0.000848     -0.016182     -0.019889
```

The levels, in eV, are:

```
on the mesh  k = 0.0000 0.0000 0.0000  spin 2  highest filled 1.1589  lowest empty 5.5016
```

The gap is 5.5016 − 1.1589 = 4.3427 eV.

Step 6:

```
point 1
DAV:  23    -0.417279753559E+03    0.46548E-06   -0.62876E-07  3584   0.171E-02
   1 F= -.41727975E+03 E0= -.41727975E+03  d E =-.182102E-56  mag=    -0.0000
  in kB       0.14513    -0.41291     4.82360     0.03664     0.05278    33.81881
  largest force 137.7 meV/Å
point 2
DAV:  17    -0.417291036091E+03    0.52010E-06   -0.79902E-07  3240   0.211E-02
   1 F= -.41729104E+03 E0= -.41729104E+03  d E =-.200572E-21  mag=    -0.0000
  in kB      -4.86462    -3.70411    -5.40374    -0.06707    -0.09769    29.63294
  largest force 108.0 meV/Å
point 3
DAV:  14    -0.417291168899E+03    0.39523E-06   -0.47039E-06  4208   0.220E-02
   1 F= -.41729117E+03 E0= -.41729117E+03  d E =-.116965E-19  mag=    -0.0000
  in kB      -2.36432    -2.69430    -2.90608     0.05158     0.02673    30.36427
  largest force 157.4 meV/Å
point 4
DAV:  14    -0.417290435719E+03    0.26563E-06   -0.18398E-06  3624   0.165E-02
   1 F= -.41729044E+03 E0= -.41729044E+03  d E =-.531134E-26  mag=    -0.0000
  in kB       0.04596    -2.62368    -1.22019     0.10209     0.13214    31.85388
  largest force 129.0 meV/Å
point 5
DAV:  14    -0.417289389019E+03   -0.96779E-06   -0.82517E-06  4784   0.292E-02
   1 F= -.41728939E+03 E0= -.41728939E+03  d E =-.454245E-20  mag=    -0.0000
  in kB      -1.89364    -1.09817    -1.35227    -0.01235    -0.00481    31.25785
  largest force 173.0 meV/Å
point 6
DAV:  16    -0.417296954587E+03   -0.41024E-06   -0.16776E-06  3376   0.199E-02
   1 F= -.41729695E+03 E0= -.41729695E+03  d E =-.242581E-25  mag=    -0.0000
  in kB      -1.44623    -2.77031    -2.04910     0.03081     0.02990    31.14658
  largest force 64.6 meV/Å
point 7
DAV:  11    -0.417299396610E+03   -0.37263E-06   -0.32113E-06  4144   0.206E-02
   1 F= -.41729940E+03 E0= -.41729940E+03  d E =-.330900E-21  mag=    -0.0000
  in kB      -2.15716    -1.84221    -2.13571     0.10963     0.12036    30.97023
  largest force 27.3 meV/Å
point 8
DAV:  14    -0.417298606268E+03   -0.89271E-06   -0.18888E-06  3560   0.202E-02
   1 F= -.41729861E+03 E0= -.41729861E+03  d E =-.854436E-22  mag=    -0.0000
  in kB      -2.15301    -2.30657    -2.40200    -0.08447    -0.21243    30.88128
  largest force 54.4 meV/Å
point 9
DAV:  13    -0.417299747191E+03   -0.63592E-06   -0.60072E-06  4672   0.201E-02
   1 F= -.41729975E+03 E0= -.41729975E+03  d E =-.325847E-22  mag=    -0.0000
  in kB      -2.17412    -2.11509    -2.22664     0.04688     0.06663    30.95433
  largest force 9.3 meV/Å
```

The last point's cell, positions and forces are:

```
  volume of cell :      568.74
      direct lattice vectors                 reciprocal lattice vectors
    -3.621869586  6.333569742 -0.000039681    -0.000007644  0.157884472 -0.000014337
    -7.240236717 -0.000349899  0.006998333    -0.138144199 -0.078998348 -0.032056619
    -2.879184194  0.000987102 12.405070379     0.000077934  0.000045072  0.080630284

 POSITION                                       TOTAL-FORCE (eV/Angst)
 -----------------------------------------------------------------------------------
     -4.21156      4.19743      2.67132        -0.000152     -0.001328      0.002072
     -7.65135      4.19524      2.31521        -0.003754     -0.002563      0.002988
     -6.65268      3.02931      5.59615        -0.000087      0.002046     -0.000024
     -8.46619      6.19704      5.59836        -0.002968      0.002635      0.002783
     -9.91063      6.20280     11.80699        -0.003834      0.001824     -0.000411
     -2.30628      0.79023      2.49521        -0.000074      0.007095     -0.000302
    -10.98961      5.27141      8.70074        -0.000871     -0.004456      0.001311
     -9.09082      1.86599      8.51491        -0.000768      0.002005      0.004640
     -5.65199      1.86597      8.87958        -0.003994      0.001672     -0.000531
     -6.28774      6.20222     11.79514        -0.002875     -0.001091      0.001353
     -4.84720      6.19355      5.59960        -0.005181     -0.000798     -0.000288
     -8.09499      3.03422     11.79428         0.000253      0.001585     -0.000069
     -6.42672      5.16252      4.12004         0.003727     -0.006280      0.000293
     -5.42517      5.16760      0.85504         0.000337      0.002166     -0.001998
     -6.86525      0.89620      7.06263         0.006828     -0.003146     -0.005190
     -7.86756      0.90095     10.32390         0.007741     -0.003742     -0.003624
     -5.92678      1.04107      2.49485        -0.000399     -0.000576     -0.000130
     -3.03225      3.02952      5.59117         0.002341      0.001243      0.001168
     -7.37045      5.02123      8.69425         0.002361      0.001909     -0.001863
     -4.47530      3.03558     11.79775         0.001369     -0.000200     -0.002179
 -----------------------------------------------------------------------------------
    total drift:                                0.007785     -0.017966     -0.017830
```

The levels, in eV, are:

```
on the mesh  k = 0.0000 0.0000 0.0000  spin 2  highest filled 1.1230  lowest empty 5.3512
on the mesh  k = 0.0000 0.0000 0.0000  spin 1  highest filled 1.1120  lowest empty 5.3510
```

The gap is 5.3510 − 1.1230 = 4.2280 eV.

Step 7:

```
point 1
DAV:  19    -0.416815249095E+03    0.17502E-06   -0.77751E-06  5416   0.330E-02
   1 F= -.41681525E+03 E0= -.41681525E+03  d E =-.395178E-54  mag=    -0.0000
  in kB      -0.02752    -0.04574     5.49741     0.05595     0.08155    37.34150
  largest force 148.8 meV/Å
point 2
DAV:  16    -0.416831717949E+03   -0.25401E-06   -0.11306E-06  3184   0.248E-02
   1 F= -.41683172E+03 E0= -.41683172E+03  d E =-.577238E-20  mag=    -0.0000
  in kB      -4.51313    -3.78972    -5.22149    -0.03202    -0.10201    32.45664
  largest force 106.1 meV/Å
point 3
DAV:  16    -0.416830854609E+03   -0.42997E-06   -0.22498E-06  3520   0.258E-02
   1 F= -.41683085E+03 E0= -.41683085E+03  d E =-.288970E-19  mag=     0.0000
  in kB      -1.83325    -3.30704    -3.24236     0.06332     0.00142    33.28286
  largest force 160.9 meV/Å
point 4
DAV:  13    -0.416838209532E+03    0.61696E-06   -0.71071E-06  5208   0.445E-02
   1 F= -.41683821E+03 E0= -.41683821E+03  d E =-.338936E-16  mag=    -0.0000
  in kB      -2.65801    -2.14775    -3.09080     0.02592    -0.03137    33.49692
  largest force 49.5 meV/Å
point 5
DAV:  10    -0.416840003981E+03   -0.10693E-06   -0.26038E-06  4464   0.181E-02
   1 F= -.41684000E+03 E0= -.41684000E+03  d E =-.139161E-17  mag=     0.0000
  in kB      -1.90641    -2.41508    -2.51529     0.03038    -0.00932    33.96018
  largest force 57.7 meV/Å
point 6
DAV:  11    -0.416839854060E+03    0.82577E-06   -0.22523E-06  4376   0.180E-02
   1 F= -.41683985E+03 E0= -.41683985E+03  d E =-.207416E-17  mag=     0.0000
  in kB      -1.46036    -2.43520    -1.54092     0.03881     0.01284    34.10445
  largest force 83.8 meV/Å
point 7
DAV:  11    -0.416840970043E+03    0.89105E-06   -0.11971E-06  3680   0.226E-02
   1 F= -.41684097E+03 E0= -.41684097E+03  d E =-.696231E-17  mag=     0.0000
  in kB      -1.89681    -2.18134    -2.21323     0.03702    -0.01399    33.96009
  largest force 32.6 meV/Å
point 8
DAV:  10    -0.416842218922E+03   -0.21116E-06   -0.84837E-07  3472   0.205E-02
   1 F= -.41684222E+03 E0= -.41684222E+03  d E =-.386422E-16  mag=     0.0000
  in kB      -1.88592    -2.03444    -1.99626     0.03797    -0.02123    33.93147
  largest force 37.4 meV/Å
point 9
DAV:  11    -0.416844640815E+03    0.77931E-06   -0.12021E-06  3488   0.201E-02
   1 F= -.41684464E+03 E0= -.41684464E+03  d E =-.824983E-15  mag=    -0.0000
  in kB      -1.89516    -1.90087    -1.74947     0.04881    -0.01231    33.82410
  largest force 58.2 meV/Å
point 10
DAV:  14    -0.416850596591E+03   -0.23218E-06   -0.91304E-07  3048   0.196E-02
   1 F= -.41685060E+03 E0= -.41685060E+03  d E =-.261177E-13  mag=     0.0000
  in kB      -1.74861    -1.75380    -1.55961     0.06781     0.00561    33.53417
  largest force 82.0 meV/Å
point 11
DAV:  12    -0.416863435638E+03    0.21960E-06   -0.92582E-07  3320   0.261E-02
   1 F= -.41686344E+03 E0= -.41686344E+03  d E =-.807026E-11  mag=     0.0000
  in kB      -1.43820    -1.52105    -1.36906     0.12478     0.02027    32.95560
  largest force 123.5 meV/Å
point 12
DAV:  15    -0.416888354365E+03    0.58889E-06   -0.65270E-07  3168   0.148E-02
   1 F= -.41688835E+03 E0= -.41688835E+03  d E =-.177738E-63  mag=    -0.0000
  in kB      -0.73047    -1.06166    -0.77247     0.17133     0.03793    31.68959
  largest force 155.6 meV/Å
point 13
DAV:  14    -0.416929858730E+03   -0.71605E-06   -0.13023E-06  3592   0.255E-02
   1 F= -.41692986E+03 E0= -.41692986E+03  d E =-.300940E-52  mag=     0.0000
  in kB       0.45305    -0.52969    -0.20066     0.25669     0.04492    28.82626
  largest force 170.4 meV/Å
point 14
DAV:  16    -0.416975592790E+03   -0.12566E-06   -0.77098E-07  3264   0.203E-02
   1 F= -.41697559E+03 E0= -.41697559E+03  d E =-.210890E-62  mag=    -0.0000
  in kB      -0.01340    -1.10871    -1.07076    -0.23052     0.06426    23.62964
  largest force 228.6 meV/Å
point 15
DAV:  18    -0.416897752201E+03   -0.47720E-06   -0.88861E-07  3144   0.191E-02
   1 F= -.41689775E+03 E0= -.41689775E+03  d E =-.300874E-57  mag=    -0.0000
  in kB      -0.52870    -1.37063    -1.07949    -0.40433     0.51541    16.46885
  largest force 849.1 meV/Å
point 16
DAV:  14    -0.416993751333E+03    0.75762E-06   -0.35819E-06  4392   0.211E-02
   1 F= -.41699375E+03 E0= -.41699375E+03  d E =-.242454E-58  mag=     0.0000
  in kB      -2.40064    -2.23696    -2.01588    -0.12439     0.07456    24.70999
  largest force 168.0 meV/Å
point 17
DAV:  15    -0.417011301386E+03   -0.94836E-06   -0.21877E-06  3720   0.188E-02
   1 F= -.41701130E+03 E0= -.41701130E+03  d E =-.209454E-66  mag=    -0.0000
  in kB      -2.77565    -1.20156    -1.24597     0.31266    -0.24957    22.65503
  largest force 167.2 meV/Å
point 18
DAV:  15    -0.417008285491E+03   -0.48627E-06   -0.78143E-07  3200   0.164E-02
   1 F= -.41700829E+03 E0= -.41700829E+03  d E =-.133119E-58  mag=    -0.0000
  in kB      -0.89039    -1.10438    -0.26492    -0.71195     0.64199    21.86471
  largest force 185.0 meV/Å
point 19
DAV:  14    -0.417011299056E+03    0.72477E-06   -0.11240E-06  3280   0.191E-02
   1 F= -.41701130E+03 E0= -.41701130E+03  d E =-.798345E-66  mag=    -0.0000
  in kB      -2.79009    -1.21568    -1.26852     0.31770    -0.25511    22.65022
  largest force 166.3 meV/Å
```

The last point's cell, positions and forces are:

```
  volume of cell :      583.20
      direct lattice vectors                 reciprocal lattice vectors
    -3.675308807  6.343568078  0.006068827    -0.000022336  0.157627205 -0.000163999
    -7.348403425 -0.001033868  0.007103491    -0.136108837 -0.078822571 -0.037183897
    -3.425777315  0.012533642 12.513229297     0.000077277 -0.000031702  0.079936610

 POSITION                                       TOTAL-FORCE (eV/Angst)
 -----------------------------------------------------------------------------------
     -4.44507      4.14167      2.68254        -0.008527     -0.019845      0.034120
     -8.08280      4.16563      2.55094         0.018348     -0.014407      0.007706
     -6.94528      3.01670      5.67833         0.000108     -0.002439     -0.003422
     -8.95130      6.21051      5.75089        -0.100293      0.053387      0.047595
    -10.77772      6.21375     12.04158        -0.018382      0.014941     -0.002129
     -2.36079      0.70327      2.44907         0.008503      0.086602     -0.000956
    -11.40081      5.35595      8.70837         0.001039     -0.088375      0.017902
     -9.75143      1.89633      8.75747         0.023076      0.021523      0.006753
     -6.14215      1.92074      8.96315         0.029008      0.042549      0.003264
     -7.01256      6.24800     11.99053        -0.024039     -0.007203      0.011029
     -5.36605      6.22411      5.76790        -0.005511     -0.009591     -0.024634
     -8.68384      3.10329     11.91054        -0.002649     -0.044893     -0.025434
     -6.41983      5.04795      3.95844        -0.011315     -0.041570      0.037579
     -5.41902      5.24705      0.70594         0.014490     -0.019655     -0.084023
     -7.14293      0.84639      6.97942         0.102946     -0.021123     -0.128862
     -8.12193      1.01328     10.19775        -0.015176      0.051456      0.073205
     -6.05923      1.02341      2.51177         0.002919     -0.018414      0.002233
    -10.58715      3.03697      5.67023        -0.009663      0.001914     -0.000900
     -7.74769      5.04940      8.75607         0.000200      0.018512      0.007786
    -12.33461      3.07106     11.95336        -0.005083     -0.003370      0.021190
 -----------------------------------------------------------------------------------
    total drift:                                0.001602     -0.000449      0.008828
```

The levels, in eV, are:

```
on the mesh  k = 0.0000 0.0000 0.0000  spin 2  highest filled 1.0414  lowest empty 5.1353
on the mesh  k = 0.0000 0.0000 0.0000  spin 1  highest filled 0.9084  lowest empty 5.0924
```

The gap is 5.0924 − 1.0414 = 4.0510 eV.

The table follows the longest of each kind of bond that the unstrained crystal has, which are the contacts within 1.2 times an atom's nearest distance and under 1 Å longer than the sum of the covalent radii, or else under 1.1 times that sum, counting only a cation's distances to anions. Together, the steps are:

| strain (%) | stress (GPa) | energy (meV/atom) | volume (Å³/atom) | space group | gap on the mesh (eV) | cell's moment (μB) | largest atom's moment (μB) | longest Fr–Cl (Å) | longest Mn–Cl (Å) |
| --- | --- | --- | --- | --- | --- | --- | --- | --- | --- |
| 0.00 | 0.001 | 0.00 | 27.702 | P63/mmc | 4.604 | 0.00 | 4.48 | 3.739 | 2.547 |
| 4.00 | 0.606 | 2.13 | 27.730 | C2/c | 4.597 | 0.00 | 4.47 | 3.835 | 2.582 |
| 8.00 | 1.189 | 8.34 | 27.808 | C2/c | 4.577 | 0.00 | 4.46 | 3.939 | 2.616 |
| 12.01 | 1.744 | 18.51 | 27.927 | C2/c | 4.528 | 0.00 | 4.44 | 4.048 | 2.655 |
| 16.02 | 2.256 | 32.46 | 28.076 | P1 | 4.447 | 0.00 | 4.43 | 4.157 | 2.699 |
| 20.04 | 2.707 | 49.83 | 28.253 | P1 | 4.343 | 0.00 | 4.42 | 4.268 | 2.761 |
| 24.08 | 3.095 | 70.28 | 28.437 | Cc | 4.228 | 0.00 | 4.40 | 4.368 | 2.834 |
| 28.63 | 2.265 | 84.71 | 29.160 | P1 | 4.051 | 0.00 | 4.37 | 4.619 | 3.416 |

At step 7 the atoms were still moving when the relaxation stopped, with a force of 166 meV/Å, so that row is no relaxed state. In the relaxed steps the other five stresses stay within 0.020 GPa of the unstrained cell's. The first step's rise in stress over its strain is 15.1 GPa, where the elastic tensor, calculated separately, gives 15.3 for a very small one. The work of a step is the mean of stress times volume at its two ends, times its logarithmic strain, summed over the components. Up to step 6 that comes to 70.2 meV per atom, against a rise in energy of 70.3.

The stress was at its highest in the last relaxed step, and the next step did not settle, so that stress, 3.10 GPa at a strain of 24.1%, is only a lower bound on this path's strength.

### All the loads

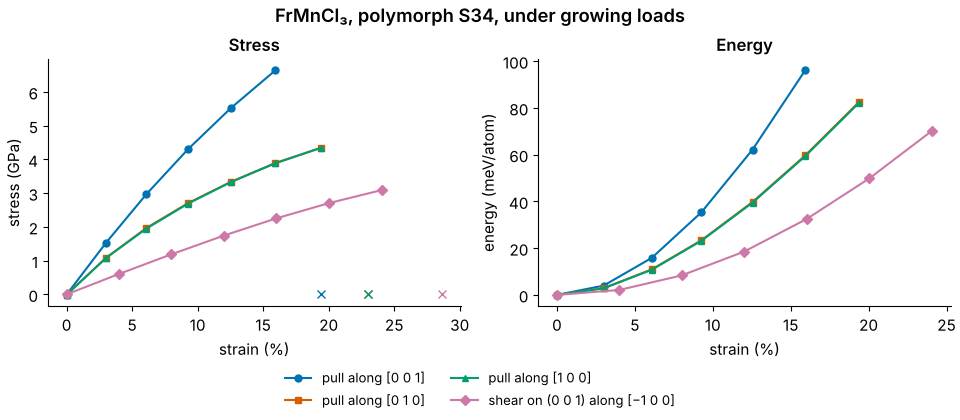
The stress (left) and the energy (right) of polymorph S34 along each load, with the other strains and the atoms relaxed at every step. A curve that ends without a peak gives only a lower bound on its strength. A cross at zero stress marks the strain of a further step, which isn't drawn since its atoms didn't settle.

In the pull along [0 0 1], the atoms were still moving when the last step stopped, with a force of 153 meV/Å. By then the volume had changed by +3.6% in that step, so the structure may have been changing into another. In the pull along [0 1 0], the atoms were still moving when the last step stopped, with a force of 474 meV/Å. By then the volume had changed by +3.0% in that step, so the structure may have been changing into another. In the pull along [1 0 0], the atoms were still moving when the last step stopped, with a force of 241 meV/Å. In the shear on (0 0 1) along [−1 0 0], the atoms were still moving when the last step stopped, with a force of 166 meV/Å. These strengths are for a perfect crystal at 0 K, with its symmetry kept, and along these loads alone. The weakest direction may be another, and vibrations and flaws would lower them all. Their ranges come from the steps' size alone, and leave out the k-mesh and the functional's error.

## Thermal expansion and heat capacity of polymorph S34

The potential here is PET-MAD (pet-mad-s v1.6.0), an open one that learned r²SCAN and covers these elements. It has no spin–orbit coupling, and no bar covers that. Fr is given a mass of 223.02, and the heat and damage of radioactive decay are left out.

A harmonic crystal doesn't expand. A real one does because its frequencies change with strain, so that straining it can lower the phonons' free energy at the cost of some elastic energy. Two routes are taken. The first expands to first order about the static structure, which gives every direction. The second finds the least of the free energy over several volumes, which also gives the bulk modulus against temperature, but it keeps the static shape of the cell at each volume. Neither includes the change of frequency that the phonons' own amplitudes bring.

### Polymorph S34

The structure (P1, 20 atoms) was taken from DFT and relaxed again in PET-MAD, since phonons need a structure at rest in the forces that are used. Its volume went from 27.674 to 24.789 Å³ per atom, a change of −10.4%, and the furthest that an atom moved within the cell was 0.182 Å. The conventional cell is then a = 7.147, b = 7.144 and c = 11.211 Å, with α = 90.0°, β = 90.0° and γ = 60.0°.

The force constants come from moving each of the 20 atoms of the primitive cell by ±0.02 Å along three axes, in a supercell of 240 atoms whose shortest repeat is 18.2 Å. On a mesh of 12×12×6 wave vectors, which avoids Γ, the frequencies reach 9.33 THz and average 4.54 THz. The lowest is 0.22 THz, so none is imaginary.

The mesh's modes are spread as follows, per atom of the crystal. Each mode is divided among the elements by their shares of its kinetic energy.

| Frequency (THz) | All | Cl | Mn | Fr |
| --- | --- | --- | --- | --- |
| 0.00 to 0.31 | 0.0007 | 0.0002 | 0.0001 | 0.0004 |
| 0.31 to 0.62 | 0.0045 | 0.0012 | 0.0006 | 0.0027 |
| 0.62 to 0.93 | 0.0149 | 0.0035 | 0.0017 | 0.0097 |
| 0.93 to 1.24 | 0.0376 | 0.0072 | 0.0032 | 0.0272 |
| 1.24 to 1.55 | 0.1353 | 0.0129 | 0.0047 | 0.1178 |
| 1.55 to 1.87 | 0.2225 | 0.0151 | 0.0062 | 0.2012 |
| 1.87 to 2.18 | 0.1528 | 0.0110 | 0.0052 | 0.1366 |
| 2.18 to 2.49 | 0.0648 | 0.0157 | 0.0117 | 0.0375 |
| 2.49 to 2.80 | 0.1352 | 0.0641 | 0.0422 | 0.0289 |
| 2.80 to 3.11 | 0.1692 | 0.1084 | 0.0434 | 0.0174 |
| 3.11 to 3.42 | 0.1245 | 0.0989 | 0.0200 | 0.0056 |
| 3.42 to 3.73 | 0.1250 | 0.1073 | 0.0152 | 0.0025 |
| 3.73 to 4.04 | 0.2159 | 0.1869 | 0.0268 | 0.0021 |
| 4.04 to 4.35 | 0.2082 | 0.1913 | 0.0144 | 0.0025 |
| 4.35 to 4.66 | 0.1339 | 0.1192 | 0.0128 | 0.0019 |
| 4.66 to 4.98 | 0.2493 | 0.1901 | 0.0562 | 0.0030 |
| 4.98 to 5.29 | 0.1454 | 0.1220 | 0.0220 | 0.0014 |
| 5.29 to 5.60 | 0.1544 | 0.1393 | 0.0139 | 0.0012 |
| 5.60 to 5.91 | 0.0059 | 0.0046 | 0.0013 | 0.0000 |
| 5.91 to 6.22 | 0.0067 | 0.0036 | 0.0031 | 0.0000 |
| 6.22 to 6.53 | 0.0278 | 0.0164 | 0.0114 | 0.0000 |
| 6.53 to 6.84 | 0.0521 | 0.0330 | 0.0190 | 0.0001 |
| 6.84 to 7.15 | 0.0134 | 0.0090 | 0.0044 | 0.0000 |
| 7.46 to 7.77 | 0.0168 | 0.0094 | 0.0074 | 0.0000 |
| 7.77 to 8.08 | 0.1792 | 0.0936 | 0.0855 | 0.0001 |
| 8.08 to 8.40 | 0.1263 | 0.0755 | 0.0507 | 0.0000 |
| 8.40 to 8.71 | 0.1417 | 0.0848 | 0.0568 | 0.0000 |
| 8.71 to 9.02 | 0.0704 | 0.0394 | 0.0310 | 0.0000 |
| 9.02 to 9.33 | 0.0657 | 0.0363 | 0.0294 | 0.0000 |

#### Heat capacity and entropy

With x = hν/kT, a mode adds k·x²eˣ/(eˣ − 1)² to the heat capacity, k[x/(eˣ − 1) − ln(1 − e⁻ˣ)] to the entropy, and hν/2 + kT ln(1 − e⁻ˣ) to the free energy. These are averaged over the mesh, and given per atom. The mean square frequency is 25.95 THz², which corresponds to a Debye temperature of (h/k)·√(5⟨ν²⟩/3) = 316 K.

| T (K) | Free energy (meV) | Energy (meV) | Entropy (k) | Cv (k) | Cv (J/(g K)) |
| --- | --- | --- | --- | --- | --- |
| 0 | 28.16 | 28.16 | 0.0000 | 0.0000 | 0.0000 |
| 30 | 28.01 | 28.57 | 0.2152 | 0.4995 | 0.0540 |
| 40 | 27.75 | 29.13 | 0.3998 | 0.7979 | 0.0863 |
| 50 | 27.31 | 29.94 | 0.6087 | 1.0806 | 0.1169 |
| 75 | 25.41 | 32.92 | 1.1615 | 1.6506 | 0.1785 |
| 100 | 22.33 | 36.92 | 1.6930 | 2.0373 | 0.2204 |
| 125 | 18.15 | 41.60 | 2.1772 | 2.2945 | 0.2482 |
| 150 | 12.98 | 46.74 | 2.6119 | 2.4677 | 0.2669 |
| 200 | 0.08 | 57.87 | 3.3531 | 2.6722 | 0.2891 |
| 250 | −15.72 | 69.64 | 3.9622 | 2.7805 | 0.3008 |
| 300 | −33.93 | 81.76 | 4.4752 | 2.8437 | 0.3076 |
| 350 | −54.19 | 94.11 | 4.9168 | 2.8833 | 0.3119 |
| 400 | −76.22 | 106.59 | 5.3036 | 2.9098 | 0.3148 |
| 450 | −99.83 | 119.17 | 5.6475 | 2.9282 | 0.3168 |
| 500 | −124.84 | 131.82 | 5.9567 | 2.9415 | 0.3182 |
| 600 | −178.56 | 157.25 | 6.4947 | 2.9591 | 0.3201 |
| 700 | −236.54 | 182.80 | 6.9518 | 2.9698 | 0.3213 |
| 800 | −298.20 | 208.42 | 7.3488 | 2.9769 | 0.3220 |
| 900 | −363.06 | 234.10 | 7.6997 | 2.9817 | 0.3225 |
| 1000 | −430.79 | 259.81 | 8.0141 | 2.9851 | 0.3229 |

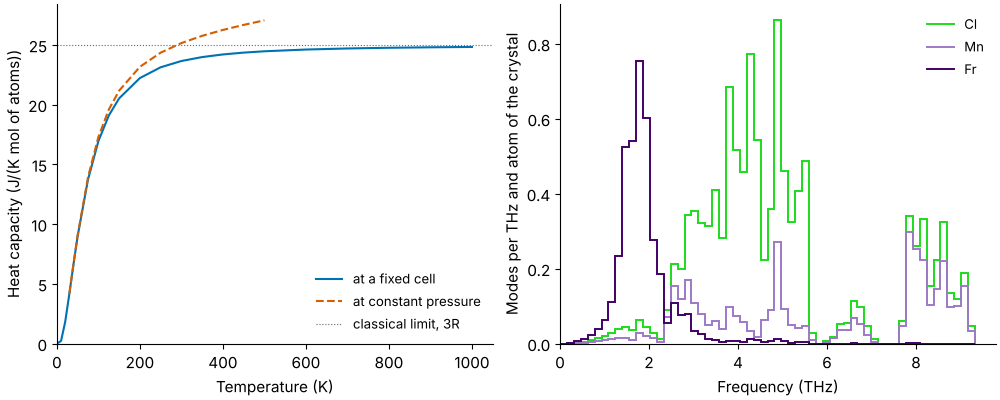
The lattice's heat capacity in S34 (left), and the density of the phonons from which it comes, divided among the elements by their shares of each mode's kinetic energy (right). The curve at constant pressure ends before the strain from warming passes 1.7% in the mean or 3% in one direction.

#### Stiffness

The cell was strained by ±0.6% in each of the six Voigt directions, with shears as engineering strains, and its atoms were relaxed each time. x, y and z are the Cartesian axes in which the conventional cell's unit vectors are a = (−0.500, −0.866, 0.000), b = (0.500, −0.866, −0.001), c = (0.000, 0.000, 1.000). Stresses are in GPa, and positive in tension.

| Strain | xx | yy | zz | yz | xz | xy | Energy (meV/atom) | Largest shift (Å) |
| --- | --- | --- | --- | --- | --- | --- | --- | --- |
| +xx | 0.366 | 0.113 | 0.118 | 0.001 | 0.001 | 0.001 | 0.172 | 0.009 |
| −xx | −0.396 | −0.118 | −0.127 | −0.001 | −0.001 | −0.001 | 0.182 | 0.009 |
| +yy | 0.116 | 0.364 | 0.118 | −0.001 | 0.000 | 0.000 | 0.172 | 0.009 |
| −yy | −0.116 | −0.399 | −0.127 | 0.002 | 0.000 | 0.000 | 0.183 | 0.010 |
| +zz | 0.118 | 0.118 | 0.501 | −0.001 | 0.001 | 0.000 | 0.233 | 0.003 |
| −zz | −0.128 | −0.128 | −0.520 | 0.001 | −0.001 | 0.000 | 0.240 | 0.003 |
| +yz | 0.000 | −0.009 | −0.006 | 0.173 | 0.000 | 0.001 | 0.080 | 0.006 |
| −yz | −0.002 | −0.006 | −0.004 | −0.173 | 0.000 | −0.001 | 0.080 | 0.006 |
| +xz | −0.006 | −0.001 | −0.004 | 0.001 | 0.172 | 0.000 | 0.080 | 0.005 |
| −xz | −0.007 | −0.001 | −0.006 | 0.000 | −0.171 | −0.001 | 0.080 | 0.005 |
| +xy | −0.003 | −0.003 | −0.002 | 0.001 | 0.000 | 0.133 | 0.062 | 0.006 |
| −xy | −0.005 | −0.003 | −0.002 | 0.000 | 0.000 | −0.134 | 0.062 | 0.006 |

Each column of the stiffness is the difference between two such stresses over 0.012. So C₁₁ = (0.366 − (−0.396))/0.012 = 63.5 GPa. Making the matrix symmetric and giving it the relaxed structure's symmetry changes no entry by more than 0.1 GPa.

| C (GPa) | xx | yy | zz | yz | xz | xy |
| --- | --- | --- | --- | --- | --- | --- |
| xx | 63.5 | 19.3 | 20.5 | 0.1 | 0.1 | 0.1 |
| yy | 19.3 | 63.6 | 20.5 | −0.3 | 0.0 | 0.0 |
| zz | 20.5 | 20.5 | 85.0 | −0.2 | 0.2 | 0.0 |
| yz | 0.1 | −0.3 | −0.2 | 28.8 | 0.1 | 0.1 |
| xz | 0.1 | 0.0 | 0.2 | 0.1 | 28.6 | 0.1 |
| xy | 0.1 | 0.0 | 0.0 | 0.1 | 0.1 | 22.2 |

Its least eigenvalue is 22.2 GPa, so it resists every strain. Its inverse is the compliance S, and one over the sum of S's upper left nine entries is the static bulk modulus under even pressure, 36.3 GPa.

#### Grüneisen parameters

The force constants were calculated again in each of the twelve strained cells. A mode with eigenvector e and angular frequency ω then has γᵢ = −⟨e|∂D/∂εᵢ|e⟩/(2ω²) = −∂ln ω/∂εᵢ, where D is the dynamical matrix, and its volume parameter is the mean of γ along x, y and z. The optical modes at Γ are these. Modes within 0.005 THz share their mean. No separate long-range electric term is added to the phonons, so the splitting of longitudinal from transverse optical modes is missing at Γ and rough near it.

| Mode | THz | Mostly | γ xx | γ yy | γ zz | γ volume |
| --- | --- | --- | --- | --- | --- | --- |
| 4 | 1.54 | Fr 86% | 4.01 | 5.33 | 4.46 | 4.60 |
| 5 | 1.55 | Fr 86% | 5.71 | 4.15 | 4.87 | 4.91 |
| 6 | 1.67 | Fr 89% | 8.37 | 1.83 | 5.08 | 5.09 |
| 7 | 1.69 | Fr 89% | 2.47 | 6.83 | 5.49 | 4.93 |
| 8 | 1.77 | Fr 98% | 2.78 | 7.12 | 6.01 | 5.30 |
| 9 | 1.92 | Fr 94% | 5.30 | 7.05 | 6.07 | 6.14 |
| 10 | 1.94 | Fr 95% | 4.93 | 8.24 | 5.13 | 6.10 |
| 11 | 1.98 | Fr 94% | 10.39 | 3.24 | 5.86 | 6.49 |
| 12 | 2.25 | Fr 99% | 3.07 | 2.66 | 4.64 | 3.45 |
| 13 | 2.33 | Fr 37% | 2.69 | 3.09 | 0.42 | 2.07 |
| 14 | 2.36 | Fr 37% | 2.99 | 2.67 | 0.35 | 2.00 |
| 15 | 2.48 | Fr 42% | 2.00 | 1.93 | 1.07 | 1.67 |
| 16 | 2.65 | Cl 100% | 3.31 | 3.09 | −1.51 | 1.63 |
| 17 | 2.79 | Cl 75% | 3.61 | 1.75 | 1.29 | 2.22 |
| 18 | 2.82 | Cl 74% | 1.88 | 3.37 | 1.29 | 2.18 |
| 19 | 3.10 | Cl 51% | 3.59 | 2.34 | 3.00 | 2.98 |
| 20 | 3.11 | Cl 52% | 2.23 | 3.96 | 3.14 | 3.11 |
| 21 | 3.24 | Cl 100% | 1.92 | 2.07 | 0.16 | 1.38 |
| 22 | 3.29 | Cl 81% | 4.13 | 3.70 | 4.28 | 4.04 |
| 23 | 3.34 | Cl 84% | 3.86 | 3.96 | 4.34 | 4.05 |
| 24 | 3.69 | Cl 78% | 3.73 | 4.03 | 4.48 | 4.08 |
| 25 | 3.72 | Cl 91% | 1.20 | 3.12 | 2.93 | 2.42 |
| 26 | 3.73 | Cl 85% | 3.34 | 2.76 | 3.62 | 3.24 |
| 27 | 3.83 | Cl 78% | 6.31 | 3.89 | 5.29 | 5.17 |
| 28 | 3.92 | Cl 53% | 1.49 | 2.15 | 2.49 | 2.04 |
| 29 | 4.02 | Cl 100% | 1.89 | 1.89 | 1.10 | 1.62 |
| 30 | 4.25 | Cl 80% | 0.05 | 0.19 | 4.59 | 1.61 |
| 31 | 4.34 | Cl 98% | 2.83 | 1.36 | 0.98 | 1.72 |
| 32 | 4.36 | Cl 98% | 1.68 | 2.30 | 0.96 | 1.65 |
| 33 | 4.37 | Cl 97% | 1.84 | 2.58 | 0.81 | 1.75 |
| 34 | 4.46 | Cl 98% | 1.22 | 1.05 | 1.88 | 1.38 |
| 35 | 4.48 | Cl 98% | 0.98 | 1.28 | 1.98 | 1.41 |
| 36 | 4.82 | Cl 58% | 0.87 | 1.06 | 2.14 | 1.35 |
| 37 | 4.86 | Cl 58% | 1.05 | 0.85 | 2.05 | 1.32 |
| 38 | 4.94 | Cl 87% | 1.40 | 1.18 | 0.62 | 1.07 |
| 39 | 4.96 | Cl 88% | 1.14 | 1.45 | 0.61 | 1.07 |
| 40 | 5.05 | Cl 81% | 0.66 | 0.79 | 1.91 | 1.12 |
| 41 | 5.05 | Cl 84% | 0.92 | 0.93 | 1.85 | 1.23 |
| 42 | 5.06 | Cl 78% | 0.66 | 0.56 | 1.93 | 1.05 |
| 43 | 5.13 | Cl 98% | 1.24 | 1.22 | 0.83 | 1.09 |
| 44 | 5.47 | Cl 96% | 0.70 | 1.22 | 2.35 | 1.42 |
| 45 | 5.47 | Cl 95% | 1.17 | 0.68 | 2.39 | 1.42 |
| 46 | 5.81 | Cl 79% | 1.22 | 1.18 | 1.78 | 1.40 |
| 47 | 5.91 | Mn 56% | −1.53 | −1.56 | 5.86 | 0.92 |
| 48 | 7.08 | Cl 70% | −0.33 | −0.33 | 3.97 | 1.10 |
| 49 | 7.73 | Cl 58% | 0.17 | 0.63 | 0.69 | 0.50 |
| 50 | 7.76 | Cl 58% | 0.61 | 0.19 | 0.67 | 0.49 |
| 51 | 8.08 | Cl 60% | 0.27 | 0.29 | 0.92 | 0.49 |
| 52 | 8.14 | Mn 56% | 0.32 | 0.73 | 0.86 | 0.64 |
| 53 | 8.17 | Cl 50% | 0.63 | 0.30 | 0.76 | 0.56 |
| 54 | 8.21 | Cl 67% | 0.15 | 0.47 | 0.68 | 0.43 |
| 55 | 8.22 | Cl 65% | 0.47 | 0.17 | 0.74 | 0.46 |
| 56 | 8.30 | Cl 53% | 0.29 | 0.21 | 0.92 | 0.47 |
| 57 | 8.85 | Cl 56% | 0.21 | 0.67 | 0.91 | 0.59 |
| 58 | 8.87 | Cl 56% | 0.65 | 0.23 | 0.88 | 0.59 |
| 59 | 9.13 | Cl 52% | 0.34 | 0.32 | 1.19 | 0.62 |
| 60 | 9.34 | Cl 60% | 0.33 | 0.31 | 0.90 | 0.51 |

Over the whole mesh, with the branches numbered by frequency at each wave vector:

| Branch | Range (THz) | Mean γ | Its standard deviation | Heat capacity at 300 K (k) | Mostly |
| --- | --- | --- | --- | --- | --- |
| 1 | 0.22 to 1.48 | 3.32 | 0.41 | 0.997 | Fr 77% |
| 2 | 0.23 to 1.53 | 3.45 | 0.60 | 0.997 | Fr 79% |
| 3 | 0.39 to 1.57 | 3.29 | 0.54 | 0.996 | Fr 86% |
| 4 | 1.11 to 1.63 | 3.85 | 0.35 | 0.995 | Fr 87% |
| 5 | 1.34 to 1.74 | 3.99 | 0.55 | 0.994 | Fr 90% |
| 6 | 1.60 to 1.76 | 4.24 | 0.46 | 0.994 | Fr 94% |
| 7 | 1.69 to 1.82 | 4.76 | 0.42 | 0.993 | Fr 90% |
| 8 | 1.73 to 1.89 | 5.33 | 0.34 | 0.993 | Fr 87% |
| 9 | 1.81 to 1.93 | 5.42 | 0.33 | 0.993 | Fr 90% |
| 10 | 1.87 to 1.99 | 5.48 | 0.38 | 0.992 | Fr 90% |
| 11 | 1.96 to 2.25 | 5.22 | 0.51 | 0.991 | Fr 88% |
| 12 | 2.08 to 2.26 | 4.57 | 0.40 | 0.990 | Fr 90% |
| 13 | 2.34 to 2.61 | 2.21 | 0.18 | 0.987 | Cl 46% |
| 14 | 2.37 to 2.67 | 2.50 | 0.21 | 0.986 | Cl 43% |
| 15 | 2.49 to 2.83 | 2.30 | 0.28 | 0.985 | Cl 44% |
| 16 | 2.66 to 2.94 | 2.62 | 0.34 | 0.983 | Cl 56% |
| 17 | 2.71 to 3.02 | 2.49 | 0.27 | 0.982 | Cl 55% |
| 18 | 2.77 to 3.17 | 2.21 | 0.32 | 0.981 | Cl 73% |
| 19 | 2.95 to 3.30 | 2.33 | 0.30 | 0.980 | Cl 69% |
| 20 | 2.99 to 3.31 | 2.08 | 0.24 | 0.979 | Cl 80% |
| 21 | 3.15 to 3.59 | 2.53 | 0.65 | 0.976 | Cl 87% |
| 22 | 3.22 to 3.63 | 2.79 | 0.57 | 0.975 | Cl 85% |
| 23 | 3.28 to 3.69 | 2.69 | 0.54 | 0.974 | Cl 83% |
| 24 | 3.32 to 3.83 | 2.80 | 0.56 | 0.972 | Cl 87% |
| 25 | 3.70 to 3.87 | 3.08 | 0.74 | 0.970 | Cl 88% |
| 26 | 3.73 to 3.92 | 3.10 | 0.91 | 0.969 | Cl 87% |
| 27 | 3.77 to 4.03 | 3.00 | 0.97 | 0.968 | Cl 85% |
| 28 | 3.81 to 4.07 | 2.60 | 0.84 | 0.967 | Cl 86% |
| 29 | 4.01 to 4.17 | 2.22 | 0.57 | 0.965 | Cl 87% |
| 30 | 4.09 to 4.32 | 1.91 | 0.44 | 0.964 | Cl 89% |
| 31 | 4.24 to 4.34 | 1.60 | 0.16 | 0.962 | Cl 94% |
| 32 | 4.25 to 4.36 | 1.61 | 0.11 | 0.961 | Cl 96% |
| 33 | 4.30 to 4.54 | 1.58 | 0.17 | 0.960 | Cl 95% |
| 34 | 4.31 to 4.58 | 1.49 | 0.10 | 0.959 | Cl 96% |
| 35 | 4.46 to 4.85 | 1.64 | 0.25 | 0.956 | Cl 75% |
| 36 | 4.65 to 4.91 | 1.29 | 0.08 | 0.953 | Cl 76% |
| 37 | 4.70 to 4.93 | 1.28 | 0.16 | 0.952 | Cl 76% |
| 38 | 4.75 to 4.95 | 1.26 | 0.19 | 0.951 | Cl 77% |
| 39 | 4.82 to 4.98 | 1.15 | 0.14 | 0.950 | Cl 79% |
| 40 | 4.87 to 5.06 | 1.23 | 0.11 | 0.949 | Cl 76% |
| 41 | 4.94 to 5.13 | 1.14 | 0.09 | 0.948 | Cl 81% |
| 42 | 4.97 to 5.19 | 1.18 | 0.08 | 0.946 | Cl 82% |
| 43 | 5.11 to 5.35 | 1.20 | 0.05 | 0.943 | Cl 88% |
| 44 | 5.27 to 5.46 | 1.24 | 0.06 | 0.941 | Cl 89% |
| 45 | 5.35 to 5.52 | 1.34 | 0.07 | 0.939 | Cl 92% |
| 46 | 5.38 to 5.71 | 1.37 | 0.07 | 0.937 | Cl 87% |
| 47 | 6.02 to 6.60 | 1.18 | 0.04 | 0.917 | Cl 59% |
| 48 | 6.58 to 7.07 | 1.19 | 0.03 | 0.908 | Cl 65% |
| 49 | 7.74 to 7.85 | 0.51 | 0.01 | 0.880 | Cl 54% |
| 50 | 7.76 to 7.91 | 0.51 | 0.02 | 0.878 | Cl 53% |
| 51 | 7.89 to 8.07 | 0.52 | 0.01 | 0.875 | Cl 52% |
| 52 | 7.90 to 8.10 | 0.56 | 0.03 | 0.874 | Cl 51% |
| 53 | 8.14 to 8.21 | 0.46 | 0.03 | 0.869 | Cl 61% |
| 54 | 8.19 to 8.27 | 0.46 | 0.02 | 0.867 | Cl 58% |
| 55 | 8.27 to 8.56 | 0.52 | 0.03 | 0.862 | Cl 60% |
| 56 | 8.29 to 8.60 | 0.55 | 0.02 | 0.859 | Cl 61% |
| 57 | 8.54 to 8.84 | 0.56 | 0.02 | 0.854 | Cl 59% |
| 58 | 8.64 to 8.86 | 0.58 | 0.02 | 0.853 | Cl 59% |
| 59 | 8.96 to 9.21 | 0.56 | 0.02 | 0.843 | Cl 54% |
| 60 | 8.97 to 9.33 | 0.53 | 0.01 | 0.841 | Cl 56% |

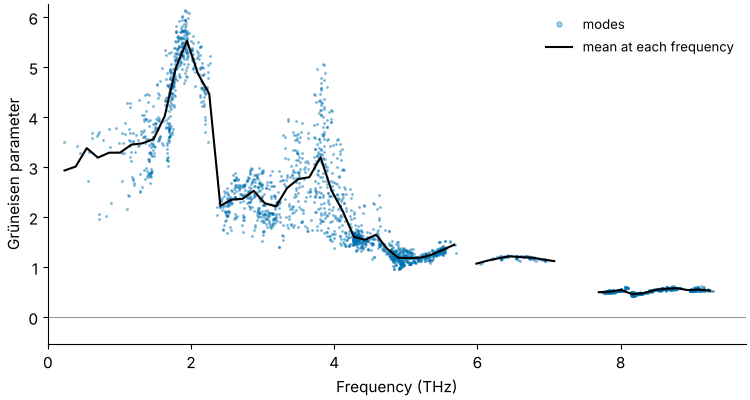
The volume Grüneisen parameters of 2,500 modes of S34 picked at random from the mesh, of which 2 lie outside the plot. A positive one softens as the crystal swells. Modes with a negative one hold 0.0% of the heat capacity at 300 K.

#### Expansion to first order

Warming at a fixed cell builds up a thermal pressure, positive in compression, whose slope with temperature is Σ c·γᵢ/V over the modes, where c is a mode's heat capacity. Letting the cell yield turns that into α = S·Σ c·γ/V. At 300 K, Cv = 2.8437 k per atom and V = 24.789 Å³ per atom, so Cv/V = 1.5838 MPa/K.

| Direction | γ, weighted by heat capacity | Thermal pressure's slope (MPa/K) | α (10⁻⁶/K) |
| --- | --- | --- | --- |
| xx | 2.166 | 3.430 | 35.18 |
| yy | 2.164 | 3.427 | 35.08 |
| zz | 2.266 | 3.590 | 25.31 |
| yz | 0.035 | 0.056 | 2.19 |
| xz | −0.076 | −0.120 | −4.53 |
| xy | 0.161 | 0.255 | 11.23 |

The first three add up to a volume coefficient of 95.6×10⁻⁶/K, and the shears are engineering strains. The tensor's principal values are 24.2, 30.6, 40.8×10⁻⁶/K. Zero-point motion alone swells the static cell by 0.75% in volume. The heat capacity at constant pressure adds T·V·α·C·α, which is 0.1806 k per atom at 300 K.

| T (K) | γ = αBV/Cv | α along a (10⁻⁶/K) | along b | along c | α volume | Volume over the static one (%) | Cp (J/(K mol of atoms)) |
| --- | --- | --- | --- | --- | --- | --- | --- |
| 30 | 3.721 | 14.42 | 9.73 | 4.43 | 28.53 | 0.777 | 4.167 |
| 40 | 3.415 | 20.57 | 14.33 | 6.95 | 41.83 | 0.812 | 6.673 |
| 50 | 3.167 | 25.16 | 17.95 | 9.42 | 52.54 | 0.859 | 9.062 |
| 75 | 2.768 | 31.96 | 23.51 | 14.61 | 70.12 | 1.015 | 13.927 |
| 100 | 2.549 | 35.24 | 26.26 | 18.16 | 79.71 | 1.203 | 17.288 |
| 125 | 2.421 | 37.00 | 27.74 | 20.49 | 85.28 | 1.410 | 19.576 |
| 150 | 2.343 | 38.04 | 28.61 | 22.03 | 88.74 | 1.628 | 21.165 |
| 200 | 2.257 | 39.14 | 29.54 | 23.82 | 92.56 | 2.083 | 23.157 |
| 250 | 2.214 | 39.67 | 29.99 | 24.76 | 94.48 | 2.551 | 24.341 |
| 300 | 2.189 | 39.97 | 30.24 | 25.31 | 95.57 | 3.026 | 25.145 |
| 350 | 2.175 | 40.15 | 30.40 | 25.65 | 96.24 | 3.506 | 25.750 |
| 400 | 2.165 | 40.27 | 30.50 | 25.87 | 96.69 | 3.988 | 26.242 |
| 450 | 2.158 | 40.35 | 30.57 | 26.03 | 97.00 | 4.472 | 26.667 |
| 500 | 2.153 | 40.41 | 30.62 | 26.14 | 97.22 | 4.958 | 27.047 |

Under 30 K the mesh is too coarse for the few modes that count. By 600 K the strain from warming has passed 1.7% in the mean or 3% in one direction, and a theory of first order gives no value.

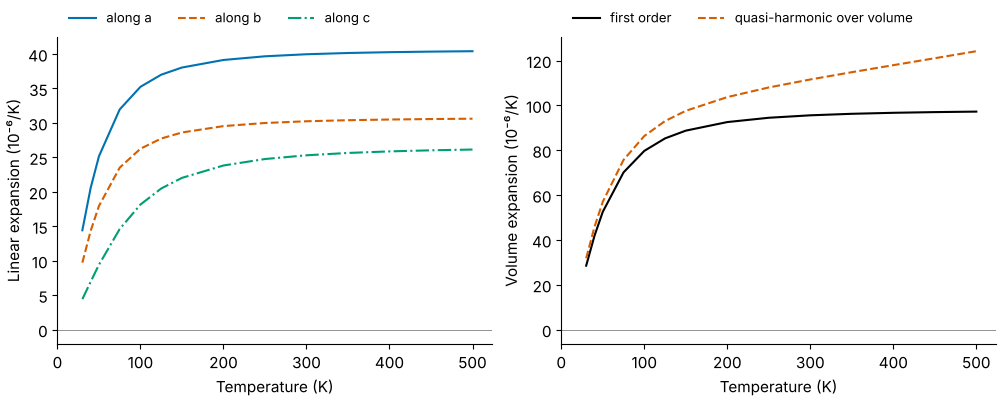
The coefficients of thermal expansion of S34, along the conventional cell's axes to first order (left) and of its volume (right). The first-order curves end before the strain from warming passes 1.7% in the mean or 3% in one direction. The quasi-harmonic curve ends where its least free energy leaves the volumes in the fit, or at 1,000 K.

#### The quasi-harmonic approximation over volume

At each of these volumes the cell's shape and the atoms were relaxed in the static potential, and the phonons were calculated again. Energies are in meV per atom, the static one being measured from the static minimum.

| Change (%) | Volume (Å³/atom) | Static energy | Static pressure (GPa) | Lowest mode (THz) | Mean (THz) | Phonons' free energy at 0 K | 300 K | 600 K | 900 K | In the fit |
| --- | --- | --- | --- | --- | --- | --- | --- | --- | --- | --- |
| −3.5 | 23.921 | 3.73 | 1.435 | 0.24 | 4.771 | 29.60 | −28.80 | −168.54 | −348.11 | no |
| −2.0 | 24.293 | 1.18 | 0.778 | 0.23 | 4.677 | 29.01 | −30.66 | −172.15 | −353.50 | yes |
| −1.0 | 24.541 | 0.29 | 0.375 | 0.23 | 4.609 | 28.59 | −32.21 | −175.19 | −358.04 | yes |
| 0.0 | 24.789 | 0.00 | 0.000 | 0.22 | 4.540 | 28.16 | −33.93 | −178.56 | −363.06 | yes |
| 1.0 | 25.036 | 0.27 | −0.351 | 0.21 | 4.471 | 27.74 | −35.73 | −182.09 | −368.35 | yes |
| 2.0 | 25.284 | 1.07 | −0.679 | 0.20 | 4.405 | 27.32 | −37.54 | −185.65 | −373.67 | yes |
| 3.5 | 25.656 | 3.18 | −1.132 | 0.19 | 4.312 | 26.75 | −40.16 | −190.81 | −381.38 | yes |
| 5.0 | 26.028 | 6.30 | −1.542 | 0.18 | 4.228 | 26.23 | −42.60 | −195.61 | −388.56 | yes |
| 7.0 | 26.524 | 11.82 | −2.002 | 0.16 | 4.132 | 25.63 | −45.75 | −201.83 | −397.88 | yes |
| 9.5 | 27.144 | 19.61 | −1.994 | 0.11 | 4.248 | 26.36 | −44.48 | −199.48 | −394.39 | no |

Modes that are imaginary or under 0.1 THz are left out of the sums, and take their entropy with them. So the fit uses the longest run of volumes round the static one in which a real lowest mode keeps a third of its frequency, the share that is left out changes by under 0.05%, the cell relaxed, and the results lie on smooth curves.

The static energy is fitted by a third-order Birch–Murnaghan curve, which gives the calculated pressures within 0.02 GPa, and the phonons' free energy by a parabola, which misses it at 300 K by at most 0.138 meV per atom. Their sum F is least at the equilibrium volume. There B = V·∂²F/∂V², α = (∂s/∂V)/B with s the entropy, and Cp = Cv + T·V·B·α².

| T (K) | Volume (Å³/atom) | B (GPa) | α volume (10⁻⁶/K) | The same to first order | Cp (J/(K mol of atoms)) |
| --- | --- | --- | --- | --- | --- |
| 0 | 24.9755 | 36.0 | 0.0 | 0.0 | 0.000 |
| 50 | 25.0062 | 35.6 | 57.0 | 52.5 | 9.313 |
| 75 | 25.0480 | 35.2 | 75.7 | 70.1 | 14.173 |
| 100 | 25.0993 | 34.7 | 86.3 | 79.7 | 17.525 |
| 125 | 25.1556 | 34.3 | 93.0 | 85.3 | 19.810 |
| 150 | 25.2159 | 33.8 | 97.6 | 88.7 | 21.401 |
| 200 | 25.3436 | 32.9 | 103.7 | 92.6 | 23.418 |
| 250 | 25.4780 | 32.0 | 108.0 | 94.5 | 24.650 |
| 300 | 25.6180 | 31.2 | 111.5 | 95.6 | 25.521 |
| 350 | 25.7636 | 30.3 | 114.8 | 96.2 | 26.213 |
| 400 | 25.9142 | 29.4 | 117.9 | 96.7 | 26.810 |
| 450 | 26.0692 | 28.6 | 121.0 | 97.0 | 27.358 |
| 500 | 26.2293 | 27.7 | 124.2 | 97.2 | 27.882 |

By 600 K the least free energy has left the volumes in the fit, and no value is given.

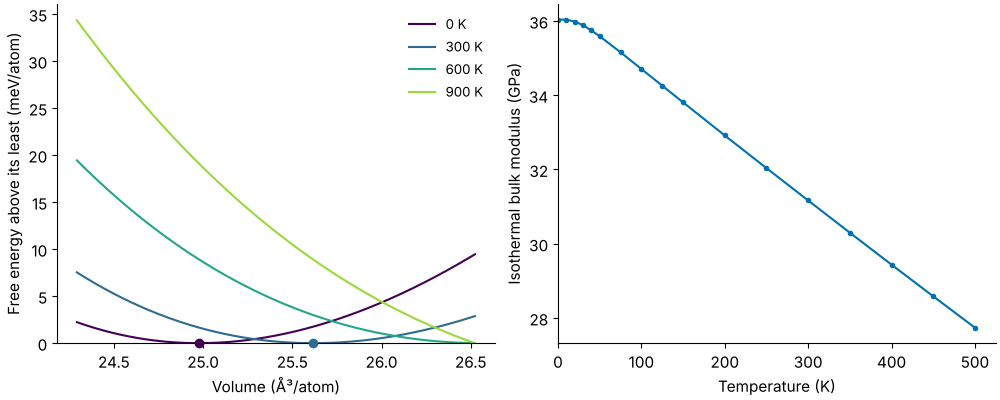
The fitted quasi-harmonic free energy of S34 against volume, each curve measured from its own lowest value, with a dot on each minimum that lies inside the range (left). The bulk modulus is the curvature at the minimum (right).

#### Error bars

The first-order calculation was repeated with a supercell of 160 atoms, a mesh of 8×8×4 and strains of ±1.0%. Its lowest mode is 0.33 THz. At 300 K the two runs give the following.

| Run | α along a (10⁻⁶/K) | along b | along c | α volume | γ = αBV/Cv | Static B (GPa) | Cp (J/(K mol of atoms)) | Entropy (J/(K mol of atoms)) |
| --- | --- | --- | --- | --- | --- | --- | --- | --- |
| Main | 39.97 | 30.24 | 25.31 | 95.57 | 2.19 | 36.29 | 25.15 | 37.21 |
| Repeated | 34.85 | 23.28 | 26.90 | 88.52 | 2.03 | 36.30 | 24.96 | 37.21 |

The fit over volume was repeated without an outer volume.

| Fit | B (GPa) | α volume (10⁻⁶/K) |
| --- | --- | --- |
| All volumes | 31.17 | 111.55 |
| Without the smallest | 32.36 | 107.79 |
| Without the largest | 29.76 | 120.09 |

The potential was tested against r²SCAN+rVV10 (with 2 of the cell's spins up and 2 down, and U = 1.60 eV on Mn, from the calculation of U) in a cell of 20 atoms of S34, at rest and with every atom moved at random by about 0.06 Å along each axis, one way and then the opposite way. The part of the forces that changes sign is harmonic, and the part that keeps its sign is anharmonic.

| Part | DFT's rms force (eV/Å) | The potential's over DFT's, by least squares | Rms miss |
| --- | --- | --- | --- |
| Harmonic | 0.2448 | 0.54 | 53% |
| Anharmonic | 0.0577 | 0.91 | 42% |

Scaling each set of constants to match DFT gives a further row. The expansion goes as the cubic constants over the square of the harmonic ones, γ as their plain ratio, B as the harmonic ones, and the entropy as −1.5R times their logarithm.

| Value | Source | Arithmetic | Change |
| --- | --- | --- | --- |
| Volume expansion, first order (10⁻⁶/K) | supercell, mesh and strain | 88.52 − 95.57 | −7.05 |
| Volume expansion, first order (10⁻⁶/K) | the two theories | 111.55 − 95.57 | 15.98 |
| Volume expansion, first order (10⁻⁶/K) | the overall force ratio to DFT | 95.57 × (0.54²/0.91 − 1) | −64.95 |
| Volume expansion, quasi-harmonic over volume (10⁻⁶/K) | the two theories | 95.57 − 111.55 | −15.98 |
| Volume expansion, quasi-harmonic over volume (10⁻⁶/K) | the fit's range | 120.09 − 111.55 | 8.54 |
| Volume expansion, quasi-harmonic over volume (10⁻⁶/K) | the overall force ratio to DFT | 111.55 × (0.54²/0.91 − 1) | −75.80 |
| Grüneisen parameter, αBV/Cv | supercell, mesh and strain | 2.03 − 2.19 | −0.16 |
| Grüneisen parameter, αBV/Cv | the two theories | 15.98 × 0.0229, which is BV/Cv in 10⁶ K | 0.37 |
| Grüneisen parameter, αBV/Cv | the overall force ratio to DFT | 2.19 × (0.54/0.91 − 1) | −0.89 |
| Cp (J/(K mol of atoms)) | supercell, mesh and strain | 24.96 − 25.15 | −0.19 |
| Cp (J/(K mol of atoms)) | the expansion's bar | 2 × 67.26/95.57 × 1.50, which is Cp − Cv | 2.11 |
| Vibrational entropy (J/(K mol of atoms)) | supercell, mesh and strain | 37.21 − 37.21 | 0.00 |
| Vibrational entropy (J/(K mol of atoms)) | the overall force ratio to DFT | 1.5R × ln 0.54 | −7.68 |
| Static bulk modulus (GPa) | supercell, mesh and strain | 36.30 − 36.29 | 0.01 |
| Static bulk modulus (GPa) | the overall force ratio to DFT | 36.29 × (1/0.54 − 1) | 30.91 |
| Bulk modulus, quasi-harmonic over volume (GPa) | the fit's range | 29.76 − 31.17 | −1.41 |
| Bulk modulus, quasi-harmonic over volume (GPa) | the overall force ratio to DFT | 31.17 × (1/0.54 − 1) | 26.55 |

A value's bar is the root of the sum of the squares of its changes, and at least one in the last place that is printed.

### The polymorph's values

| At 300 K | Value | Error bar | The bar covers |
| --- | --- | --- | --- |
| Volume expansion, first order (10⁻⁶/K) | 95.6 | ±67.3 | supercell, mesh and strain; the two theories; the overall force ratio to DFT |
| Volume expansion, quasi-harmonic over volume (10⁻⁶/K) | 111.5 | ±77.9 | the two theories; the fit's range; the overall force ratio to DFT |
| Grüneisen parameter, αBV/Cv | 2.19 | ±0.98 | supercell, mesh and strain; the two theories; the overall force ratio to DFT |
| Cp (J/(K mol of atoms)) | 25.15 | ±2.12 | supercell, mesh and strain; the expansion's bar |
| Vibrational entropy (J/(K mol of atoms)) | 37.21 | ±7.68 | supercell, mesh and strain; the overall force ratio to DFT |
| Static bulk modulus (GPa) | 36.3 | ±30.9 | supercell, mesh and strain; the overall force ratio to DFT |
| Bulk modulus, quasi-harmonic over volume (GPa) | 31.2 | ±26.6 | the fit's range; the overall force ratio to DFT |
| Cp (J/(g K)) | 0.327 | ±0.028 | supercell, mesh and strain; the expansion's bar |
| Debye temperature of the hot limit, from the mean square frequency (K) | 316 | not calculated | nothing |

The linear expansion of S34 at 300 K, to first order and in 10⁻⁶/K, is:

| Run | Along a | Along b | Along c | Least principal value | Middle | Greatest |
| --- | --- | --- | --- | --- | --- | --- |
| Main | 40.0 | 30.2 | 25.3 | 24.2 | 30.6 | 40.8 |
| Repeated with other settings | 34.8 | 23.3 | 26.9 | 22.0 | 27.7 | 38.8 |

As a test, six supercells were drawn from the harmonic phonons' own distribution of displacements, with zero-point motion. This is the rms force that the harmonic constants miss in them, as a share of the whole, at the first of 100, 300 and 600 K where it passes 40%. A large share need not shift an element's mean frequency much.

| T (K) | All atoms of S34 | Cl | Mn | Fr |
| --- | --- | --- | --- | --- |
| 600 | 43% | 41% | 47% | 44% |

No bar covers anharmonicity beyond the quasi-harmonic level or the functional's error. The test against DFT enters only as overall ratios of the forces in a fixed cell, and strains nothing, so the potential's error can be far over these bars, most of all in the bulk modulus. For these phonons DFT's structure of S34 was relaxed afresh in PET-MAD, which changed it by −10.4% in volume and up to 0.18 Å in an atom's place. The phonons are those of the result, which can differ from the search's structure too. The potential has no spins, so magnetic order, its heat capacity and its coupling to the lattice are left out. In S34 43% of the rms force at 600 K isn't harmonic, so its values at that temperature and above are rough. No separate long-range electric term is added to the phonons, so the splitting of longitudinal from transverse optical modes is missing at Γ and rough near it. Values above room temperature assume that the phase survives.

## Thermal conductivity of the lattice of polymorph S34

The potential here is PET-MAD (pet-mad-s v1.6.0), an open one that learned r²SCAN and covers these elements. It has no spin–orbit coupling, and no bar covers that. Fr is given a mass of 223.02, and the heat and damage of radioactive decay are left out.

Phonons carry heat in two ways. Each mode travels as a particle until it is scattered, which gives κ = Σ c·v·v·τ/V from its heat capacity c, group velocity v and lifetime τ. Where branches lie closer together than their widths, heat also passes between them like a wave. That second part, the coherence, comes from the terms of the Green–Kubo formula that join two different branches at one wave vector, each weighted by a Lorentzian of their difference in frequency with the sum of their widths. It is negligible in simple crystals, but its share grows with temperature, and it can dominate in large or soft cells. Both need the modes' widths, and so the cubic part of the energy.

### Polymorph S34

The structure (20 atoms in the primitive cell) is at rest in the potential, and its harmonic constants come from a supercell of 240 atoms.

#### How anharmonic it is

Six supercells were drawn at each temperature from the harmonic phonons' own distribution of displacements, with zero-point motion and without modes under 0.3 THz. The measure is the rms of the force that the harmonic constants miss, over the rms of the whole force. Perturbation theory is taken here to be rough where that passes 0.4.

| T (K) | All atoms | Cl | Mn | Fr |
| --- | --- | --- | --- | --- |
| 100 | 0.232 | 0.204 | 0.239 | 0.370 |
| 300 | 0.349 | 0.320 | 0.377 | 0.393 |
| 600 | 0.434 | 0.406 | 0.474 | 0.440 |

#### Third-order force constants

Each atom of the primitive cell was moved by ±0.03 Å along each axis, together with each atom within 6.46 Å of it, in a supercell of 160 atoms. That took 34,992 supercells. From the force F on a third atom, Φ = −[F(+,+) − F(+,−) − F(−,+) + F(−,−)]/(4h²), where h is the step. The constants were kept for the 22,676 ordered sets of three atoms, the first in the primitive cell, that all lie within that range of one another. They should not depend on the order of the three, and averaging over the orders changed them by 4.21%. They should also sum to zero over any one atom, since moving the whole crystal costs nothing. The cut-off breaks that rule slightly, and restoring it changed them by 3.11%.

#### Widths

A mode decays into two others, or merges with one, at a rate given by the golden rule, and its width is that rate over 2π. The sum runs over a mesh of 320 wave vectors, of which 162 are distinct, with tetrahedra for the conservation of energy. Natural isotopes add a width that doesn't depend on temperature. Widths here are full widths in THz, and a lifetime is τ = 1/(2π × width). These are the optical modes at Γ. The rule fails for a mode that is wider than its frequency, and overstates the isotopes' width in a flat branch. No separate long-range electric term is added to the phonons, so the splitting of longitudinal from transverse optical modes is missing at Γ and rough near it.

| Mode | THz | Width at 100 K | 300 K | 600 K | From isotopes | Lifetime at 300 K (ps) |
| --- | --- | --- | --- | --- | --- | --- |
| 4 | 1.54 | 0.0059 | 0.0203 | 0.0412 | 0.0000 | 7.83 |
| 5 | 1.55 | 0.0074 | 0.0251 | 0.0509 | 0.0000 | 6.33 |
| 6 | 1.67 | 0.0128 | 0.0481 | 0.0985 | 0.0000 | 3.31 |
| 7 | 1.69 | 0.0117 | 0.0433 | 0.0885 | 0.0000 | 3.68 |
| 8 | 1.77 | 0.0083 | 0.0288 | 0.0586 | 0.0000 | 5.52 |
| 9 | 1.92 | 0.0067 | 0.0224 | 0.0455 | 0.0000 | 7.09 |
| 10 | 1.94 | 0.0109 | 0.0365 | 0.0739 | 0.0000 | 4.36 |
| 11 | 1.98 | 0.0120 | 0.0394 | 0.0796 | 0.0000 | 4.04 |
| 12 | 2.25 | 0.0119 | 0.0405 | 0.0821 | 0.0000 | 3.93 |
| 13 | 2.33 | 0.0135 | 0.0472 | 0.0958 | 0.0000 | 3.37 |
| 14 | 2.36 | 0.0139 | 0.0481 | 0.0976 | 0.0000 | 3.31 |
| 15 | 2.48 | 0.0104 | 0.0368 | 0.0749 | 0.0003 | 4.29 |
| 16 | 2.65 | 0.0461 | 0.1548 | 0.3131 | 0.0002 | 1.03 |
| 17 | 2.79 | 0.0342 | 0.1147 | 0.2319 | 0.0008 | 1.38 |
| 18 | 2.82 | 0.0277 | 0.0916 | 0.1852 | 0.0008 | 1.72 |
| 19 | 3.10 | 0.0571 | 0.2168 | 0.4448 | 0.0006 | 0.732 |
| 20 | 3.11 | 0.0611 | 0.2309 | 0.4735 | 0.0006 | 0.688 |
| 21 | 3.24 | 0.0303 | 0.0971 | 0.1957 | 0.0037 | 1.58 |
| 22 | 3.29 | 0.0696 | 0.2562 | 0.5241 | 0.0014 | 0.618 |
| 23 | 3.34 | 0.0668 | 0.2445 | 0.4997 | 0.0026 | 0.644 |
| 24 | 3.69 | 0.0958 | 0.3520 | 0.7198 | 0.0013 | 0.451 |
| 25 | 3.72 | 0.0659 | 0.2455 | 0.5027 | 0.0047 | 0.636 |
| 26 | 3.73 | 0.0803 | 0.2973 | 0.6084 | 0.0041 | 0.528 |
| 27 | 3.83 | 0.0893 | 0.3469 | 0.7143 | 0.0088 | 0.447 |
| 28 | 3.92 | 0.0412 | 0.1601 | 0.3300 | 0.0012 | 0.987 |
| 29 | 4.02 | 0.0356 | 0.1169 | 0.2364 | 0.0038 | 1.32 |
| 30 | 4.25 | 0.0322 | 0.1345 | 0.2796 | 0.0008 | 1.18 |
| 31 | 4.34 | 0.0453 | 0.1449 | 0.2926 | 0.0162 | 0.988 |
| 32 | 4.36 | 0.0447 | 0.1398 | 0.2817 | 0.0159 | 1.02 |
| 33 | 4.37 | 0.0489 | 0.1606 | 0.3254 | 0.0183 | 0.890 |
| 34 | 4.46 | 0.0454 | 0.1345 | 0.2691 | 0.0055 | 1.14 |
| 35 | 4.48 | 0.0422 | 0.1252 | 0.2507 | 0.0051 | 1.22 |
| 36 | 4.82 | 0.0327 | 0.1126 | 0.2295 | 0.0107 | 1.29 |
| 37 | 4.86 | 0.0281 | 0.0978 | 0.1996 | 0.0110 | 1.46 |
| 38 | 4.94 | 0.0297 | 0.0933 | 0.1880 | 0.0205 | 1.40 |
| 39 | 4.96 | 0.0290 | 0.0926 | 0.1872 | 0.0125 | 1.51 |
| 40 | 5.05 | 0.0382 | 0.1151 | 0.2308 | 0.0112 | 1.26 |
| 41 | 5.05 | 0.0371 | 0.1080 | 0.2158 | 0.0095 | 1.35 |
| 42 | 5.06 | 0.0330 | 0.1013 | 0.2035 | 0.0031 | 1.53 |
| 43 | 5.13 | 0.0557 | 0.1681 | 0.3373 | 0.0091 | 0.898 |
| 44 | 5.47 | 0.0521 | 0.1517 | 0.3031 | 0.0204 | 0.925 |
| 45 | 5.47 | 0.0516 | 0.1489 | 0.2972 | 0.0267 | 0.906 |
| 46 | 5.81 | 0.2248 | 0.6092 | 1.2060 | 0.0000 | 0.261 |
| 47 | 5.91 | 0.0871 | 0.2452 | 0.4879 | 0.0000 | 0.649 |
| 48 | 7.08 | 0.3321 | 0.8410 | 1.6516 | 0.0000 | 0.189 |
| 49 | 7.73 | 0.0498 | 0.1255 | 0.2464 | 0.0000 | 1.27 |
| 50 | 7.76 | 0.0481 | 0.1211 | 0.2376 | 0.0099 | 1.21 |
| 51 | 8.08 | 0.0631 | 0.1534 | 0.2998 | 0.0067 | 0.994 |
| 52 | 8.14 | 0.1318 | 0.3183 | 0.6213 | 0.0068 | 0.490 |
| 53 | 8.17 | 0.1023 | 0.2466 | 0.4813 | 0.1537 | 0.398 |
| 54 | 8.21 | 0.0441 | 0.1066 | 0.2080 | 0.0033 | 1.45 |
| 55 | 8.22 | 0.0571 | 0.1378 | 0.2688 | 0.0080 | 1.09 |
| 56 | 8.30 | 0.0741 | 0.1775 | 0.3461 | 0.0037 | 0.878 |
| 57 | 8.85 | 0.1164 | 0.2721 | 0.5287 | 0.0004 | 0.584 |
| 58 | 8.87 | 0.1165 | 0.2722 | 0.5288 | 0.0000 | 0.585 |
| 59 | 9.13 | 0.0755 | 0.1773 | 0.3446 | 0.0204 | 0.805 |
| 60 | 9.34 | 0.1056 | 0.2479 | 0.4817 | 0.0000 | 0.642 |

Over the whole mesh at 300 K, with the branches numbered by frequency and the means weighted by heat capacity:

| Branch | Mean THz | Heat capacity (kJ/(m³ K)) | Mean speed (km/s) | Mean width (THz) | Particle conductivity (mW/(m K)) |
| --- | --- | --- | --- | --- | --- |
| 1 | 1.16 | 27.7 | 1.260 | 0.0351 | 88.8 |
| 2 | 1.22 | 27.7 | 1.213 | 0.0362 | 101.9 |
| 3 | 1.37 | 27.6 | 0.985 | 0.0352 | 108.1 |
| 4 | 1.49 | 27.7 | 0.762 | 0.0374 | 32.8 |
| 5 | 1.64 | 27.7 | 0.550 | 0.0354 | 34.8 |
| 6 | 1.70 | 27.7 | 0.260 | 0.0339 | 6.9 |
| 7 | 1.75 | 27.7 | 0.273 | 0.0393 | 4.0 |
| 8 | 1.82 | 27.7 | 0.247 | 0.0439 | 2.6 |
| 9 | 1.87 | 27.6 | 0.196 | 0.0364 | 2.0 |
| 10 | 1.92 | 27.6 | 0.226 | 0.0399 | 2.5 |
| 11 | 2.07 | 27.6 | 0.496 | 0.0461 | 10.2 |
| 12 | 2.18 | 27.6 | 0.364 | 0.0508 | 4.4 |
| 13 | 2.48 | 27.5 | 0.415 | 0.0555 | 5.5 |
| 14 | 2.56 | 27.5 | 0.530 | 0.0716 | 7.9 |
| 15 | 2.70 | 27.4 | 0.586 | 0.0889 | 6.5 |
| 16 | 2.82 | 27.4 | 0.452 | 0.1441 | 3.0 |
| 17 | 2.89 | 27.4 | 0.512 | 0.1410 | 3.8 |
| 18 | 2.98 | 27.3 | 0.619 | 0.1323 | 5.4 |
| 19 | 3.09 | 27.3 | 0.663 | 0.1515 | 7.0 |
| 20 | 3.14 | 27.3 | 0.625 | 0.1362 | 5.6 |
| 21 | 3.39 | 27.2 | 0.604 | 0.1667 | 3.8 |
| 22 | 3.45 | 27.2 | 0.501 | 0.1820 | 2.5 |
| 23 | 3.52 | 27.1 | 0.668 | 0.1738 | 5.1 |
| 24 | 3.68 | 27.1 | 0.777 | 0.2157 | 6.6 |
| 25 | 3.79 | 27.0 | 0.301 | 0.2378 | 0.9 |
| 26 | 3.84 | 27.0 | 0.329 | 0.2445 | 0.9 |
| 27 | 3.91 | 27.0 | 0.409 | 0.2440 | 1.4 |
| 28 | 3.98 | 26.9 | 0.489 | 0.1889 | 2.4 |
| 29 | 4.08 | 26.9 | 0.473 | 0.1856 | 2.2 |
| 30 | 4.18 | 26.8 | 0.437 | 0.1571 | 2.5 |
| 31 | 4.29 | 26.8 | 0.227 | 0.1407 | 0.6 |
| 32 | 4.32 | 26.8 | 0.262 | 0.1548 | 1.0 |
| 33 | 4.39 | 26.7 | 0.358 | 0.1503 | 1.6 |
| 34 | 4.43 | 26.7 | 0.336 | 0.1469 | 1.3 |
| 35 | 4.60 | 26.6 | 0.549 | 0.2297 | 3.5 |
| 36 | 4.78 | 26.5 | 0.381 | 0.1870 | 1.3 |
| 37 | 4.82 | 26.5 | 0.285 | 0.1853 | 0.7 |
| 38 | 4.87 | 26.5 | 0.256 | 0.1882 | 0.6 |
| 39 | 4.91 | 26.5 | 0.243 | 0.1680 | 0.6 |
| 40 | 4.95 | 26.4 | 0.277 | 0.1800 | 0.7 |
| 41 | 5.02 | 26.4 | 0.392 | 0.1608 | 1.7 |
| 42 | 5.12 | 26.3 | 0.719 | 0.1913 | 4.6 |
| 43 | 5.24 | 26.3 | 0.706 | 0.1980 | 4.2 |
| 44 | 5.37 | 26.2 | 0.596 | 0.1943 | 2.8 |
| 45 | 5.46 | 26.1 | 0.371 | 0.2492 | 1.0 |
| 46 | 5.55 | 26.1 | 0.400 | 0.4382 | 0.8 |
| 47 | 6.40 | 25.5 | 1.019 | 0.7742 | 2.4 |
| 48 | 6.77 | 25.3 | 0.718 | 1.1543 | 0.7 |
| 49 | 7.79 | 24.5 | 0.196 | 0.1782 | 0.3 |
| 50 | 7.85 | 24.5 | 0.205 | 0.2069 | 0.3 |
| 51 | 7.96 | 24.4 | 0.290 | 0.2131 | 0.7 |
| 52 | 8.01 | 24.3 | 0.334 | 0.2713 | 0.8 |
| 53 | 8.17 | 24.2 | 0.115 | 0.2456 | 0.1 |
| 54 | 8.23 | 24.2 | 0.173 | 0.2012 | 0.2 |
| 55 | 8.41 | 24.0 | 0.622 | 0.1892 | 2.8 |
| 56 | 8.52 | 23.9 | 0.430 | 0.2028 | 1.6 |
| 57 | 8.66 | 23.8 | 0.372 | 0.2782 | 0.7 |
| 58 | 8.71 | 23.7 | 0.346 | 0.3216 | 0.5 |
| 59 | 9.04 | 23.5 | 0.285 | 0.3125 | 0.4 |
| 60 | 9.10 | 23.4 | 0.386 | 0.3311 | 0.7 |

The heat capacity comes to 1.58 MJ/(m³ K), and the last column to 0.511 W/(m K). The mean mode moves at 0.47 km/s and has a width of 0.19 THz, against a mean spacing between branches of 9.33/60 = 0.16 THz. Weighted by the particle conductivity, the median speed is 1.65 km/s, the median lifetime 4.6 ps and the median mean free path 6.5 nm.

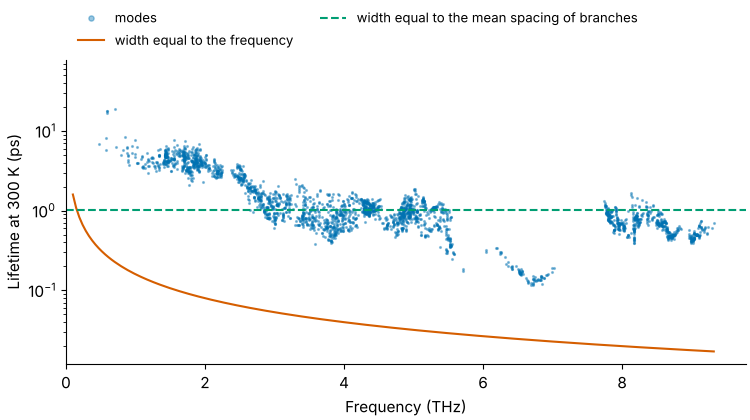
The lifetimes at 300 K of 2,500 modes of S34, picked at random from the mesh's distinct wave vectors. Modes below the dashed line overlap their neighbours, as do some above it where branches crowd. Below the solid line a mode would hardly oscillate, and none of those drawn lies there.

#### The conductivity

Conductivities are in W/(m K). x, y and z are the Cartesian axes in which the conventional cell's unit vectors are a = (−0.500, −0.866, 0.000), b = (0.500, −0.866, −0.001), c = (0.000, 0.000, 1.000).

| T (K) | xx | yy | zz | yz | xz | xy | Mean as particles | Mean between branches | Mean in total | Width ÷ frequency, capped at 100%, mean by heat capacity |
| --- | --- | --- | --- | --- | --- | --- | --- | --- | --- | --- |
| 50 | 3.913 | 3.966 | 5.146 | −0.136 | 0.086 | −0.124 | 4.306 | 0.036 | 4.342 | 0.4% |
| 100 | 1.517 | 1.536 | 2.219 | −0.043 | 0.024 | −0.032 | 1.659 | 0.098 | 1.757 | 1.2% |
| 150 | 0.999 | 1.009 | 1.523 | −0.026 | 0.013 | −0.018 | 1.050 | 0.128 | 1.177 | 1.9% |
| 200 | 0.772 | 0.780 | 1.200 | −0.019 | 0.009 | −0.012 | 0.775 | 0.143 | 0.917 | 2.5% |
| 300 | 0.561 | 0.565 | 0.882 | −0.012 | 0.006 | −0.008 | 0.511 | 0.158 | 0.669 | 3.8% |
| 400 | 0.460 | 0.462 | 0.722 | −0.009 | 0.004 | −0.006 | 0.383 | 0.165 | 0.548 | 5.1% |
| 500 | 0.400 | 0.401 | 0.624 | −0.008 | 0.003 | −0.004 | 0.306 | 0.169 | 0.475 | 6.4% |
| 600 | 0.360 | 0.361 | 0.558 | −0.006 | 0.002 | −0.004 | 0.255 | 0.171 | 0.426 | 7.7% |
| 750 | 0.320 | 0.321 | 0.490 | −0.005 | 0.002 | −0.003 | 0.204 | 0.173 | 0.377 | 9.7% |
| 900 | 0.293 | 0.294 | 0.442 | −0.004 | 0.002 | −0.003 | 0.170 | 0.173 | 0.343 | 11.6% |

At 300 K the principal values are 0.555, 0.571 and 0.882, and the terms between branches give 24% of the mean. From 300 to 600 K the mean goes as T to the power −0.65, where particles with a classical heat capacity would give −1. The value at 50 K hangs on few modes, and is the least sure.

With the heat capacity C, the mean conductivity gives the diffusivity κ/C, which sets how fast a change of temperature spreads, and the effusivity √(κC), which sets how much heat a surface takes up.

| T (K) | κ (W/(m K)) | C (MJ/(m³ K)) | Diffusivity (mm²/s) | Effusivity (W √s/(m² K)) |
| --- | --- | --- | --- | --- |
| 100 | 1.76 | 1.13 | 1.55 | 1410 |
| 300 | 0.669 | 1.58 | 0.423 | 1030 |
| 600 | 0.426 | 1.65 | 0.259 | 840 |

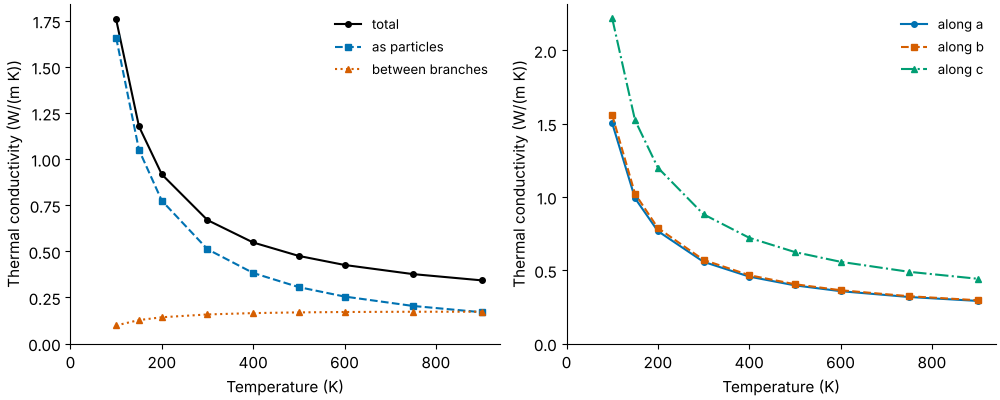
The lattice's thermal conductivity of S34, from the first run (on a mesh, with Lorentzian lines), as the mean over directions with its two parts (left), and in total along the conventional cell's axes (right).

#### Which phonons carry it

| Frequency (THz) | Particle conductivity at 300 K (mW/(m K)) |
| --- | --- |
| 0.00 to 0.47 | 11.4 |
| 0.47 to 0.93 | 126.8 |
| 0.93 to 1.40 | 156.9 |
| 1.40 to 1.87 | 85.7 |
| 1.87 to 2.33 | 18.3 |
| 2.33 to 2.80 | 22.2 |
| 2.80 to 3.27 | 23.0 |
| 3.27 to 3.73 | 16.1 |
| 3.73 to 4.20 | 11.0 |
| 4.20 to 4.67 | 7.2 |
| 4.67 to 5.13 | 9.7 |
| 5.13 to 5.60 | 10.8 |
| 5.60 to 6.07 | 0.1 |
| 6.07 to 6.54 | 2.0 |
| 6.54 to 7.00 | 1.1 |
| 7.00 to 7.47 | 0.0 |
| 7.47 to 7.94 | 1.0 |
| 7.94 to 8.40 | 3.3 |
| 8.40 to 8.87 | 3.7 |
| 8.87 to 9.34 | 1.1 |

| Mean free path up to (nm) | Share of the particle conductivity |
| --- | --- |
| 0.12 | 0.2% |
| 0.24 | 1.3% |
| 0.48 | 4.8% |
| 0.96 | 13.3% |
| 1.9 | 23.7% |
| 3.9 | 31.0% |
| 7.7 | 53.6% |
| 15 | 74.8% |
| 31 | 90.1% |
| 62 | 96.9% |

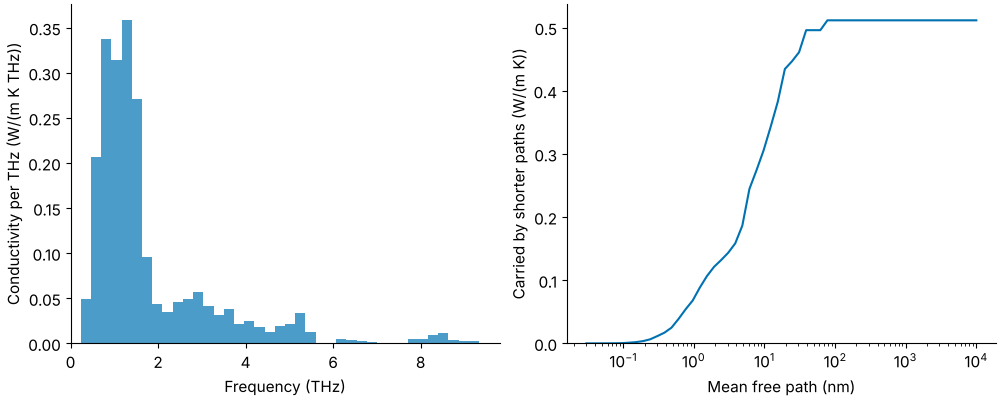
Which phonons of S34 carry the particle part of the conductivity at 300 K, by frequency (left) and accumulated over mean free path (right). Half of it comes from under 1.3 THz, and half from paths shorter than 6.5 nm.

Walls a distance L apart add a rate of about v/L to each mode. This is the mean conductivity with them, taking the terms between branches as unchanged, beside that of an isotopically pure crystal.

| T (K) | Large crystal | L = 10 nm | L = 30 nm | L = 100 nm | L = 1,000 nm | No isotopes |
| --- | --- | --- | --- | --- | --- | --- |
| 100 | 1.76 | 0.651 | 0.984 | 1.34 | 1.69 | 1.78 |
| 300 | 0.669 | 0.460 | 0.554 | 0.622 | 0.664 | 0.674 |
| 600 | 0.426 | 0.354 | 0.392 | 0.413 | 0.425 | 0.427 |

#### Convergence

At 300 K, as means over directions in W/(m K):

| Run | Wave vectors | Range of the constants (Å) | As particles | Between branches | Total |
| --- | --- | --- | --- | --- | --- |
| Main | 320 | 6.46 | 0.511 | 0.158 | 0.669 |
| Coarser mesh | 108 | 6.46 | 0.468 | 0.169 | 0.637 |
| Coarser mesh and shorter range | 108 | 5.33 | 0.496 | 0.169 | 0.665 |

The bar below also uses the test against r²SCAN+rVV10 that was made for the thermal expansion, in which the potential's harmonic forces were 0.54 times DFT's, and its anharmonic ones 0.91 times.

The runs' differences give an error bar on the mean at 300 K. Where the finer mesh gives more, what a mesh misses is taken to go as its spacing. The particle part goes as the harmonic constants to the power 3.5, over the square of the cubic ones, and the coherence roughly as the root of the harmonic ones. Scaling each set to match DFT's forces gives the last two rows.

| Source | Arithmetic | Change (W/(m K)) |
| --- | --- | --- |
| Mesh, carried on to an endless one | (0.669 − 0.637)/(∛(320/108) − 1) | 0.073 |
| Range of the constants | 0.665 − 0.637 | 0.028 |
| The potential against DFT, in the particle part | 0.511 × (0.91²/0.54^3.5 − 1) | 3.146 |
| The potential against DFT, in the coherence | 0.158 × (1/√0.54 − 1) | 0.057 |

The root of the sum of their squares is 3.147 W/(m K).

A finite mesh misses the longest sound waves, and relaxation times treat collisions that keep the crystal momentum as if they resisted the flow. Both tend to make the value too low, and leaving out four-phonon scattering and defects makes it too high.

### The polymorph's values

At 300 K the mean is 1 ± 3 W/(m K). That bar is the mean's alone, and covers the mesh and the range of the third-order constants, and the potential's difference from DFT. It doesn't cover the harmonic supercell's size, four-phonon scattering, the shift of frequencies with temperature or defects, which may matter more.

At 300 K S34 conducts 0.558, 0.571 and 0.882 W/(m K) along its conventional axes a, b and c. Half of its particle part comes from mean free paths under 6.5 nm, and grains of 30 nm would bring the mean down to 0.554 W/(m K).

For these phonons DFT's structure of S34 was relaxed afresh in PET-MAD, which changed it by −10.4% in volume and up to 0.18 Å in an atom's place. The phonons are those of the result, which can differ from the search's structure too. The potential has no spins, so magnetic order, its heat capacity and its coupling to the lattice are left out. In S34 43% of the rms force at 600 K isn't harmonic, so its values at that temperature and above are rough. No separate long-range electric term is added to the phonons, so the splitting of longitudinal from transverse optical modes is missing at Γ and rough near it. The values are for a perfect crystal, and assume that the phase survives at each temperature.



## Powder patterns and thermal motion of polymorph S34

DFT here is VASP in r²SCAN+rVV10.

The potential here is PET-MAD (pet-mad-s v1.6.0), an open one that learned r²SCAN and covers these elements. It has no spin–orbit coupling, and no bar covers that. Fr is given a mass of 223.02, and the heat and damage of radioactive decay are left out.

A powder pattern is how a laboratory would recognise the phase. The lines' places follow from the cell by Bragg's law, λ = 2d sin θ, and their strengths from the structure factor F = Σ f·exp(−2π² g·U·g)·exp(2πi g·r), summed over the atoms. Here g is the reciprocal vector of length 1/d, r an atom's place, U its tensor of mean square displacements, and f its scattering strength. For X-rays f starts at the atomic number and falls with sin θ/λ, and for neutrons it's a fixed length, which doesn't grow with the atomic number. Both come from standard tables for neutral, natural atoms. The wavelength is set to λ = 1.5406 Å (copper Kα₁) throughout.

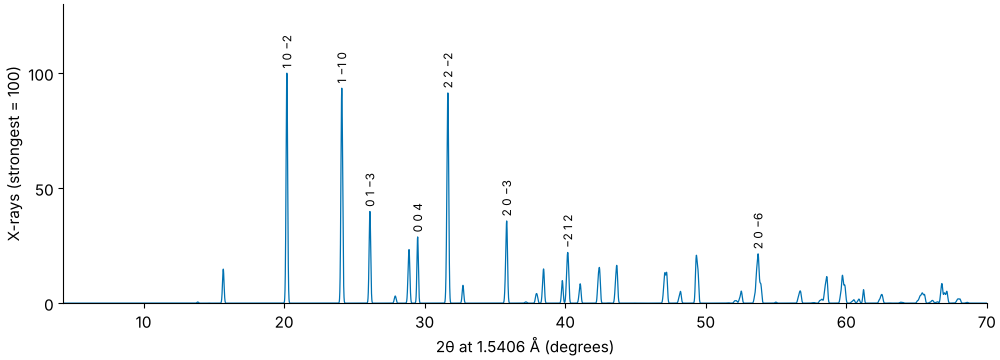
The calculated powder pattern of S34, for X-rays. Lines are given a full width of 0.12°, and some strong peaks are labelled, in the conventional cell of S34, by the reflection that adds the most at their top.

### Polymorph S34

DFT's static cell, in P1, has a = 7.297, b = 7.297 and c = 12.000 Å, with α = 89.9°, β = 89.9° and γ = 60.0°. The thermal strain comes from PET-MAD's phonons in twelve strained cells. To first order it is the elastic compliance times Σ E·γ/V, where E is a mode's energy with its zero-point part, γ its Grüneisen tensor and V the volume. At 300 K that gives 1.24%, 0.94% and 0.84% along a, b and c. The cell then has a = 7.388, b = 7.366 and c = 12.101 Å, with α = 90.0°, β = 89.9° and γ = 60.0°, which is 3.1% larger in volume. The fractional coordinates are left as DFT's.

#### Thermal motion

An atom of mass m has U = Σ E·e·e*/(m·ω²), averaged over the mesh's wave vectors and summed over the branches, where E is a mode's energy with its zero-point part and e the atom's part of its eigenvector. These come from PET-MAD's harmonic phonons, on a mesh of 12×12×6. A finite mesh misses a little of the longest waves' motion. At 300 K the distinct sites have the following, in Å², with B = 8π²U for the mean.

| Element and Wyckoff letter | x | y | z | Least U | Middle | Greatest | Mean U | B |
| --- | --- | --- | --- | --- | --- | --- | --- | --- |
| Cl a | 0.1673 | 0.6554 | 0.2005 | 0.0099 | 0.0102 | 0.0148 | 0.0116 | 0.92 |
| Cl a | 0.6975 | 0.6560 | 0.2016 | 0.0098 | 0.0102 | 0.0149 | 0.0116 | 0.92 |
| Cl a | 0.0222 | 0.4778 | 0.4505 | 0.0124 | 0.0144 | 0.0174 | 0.0147 | 1.16 |
| Cl a | 0.5223 | 0.9781 | 0.4509 | 0.0124 | 0.0143 | 0.0177 | 0.0148 | 1.17 |
| Cl a | 0.5223 | 0.9780 | 0.9503 | 0.0124 | 0.0142 | 0.0175 | 0.0147 | 1.16 |
| Cl a | 0.6988 | 0.1238 | 0.1998 | 0.0100 | 0.0103 | 0.0148 | 0.0117 | 0.92 |
| Cl a | 0.3447 | 0.8327 | 0.7016 | 0.0098 | 0.0101 | 0.0148 | 0.0116 | 0.91 |
| Cl a | 0.8756 | 0.3022 | 0.7009 | 0.0098 | 0.0102 | 0.0148 | 0.0116 | 0.92 |
| Cl a | 0.3432 | 0.3032 | 0.7000 | 0.0100 | 0.0102 | 0.0149 | 0.0117 | 0.92 |
| Cl a | 0.0202 | 0.9794 | 0.9509 | 0.0125 | 0.0144 | 0.0180 | 0.0149 | 1.18 |
| Cl a | 0.0211 | 0.9784 | 0.4509 | 0.0125 | 0.0145 | 0.0179 | 0.0150 | 1.18 |
| Cl a | 0.0215 | 0.4782 | 0.9512 | 0.0125 | 0.0147 | 0.0175 | 0.0149 | 1.18 |
| Mn a | 0.8543 | 0.8121 | 0.3340 | 0.0071 | 0.0093 | 0.0097 | 0.0087 | 0.69 |
| Mn a | 0.8546 | 0.8121 | 0.0675 | 0.0069 | 0.0091 | 0.0095 | 0.0085 | 0.67 |
| Mn a | 0.1873 | 0.1457 | 0.5676 | 0.0069 | 0.0091 | 0.0093 | 0.0084 | 0.66 |
| Mn a | 0.1882 | 0.1455 | 0.8340 | 0.0071 | 0.0092 | 0.0096 | 0.0086 | 0.68 |
| Fr a | 0.1884 | 0.1449 | 0.2008 | 0.0090 | 0.0112 | 0.0114 | 0.0105 | 0.83 |
| Fr a | 0.5217 | 0.4784 | 0.4509 | 0.0112 | 0.0114 | 0.0124 | 0.0117 | 0.92 |
| Fr a | 0.8550 | 0.8117 | 0.7009 | 0.0087 | 0.0107 | 0.0109 | 0.0101 | 0.80 |
| Fr a | 0.5217 | 0.4785 | 0.9509 | 0.0113 | 0.0116 | 0.0125 | 0.0118 | 0.93 |

| T (K) | Mean U of Cl | Mean U of Mn | Mean U of Fr |
| --- | --- | --- | --- |
| 0 | 0.0034 | 0.0020 | 0.0013 |
| 100 | 0.0053 | 0.0034 | 0.0038 |
| 200 | 0.0091 | 0.0059 | 0.0074 |
| 300 | 0.0132 | 0.0085 | 0.0110 |
| 400 | 0.0174 | 0.0113 | 0.0147 |
| 600 | 0.0259 | 0.0167 | 0.0220 |
| 900 | 0.0387 | 0.0250 | 0.0329 |

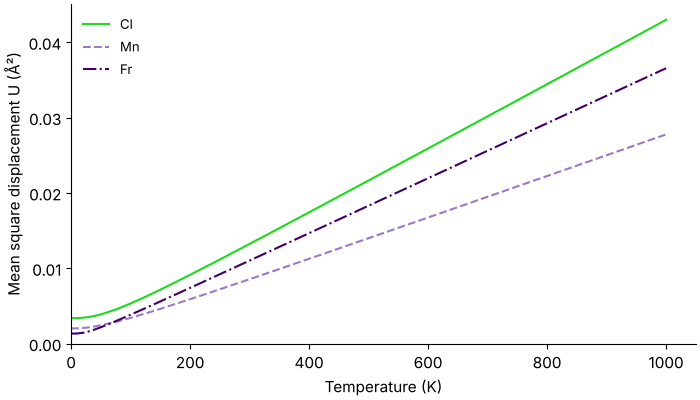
The harmonic mean square displacement along one direction in S34, averaged over directions and over each element's atoms. What remains at 0 K is zero-point motion.

#### The strongest X-ray line, worked through

For 2 1 0, d = 3.6938 Å, so 2θ = 24.07° and sin θ/λ = 0.1354 per Å. Each element's sum is over its atoms in the calculated cell of 20, and holds their phases and thermal factors.

| Element | f (electrons) | Sum, real part | Imaginary part |
| --- | --- | --- | --- |
| Cl | 14.09 | 3.833 | 0.501 |
| Mn | 21.29 | −3.912 | −0.520 |
| Fr | 78.67 | −3.900 | −0.536 |

Adding f times each sum gives |F| = 339.3 electrons. The line's strength is |F|² times the number of equivalent reflections, 2, times the Lorentz and polarisation factor (1 + cos²2θ)/(sin²θ·cos θ) = 43.1.

#### Lines

From 2θ = 3.1° to 70°, 276 distinct reflections reach 1% of the strongest for X-rays. These are the 150 strongest. Reflections that overlap are listed apart.

| h k l | d (Å) | 2θ (°) | Equivalents | X-ray F (electrons) | X-ray strength (strongest = 100) |
| --- | --- | --- | --- | --- | --- |
| 1 0 1 | 5.6620 | 15.64 | 2 | 58.1 | 7.2 |
| 1 1 1 | 5.6520 | 15.67 | 2 | 58.0 | 7.1 |
| 1 0 −1 | 5.6520 | 15.67 | 2 | 58.1 | 7.1 |
| 1 1 −1 | 5.6461 | 15.68 | 2 | 58.3 | 7.1 |
| 0 1 −1 | 5.6460 | 15.68 | 2 | 58.3 | 7.2 |
| 0 1 1 | 5.6420 | 15.69 | 2 | 57.9 | 7.0 |
| 1 0 2 | 4.4012 | 20.16 | 2 | 197.1 | 48.8 |
| 1 1 2 | 4.3955 | 20.19 | 2 | 197.6 | 49.0 |
| 0 1 −2 | 4.3923 | 20.20 | 2 | 196.5 | 48.3 |
| 1 0 −2 | 4.3918 | 20.20 | 2 | 197.1 | 48.6 |
| 1 1 −2 | 4.3900 | 20.21 | 2 | 196.5 | 48.3 |
| 0 1 2 | 4.3885 | 20.22 | 2 | 197.4 | 48.7 |
| 2 1 0 | 3.6938 | 24.07 | 2 | 339.3 | 100.0 |
| 1 −1 0 | 3.6896 | 24.10 | 2 | 339.1 | 99.7 |
| 1 2 0 | 3.6830 | 24.15 | 2 | 339.0 | 99.2 |
| 1 0 3 | 3.4156 | 26.07 | 2 | 163.2 | 19.6 |
| 1 1 3 | 3.4125 | 26.09 | 2 | 162.7 | 19.4 |
| 0 1 −3 | 3.4108 | 26.10 | 2 | 163.6 | 19.6 |
| 1 0 −3 | 3.4091 | 26.12 | 2 | 163.2 | 19.5 |
| 1 1 −3 | 3.4087 | 26.12 | 2 | 163.6 | 19.6 |
| 0 1 3 | 3.4081 | 26.13 | 2 | 162.8 | 19.4 |
| 2 0 1 | 3.0950 | 28.82 | 2 | 149.0 | 13.2 |
| 2 0 −1 | 3.0917 | 28.85 | 2 | 148.7 | 13.1 |
| 2 2 1 | 3.0891 | 28.88 | 2 | 148.5 | 13.0 |
| 2 2 −1 | 3.0872 | 28.90 | 2 | 148.5 | 13.0 |
| 0 2 −1 | 3.0855 | 28.91 | 2 | 149.1 | 13.1 |
| 0 2 1 | 3.0842 | 28.93 | 2 | 149.1 | 13.1 |
| 0 0 4 | 3.0253 | 29.50 | 2 | 372.8 | 78.5 |
| 2 0 2 | 2.8310 | 31.58 | 2 | 325.0 | 51.6 |
| 2 2 2 | 2.8260 | 31.64 | 2 | 325.4 | 51.5 |
| 2 0 −2 | 2.8260 | 31.64 | 2 | 325.2 | 51.4 |
| 2 2 −2 | 2.8231 | 31.67 | 2 | 325.3 | 51.3 |
| 0 2 −2 | 2.8230 | 31.67 | 2 | 324.3 | 51.0 |
| 0 2 2 | 2.8210 | 31.69 | 2 | 324.1 | 50.9 |
| 1 0 4 | 2.7373 | 32.69 | 2 | 91.7 | 3.8 |
| 1 1 4 | 2.7355 | 32.71 | 2 | 90.9 | 3.7 |
| 0 1 −4 | 2.7345 | 32.72 | 2 | 92.6 | 3.9 |
| 1 1 −4 | 2.7328 | 32.74 | 2 | 92.8 | 3.9 |
| 1 0 −4 | 2.7328 | 32.74 | 2 | 91.9 | 3.8 |
| 0 1 4 | 2.7326 | 32.75 | 2 | 91.0 | 3.7 |
| 2 0 3 | 2.5094 | 35.75 | 2 | 233.8 | 20.4 |
| 2 2 3 | 2.5055 | 35.81 | 2 | 233.3 | 20.2 |
| 2 0 −3 | 2.5041 | 35.83 | 2 | 233.5 | 20.2 |
| 0 2 −3 | 2.5033 | 35.84 | 2 | 233.8 | 20.3 |
| 2 2 −3 | 2.5025 | 35.86 | 2 | 233.4 | 20.2 |
| 0 2 3 | 2.5012 | 35.87 | 2 | 233.5 | 20.2 |
| 2 1 4 | 2.3427 | 38.39 | 2 | 162.3 | 8.4 |
| 1 −1 4 | 2.3414 | 38.42 | 2 | 162.0 | 8.4 |
| 2 1 −4 | 2.3382 | 38.47 | 2 | 162.1 | 8.3 |
| 1 2 4 | 2.3380 | 38.47 | 2 | 162.3 | 8.4 |
| 1 2 −4 | 2.3375 | 38.48 | 2 | 161.9 | 8.3 |
| −1 1 4 | 2.3374 | 38.48 | 2 | 162.2 | 8.3 |
| 1 0 5 | 2.2653 | 39.76 | 2 | 128.4 | 4.9 |
| 1 1 5 | 2.2642 | 39.78 | 2 | 127.8 | 4.8 |
| 0 1 −5 | 2.2635 | 39.79 | 2 | 129.1 | 4.9 |
| 1 1 −5 | 2.2623 | 39.81 | 2 | 129.1 | 4.9 |
| 0 1 5 | 2.2622 | 39.82 | 2 | 127.9 | 4.8 |
| 1 0 −5 | 2.2621 | 39.82 | 2 | 128.6 | 4.9 |
| 3 1 2 | 2.2477 | 40.08 | 2 | 158.5 | 7.3 |
| 2 −1 2 | 2.2459 | 40.12 | 2 | 159.3 | 7.3 |
| 3 2 2 | 2.2459 | 40.12 | 2 | 159.0 | 7.3 |
| 3 1 −2 | 2.2444 | 40.14 | 2 | 159.5 | 7.3 |
| 3 2 −2 | 2.2432 | 40.17 | 2 | 159.1 | 7.3 |
| 1 −2 2 | 2.2431 | 40.17 | 2 | 158.8 | 7.3 |
| −2 1 2 | 2.2429 | 40.17 | 2 | 158.7 | 7.3 |
| 2 3 2 | 2.2410 | 40.21 | 2 | 158.6 | 7.2 |
| −1 2 2 | 2.2409 | 40.21 | 2 | 159.1 | 7.3 |
| 2 3 −2 | 2.2400 | 40.23 | 2 | 159.4 | 7.3 |
| 1 3 −2 | 2.2397 | 40.23 | 2 | 159.4 | 7.3 |
| 1 3 2 | 2.2394 | 40.24 | 2 | 158.6 | 7.2 |
| 2 0 4 | 2.2006 | 40.98 | 2 | 133.2 | 4.9 |
| 2 2 4 | 2.1978 | 41.03 | 2 | 132.4 | 4.8 |
| 0 2 −4 | 2.1961 | 41.07 | 2 | 133.1 | 4.9 |
| 2 0 −4 | 2.1959 | 41.07 | 2 | 132.7 | 4.8 |
| 2 2 −4 | 2.1950 | 41.09 | 2 | 132.5 | 4.8 |
| 0 2 4 | 2.1942 | 41.10 | 2 | 133.6 | 4.9 |
| 3 0 0 | 2.1331 | 42.34 | 2 | 294.5 | 22.2 |
| 3 3 0 | 2.1293 | 42.42 | 2 | 294.3 | 22.1 |
| 0 3 0 | 2.1268 | 42.47 | 2 | 293.8 | 22.0 |
| 3 1 3 | 2.0764 | 43.55 | 2 | 150.9 | 5.5 |
| 2 −1 3 | 2.0750 | 43.58 | 2 | 150.3 | 5.4 |
| 3 2 3 | 2.0749 | 43.58 | 2 | 150.4 | 5.4 |
| 1 −2 3 | 2.0726 | 43.64 | 2 | 150.3 | 5.4 |
| 3 1 −3 | 2.0726 | 43.64 | 2 | 150.0 | 5.4 |
| 3 2 −3 | 2.0717 | 43.66 | 2 | 150.0 | 5.4 |
| −2 1 3 | 2.0714 | 43.66 | 2 | 150.3 | 5.4 |
| 2 3 3 | 2.0707 | 43.68 | 2 | 150.3 | 5.4 |
| −1 2 3 | 2.0700 | 43.69 | 2 | 150.4 | 5.4 |
| 2 3 −3 | 2.0695 | 43.70 | 2 | 149.7 | 5.3 |
| 1 3 −3 | 2.0695 | 43.70 | 2 | 149.8 | 5.4 |
| 1 3 3 | 2.0692 | 43.71 | 2 | 150.7 | 5.4 |
| 2 0 5 | 1.9322 | 46.99 | 2 | 191.0 | 7.4 |
| 2 2 5 | 1.9301 | 47.04 | 2 | 190.4 | 7.3 |
| 0 2 −5 | 1.9290 | 47.07 | 2 | 191.0 | 7.4 |
| 2 0 −5 | 1.9282 | 47.09 | 2 | 190.8 | 7.3 |
| 2 2 −5 | 1.9278 | 47.10 | 2 | 191.0 | 7.4 |
| 0 2 5 | 1.9273 | 47.12 | 2 | 191.0 | 7.4 |
| 1 0 6 | 1.9247 | 47.18 | 2 | 177.6 | 6.3 |
| 1 1 6 | 1.9239 | 47.20 | 2 | 178.7 | 6.4 |
| 0 1 −6 | 1.9235 | 47.21 | 2 | 176.4 | 6.2 |
| 0 1 6 | 1.9226 | 47.24 | 2 | 178.3 | 6.4 |
| 1 1 −6 | 1.9226 | 47.24 | 2 | 176.2 | 6.2 |
| 1 0 −6 | 1.9224 | 47.24 | 2 | 177.3 | 6.3 |
| 4 2 0 | 1.8469 | 49.30 | 2 | 424.9 | 32.8 |
| 2 −2 0 | 1.8448 | 49.36 | 2 | 424.4 | 32.6 |
| 2 4 0 | 1.8415 | 49.45 | 2 | 423.9 | 32.4 |
| 3 0 4 | 1.7451 | 52.39 | 2 | 149.5 | 3.5 |
| 2 0 6 | 1.7078 | 53.62 | 2 | 271.1 | 11.0 |
| 2 2 6 | 1.7063 | 53.67 | 2 | 271.5 | 11.0 |
| 0 2 −6 | 1.7054 | 53.70 | 2 | 270.8 | 11.0 |
| 2 0 −6 | 1.7045 | 53.73 | 2 | 271.1 | 11.0 |
| 2 2 −6 | 1.7043 | 53.74 | 2 | 271.1 | 11.0 |
| 4 1 2 | 1.7043 | 53.74 | 2 | 157.1 | 3.7 |
| 0 2 6 | 1.7041 | 53.75 | 2 | 270.2 | 10.9 |
| 3 −1 2 | 1.7032 | 53.78 | 2 | 157.4 | 3.7 |
| 4 3 2 | 1.7023 | 53.81 | 2 | 157.3 | 3.7 |
| 4 1 −2 | 1.7023 | 53.81 | 2 | 157.7 | 3.7 |
| −3 1 2 | 1.7014 | 53.84 | 2 | 157.0 | 3.7 |
| 4 3 −2 | 1.7008 | 53.86 | 2 | 156.8 | 3.7 |
| 1 −3 2 | 1.7001 | 53.89 | 2 | 156.3 | 3.6 |
| 3 4 2 | 1.6994 | 53.91 | 2 | 157.0 | 3.7 |
| −1 3 2 | 1.6989 | 53.93 | 2 | 157.2 | 3.7 |
| 3 4 −2 | 1.6987 | 53.93 | 2 | 156.9 | 3.6 |
| 1 4 −2 | 1.6981 | 53.95 | 2 | 156.8 | 3.6 |
| 1 4 2 | 1.6978 | 53.96 | 2 | 156.9 | 3.6 |
| 4 2 4 | 1.5777 | 58.45 | 2 | 275.2 | 9.3 |
| 2 −2 4 | 1.5763 | 58.51 | 2 | 275.1 | 9.3 |
| 4 2 −4 | 1.5750 | 58.56 | 2 | 275.2 | 9.3 |
| −2 2 4 | 1.5738 | 58.61 | 2 | 274.7 | 9.3 |
| 2 4 4 | 1.5731 | 58.64 | 2 | 274.5 | 9.2 |
| 2 4 −4 | 1.5728 | 58.65 | 2 | 274.9 | 9.3 |
| 4 0 2 | 1.5475 | 59.71 | 2 | 241.6 | 6.9 |
| 4 0 −2 | 1.5458 | 59.78 | 2 | 241.7 | 6.9 |
| 4 4 2 | 1.5446 | 59.83 | 2 | 240.7 | 6.8 |
| 4 4 −2 | 1.5436 | 59.87 | 2 | 241.1 | 6.8 |
| 0 4 −2 | 1.5427 | 59.91 | 2 | 241.8 | 6.8 |
| 0 4 2 | 1.5421 | 59.94 | 2 | 241.8 | 6.8 |
| 0 0 8 | 1.5126 | 61.23 | 2 | 379.1 | 16.0 |
| 2 1 8 | 1.4008 | 66.72 | 2 | 236.8 | 5.2 |
| 1 −1 8 | 1.4004 | 66.74 | 2 | 236.5 | 5.2 |
| 1 2 8 | 1.3993 | 66.80 | 2 | 236.9 | 5.2 |
| 1 2 −8 | 1.3991 | 66.81 | 2 | 236.3 | 5.1 |
| 2 1 −8 | 1.3988 | 66.83 | 2 | 236.5 | 5.1 |
| −1 1 8 | 1.3987 | 66.83 | 2 | 236.7 | 5.2 |
| 5 1 0 | 1.3966 | 66.95 | 2 | 240.7 | 5.3 |
| 4 −1 0 | 1.3959 | 66.98 | 2 | 240.6 | 5.3 |
| 5 4 0 | 1.3948 | 67.04 | 2 | 240.3 | 5.3 |
| 4 5 0 | 1.3931 | 67.14 | 2 | 239.9 | 5.2 |
| 1 −4 0 | 1.3930 | 67.14 | 2 | 240.1 | 5.2 |
| 1 5 0 | 1.3919 | 67.20 | 2 | 239.9 | 5.2 |

### Limits

As a test, six supercells were drawn from the harmonic phonons' own distribution of displacements, with zero-point motion. This is the rms force that the harmonic constants miss in them, as a share of the whole, at the first of 100, 300 and 600 K where it passes 40%. A large share need not shift an element's mean frequency much.

| T (K) | All atoms of S34 | Cl | Mn | Fr |
| --- | --- | --- | --- | --- |
| 600 | 43% | 41% | 47% | 44% |

Texture, absorption, anomalous scattering and diffuse scattering are left out. For these phonons DFT's structure of S34 was relaxed afresh in PET-MAD, which changed it by −10.4% in volume and up to 0.18 Å in an atom's place. Only the thermal motion and expansion come from the result, which can differ from the search's structure too. In S34 43% of the rms force at 600 K isn't harmonic, so its values at that temperature and above are rough. No separate long-range electric term is added to the phonons, so the splitting of longitudinal from transverse optical modes is missing at Γ and rough near it. Fluorescence from Mn would raise the background at this wavelength (copper Kα₁). No neutron scattering length is tabulated for Fr in pymatgen, so there is no neutron pattern.

DFT did not finish relaxing S34, so its peaks' angles, and their shifts in PET-MAD's cell, are for a cell that isn't at DFT's minimum.

## Local structure and the atoms' vibrations of polymorph S34

The potential here is PET-MAD (pet-mad-s v1.6.0), an open one that learned r²SCAN and covers these elements. It has no spin–orbit coupling, and no bar covers that. Fr is given a mass of 223.02, and the heat and damage of radioactive decay are left out.

Total scattering and X-ray absorption fine structure see distances between atoms, blurred by vibration. Neighbours tend to move together, so the blur is less than their separate motions would give. For two atoms joined by the unit vector d, the mean square relative displacement is σ² = d·U₁·d + d·U₂·d − 2⟨(d·u₁)(d·u₂)⟩, where U is an atom's own mean square displacement and the last term is summed over all the phonons with their phases.

### Polymorph S34

The phonons are PET-MAD's, from a supercell of 240 atoms and a mesh of 12×12×6 wave vectors. Distances are those of its static structure, with no thermal expansion.

#### Near contacts

Each row is a set of contacts that symmetry makes equal, in the first shell of its two elements. Two elements are listed if their shortest distance is within 1.25 times the larger of their nearest-neighbour distances. A shell ends at the widest gap in their distances that begins within 1.35 times the shortest. σ² is in Å². The last column is the share of the two atoms' separate motion at 300 K that their moving together removes.

| Pair | Length (Å) | In the primitive cell | σ² at 20 K | σ² at 100 K | σ² at 200 K | σ² at 300 K | σ² at 450 K | σ² at 600 K | Correlation |
| --- | --- | --- | --- | --- | --- | --- | --- | --- | --- |
| Mn–Cl | 2.308 | 1 | 0.0028 | 0.0029 | 0.0037 | 0.0049 | 0.0068 | 0.0088 | 74% |
| Mn–Cl | 2.308 | 1 | 0.0028 | 0.0029 | 0.0037 | 0.0048 | 0.0067 | 0.0087 | 75% |
| Mn–Cl | 2.308 | 1 | 0.0028 | 0.0029 | 0.0037 | 0.0049 | 0.0068 | 0.0088 | 74% |
| Mn–Cl | 2.309 | 1 | 0.0028 | 0.0029 | 0.0037 | 0.0048 | 0.0067 | 0.0088 | 74% |
| Mn–Cl | 2.310 | 1 | 0.0028 | 0.0029 | 0.0037 | 0.0049 | 0.0068 | 0.0089 | 74% |
| Mn–Cl | 2.311 | 1 | 0.0028 | 0.0029 | 0.0037 | 0.0048 | 0.0068 | 0.0088 | 74% |
| Mn–Cl | 2.312 | 1 | 0.0028 | 0.0029 | 0.0038 | 0.0049 | 0.0069 | 0.0089 | 74% |
| Mn–Cl | 2.313 | 1 | 0.0028 | 0.0029 | 0.0037 | 0.0049 | 0.0068 | 0.0089 | 74% |
| Mn–Cl | 2.315 | 1 | 0.0028 | 0.0029 | 0.0037 | 0.0049 | 0.0068 | 0.0089 | 74% |
| Mn–Cl | 2.315 | 1 | 0.0028 | 0.0029 | 0.0038 | 0.0049 | 0.0069 | 0.0089 | 73% |
| Mn–Cl | 2.317 | 1 | 0.0028 | 0.0030 | 0.0038 | 0.0050 | 0.0070 | 0.0090 | 73% |
| Mn–Cl | 2.317 | 1 | 0.0028 | 0.0029 | 0.0037 | 0.0049 | 0.0069 | 0.0089 | 73% |
| Mn–Cl | 2.523 | 1 | 0.0049 | 0.0064 | 0.0103 | 0.0147 | 0.0215 | 0.0285 | 32% |
| Mn–Cl | 2.525 | 1 | 0.0049 | 0.0064 | 0.0103 | 0.0147 | 0.0216 | 0.0285 | 31% |
| Mn–Cl | 2.527 | 1 | 0.0050 | 0.0065 | 0.0106 | 0.0151 | 0.0221 | 0.0292 | 31% |
| Mn–Cl | 2.534 | 1 | 0.0049 | 0.0065 | 0.0105 | 0.0150 | 0.0220 | 0.0290 | 30% |
| Mn–Cl | 2.534 | 1 | 0.0050 | 0.0066 | 0.0107 | 0.0153 | 0.0224 | 0.0297 | 29% |
| Mn–Cl | 2.538 | 1 | 0.0050 | 0.0065 | 0.0106 | 0.0151 | 0.0221 | 0.0293 | 29% |
| Mn–Cl | 2.554 | 1 | 0.0051 | 0.0068 | 0.0111 | 0.0159 | 0.0233 | 0.0309 | 26% |
| Mn–Cl | 2.554 | 1 | 0.0051 | 0.0068 | 0.0112 | 0.0160 | 0.0236 | 0.0312 | 25% |
| Mn–Cl | 2.557 | 1 | 0.0052 | 0.0070 | 0.0115 | 0.0165 | 0.0242 | 0.0320 | 24% |
| Mn–Cl | 2.562 | 1 | 0.0053 | 0.0072 | 0.0120 | 0.0172 | 0.0253 | 0.0335 | 22% |
| Mn–Cl | 2.564 | 1 | 0.0052 | 0.0070 | 0.0116 | 0.0166 | 0.0245 | 0.0324 | 24% |
| Mn–Cl | 2.571 | 1 | 0.0053 | 0.0072 | 0.0119 | 0.0172 | 0.0252 | 0.0334 | 22% |
| Fr–Cl | 3.467 | 1 | 0.0042 | 0.0062 | 0.0105 | 0.0152 | 0.0224 | 0.0297 | 35% |
| Fr–Cl | 3.467 | 1 | 0.0042 | 0.0062 | 0.0106 | 0.0153 | 0.0226 | 0.0300 | 35% |
| Fr–Cl | 3.470 | 1 | 0.0042 | 0.0062 | 0.0105 | 0.0153 | 0.0225 | 0.0298 | 34% |
| Fr–Cl | 3.474 | 1 | 0.0042 | 0.0062 | 0.0106 | 0.0154 | 0.0228 | 0.0302 | 34% |
| Fr–Cl | 3.477 | 1 | 0.0042 | 0.0063 | 0.0107 | 0.0155 | 0.0229 | 0.0303 | 34% |
| Fr–Cl | 3.479 | 1 | 0.0042 | 0.0063 | 0.0107 | 0.0155 | 0.0229 | 0.0304 | 33% |
| Fr–Cl | 3.481 | 1 | 0.0042 | 0.0063 | 0.0107 | 0.0156 | 0.0230 | 0.0305 | 34% |
| Fr–Cl | 3.481 | 1 | 0.0042 | 0.0062 | 0.0106 | 0.0154 | 0.0227 | 0.0301 | 34% |
| Fr–Cl | 3.484 | 1 | 0.0042 | 0.0062 | 0.0106 | 0.0153 | 0.0226 | 0.0300 | 33% |
| Fr–Cl | 3.487 | 1 | 0.0042 | 0.0063 | 0.0108 | 0.0157 | 0.0232 | 0.0308 | 33% |
| Fr–Cl | 3.494 | 1 | 0.0043 | 0.0064 | 0.0110 | 0.0159 | 0.0235 | 0.0312 | 33% |
| Fr–Cl | 3.498 | 1 | 0.0043 | 0.0064 | 0.0110 | 0.0159 | 0.0235 | 0.0312 | 32% |
| Fr–Cl | 3.556 | 1 | 0.0049 | 0.0079 | 0.0139 | 0.0204 | 0.0302 | 0.0401 | 30% |
| Fr–Cl | 3.560 | 1 | 0.0049 | 0.0079 | 0.0140 | 0.0204 | 0.0303 | 0.0402 | 30% |
| Fr–Cl | 3.561 | 1 | 0.0049 | 0.0078 | 0.0138 | 0.0202 | 0.0300 | 0.0398 | 29% |
| Fr–Cl | 3.563 | 1 | 0.0049 | 0.0079 | 0.0140 | 0.0204 | 0.0302 | 0.0401 | 29% |
| Fr–Cl | 3.565 | 1 | 0.0045 | 0.0071 | 0.0124 | 0.0180 | 0.0266 | 0.0353 | 31% |
| Fr–Cl | 3.566 | 1 | 0.0038 | 0.0065 | 0.0112 | 0.0163 | 0.0241 | 0.0319 | 26% |
| Fr–Cl | 3.567 | 1 | 0.0039 | 0.0065 | 0.0113 | 0.0165 | 0.0243 | 0.0323 | 25% |
| Fr–Cl | 3.567 | 1 | 0.0050 | 0.0081 | 0.0143 | 0.0210 | 0.0311 | 0.0413 | 29% |
| Fr–Cl | 3.568 | 1 | 0.0039 | 0.0065 | 0.0113 | 0.0164 | 0.0242 | 0.0321 | 25% |
| Fr–Cl | 3.569 | 1 | 0.0045 | 0.0071 | 0.0123 | 0.0179 | 0.0265 | 0.0352 | 31% |
| Fr–Cl | 3.569 | 1 | 0.0045 | 0.0071 | 0.0123 | 0.0179 | 0.0265 | 0.0351 | 30% |
| Fr–Cl | 3.570 | 1 | 0.0045 | 0.0071 | 0.0124 | 0.0180 | 0.0267 | 0.0354 | 30% |
| Fr–Cl | 3.570 | 1 | 0.0039 | 0.0065 | 0.0114 | 0.0165 | 0.0244 | 0.0324 | 25% |
| Fr–Cl | 3.571 | 1 | 0.0045 | 0.0071 | 0.0123 | 0.0180 | 0.0266 | 0.0353 | 30% |
| Fr–Cl | 3.571 | 1 | 0.0039 | 0.0066 | 0.0114 | 0.0166 | 0.0245 | 0.0326 | 25% |
| Fr–Cl | 3.572 | 1 | 0.0045 | 0.0072 | 0.0125 | 0.0183 | 0.0270 | 0.0359 | 31% |
| Fr–Cl | 3.573 | 2 | 0.0050 | 0.0081 | 0.0144 | 0.0210 | 0.0312 | 0.0414 | 28% |
| Fr–Cl | 3.575 | 1 | 0.0039 | 0.0066 | 0.0114 | 0.0166 | 0.0246 | 0.0326 | 24% |
| Fr–Cl | 3.579 | 1 | 0.0050 | 0.0082 | 0.0146 | 0.0214 | 0.0317 | 0.0421 | 27% |
| Fr–Cl | 3.581 | 1 | 0.0039 | 0.0065 | 0.0113 | 0.0165 | 0.0243 | 0.0323 | 25% |
| Fr–Cl | 3.581 | 1 | 0.0045 | 0.0072 | 0.0127 | 0.0185 | 0.0273 | 0.0363 | 30% |
| Fr–Cl | 3.582 | 1 | 0.0045 | 0.0071 | 0.0124 | 0.0180 | 0.0266 | 0.0353 | 30% |
| Fr–Cl | 3.583 | 1 | 0.0039 | 0.0065 | 0.0113 | 0.0165 | 0.0244 | 0.0324 | 25% |
| Fr–Cl | 3.583 | 1 | 0.0045 | 0.0072 | 0.0125 | 0.0182 | 0.0269 | 0.0357 | 29% |
| Fr–Cl | 3.584 | 1 | 0.0045 | 0.0072 | 0.0125 | 0.0182 | 0.0270 | 0.0358 | 30% |
| Fr–Cl | 3.584 | 1 | 0.0039 | 0.0065 | 0.0113 | 0.0164 | 0.0243 | 0.0322 | 25% |
| Fr–Cl | 3.584 | 1 | 0.0045 | 0.0072 | 0.0125 | 0.0182 | 0.0269 | 0.0358 | 29% |
| Fr–Cl | 3.584 | 1 | 0.0039 | 0.0065 | 0.0114 | 0.0165 | 0.0244 | 0.0324 | 25% |
| Fr–Cl | 3.584 | 1 | 0.0049 | 0.0080 | 0.0142 | 0.0208 | 0.0308 | 0.0409 | 28% |
| Fr–Cl | 3.585 | 1 | 0.0050 | 0.0081 | 0.0143 | 0.0210 | 0.0311 | 0.0413 | 28% |
| Fr–Cl | 3.586 | 1 | 0.0039 | 0.0066 | 0.0115 | 0.0167 | 0.0248 | 0.0328 | 25% |
| Fr–Cl | 3.587 | 1 | 0.0045 | 0.0072 | 0.0125 | 0.0183 | 0.0270 | 0.0359 | 30% |
| Fr–Cl | 3.587 | 1 | 0.0039 | 0.0066 | 0.0114 | 0.0166 | 0.0246 | 0.0326 | 25% |
| Fr–Cl | 3.587 | 1 | 0.0049 | 0.0080 | 0.0142 | 0.0208 | 0.0308 | 0.0410 | 27% |
| Fr–Cl | 3.588 | 1 | 0.0050 | 0.0081 | 0.0144 | 0.0211 | 0.0312 | 0.0415 | 28% |
| Mn–Mn | 2.623 | 1 | 0.0027 | 0.0031 | 0.0044 | 0.0060 | 0.0086 | 0.0113 | 57% |
| Mn–Mn | 2.624 | 1 | 0.0027 | 0.0031 | 0.0044 | 0.0061 | 0.0087 | 0.0115 | 56% |
| Fr–Mn | 4.285 | 1 | 0.0028 | 0.0047 | 0.0082 | 0.0119 | 0.0177 | 0.0234 | 24% |
| Fr–Mn | 4.285 | 1 | 0.0028 | 0.0048 | 0.0083 | 0.0122 | 0.0180 | 0.0239 | 25% |
| Fr–Mn | 4.302 | 1 | 0.0027 | 0.0045 | 0.0077 | 0.0112 | 0.0166 | 0.0220 | 28% |
| Fr–Mn | 4.303 | 1 | 0.0028 | 0.0045 | 0.0079 | 0.0115 | 0.0170 | 0.0225 | 28% |
| Fr–Mn | 4.318 | 1 | 0.0031 | 0.0054 | 0.0096 | 0.0141 | 0.0209 | 0.0277 | 28% |
| Fr–Mn | 4.319 | 1 | 0.0031 | 0.0054 | 0.0097 | 0.0141 | 0.0209 | 0.0278 | 30% |
| Fr–Mn | 4.321 | 1 | 0.0031 | 0.0055 | 0.0098 | 0.0144 | 0.0213 | 0.0283 | 28% |
| Fr–Mn | 4.325 | 1 | 0.0031 | 0.0055 | 0.0098 | 0.0143 | 0.0212 | 0.0281 | 28% |
| Fr–Mn | 4.326 | 1 | 0.0031 | 0.0055 | 0.0098 | 0.0144 | 0.0213 | 0.0283 | 29% |
| Fr–Mn | 4.329 | 1 | 0.0031 | 0.0054 | 0.0096 | 0.0140 | 0.0208 | 0.0276 | 28% |
| Fr–Mn | 4.330 | 1 | 0.0032 | 0.0056 | 0.0099 | 0.0145 | 0.0216 | 0.0286 | 28% |
| Fr–Mn | 4.331 | 1 | 0.0031 | 0.0054 | 0.0097 | 0.0141 | 0.0209 | 0.0278 | 29% |
| Fr–Mn | 4.334 | 1 | 0.0031 | 0.0054 | 0.0096 | 0.0141 | 0.0209 | 0.0277 | 28% |
| Fr–Mn | 4.337 | 1 | 0.0031 | 0.0055 | 0.0098 | 0.0143 | 0.0212 | 0.0282 | 28% |
| Fr–Mn | 4.340 | 1 | 0.0032 | 0.0056 | 0.0099 | 0.0145 | 0.0216 | 0.0286 | 29% |
| Fr–Mn | 4.340 | 1 | 0.0031 | 0.0055 | 0.0099 | 0.0145 | 0.0214 | 0.0285 | 29% |
| Fr–Mn | 4.379 | 1 | 0.0032 | 0.0058 | 0.0104 | 0.0153 | 0.0227 | 0.0301 | 27% |
| Fr–Mn | 4.380 | 2 | 0.0032 | 0.0058 | 0.0103 | 0.0151 | 0.0224 | 0.0297 | 27% |
| Fr–Mn | 4.382 | 1 | 0.0032 | 0.0059 | 0.0105 | 0.0155 | 0.0229 | 0.0305 | 26% |
| Fr–Mn | 4.383 | 1 | 0.0032 | 0.0056 | 0.0101 | 0.0147 | 0.0219 | 0.0290 | 28% |
| Fr–Mn | 4.383 | 1 | 0.0031 | 0.0056 | 0.0100 | 0.0146 | 0.0217 | 0.0288 | 28% |
| Fr–Mn | 4.390 | 1 | 0.0032 | 0.0056 | 0.0101 | 0.0148 | 0.0219 | 0.0291 | 28% |
| Fr–Mn | 4.390 | 1 | 0.0032 | 0.0058 | 0.0103 | 0.0151 | 0.0224 | 0.0297 | 26% |
| Fr–Mn | 4.391 | 1 | 0.0032 | 0.0058 | 0.0104 | 0.0152 | 0.0225 | 0.0299 | 26% |
| Fr–Mn | 4.391 | 1 | 0.0032 | 0.0057 | 0.0103 | 0.0151 | 0.0223 | 0.0297 | 28% |
| Fr–Mn | 4.394 | 1 | 0.0032 | 0.0057 | 0.0101 | 0.0148 | 0.0220 | 0.0292 | 27% |
| Fr–Mn | 4.397 | 1 | 0.0032 | 0.0057 | 0.0102 | 0.0149 | 0.0221 | 0.0293 | 27% |

Where a shell is narrow, a measurement sees its thermal σ² and the static variance of its lengths added together. By kind, and split at any gap of over 0.2 Å, these are:

| Pair | Contacts in the primitive cell | Mean length (Å) | Static variance (Å²) | Thermal σ² at 20 K (Å²) | At 300 K | Range of lengths (Å) | Range of σ² at 300 K |
| --- | --- | --- | --- | --- | --- | --- | --- |
| Mn–Cl from 2.31 Å | 12 | 2.312 | 0.0000 | 0.0028 | 0.0049 | 2.308 to 2.317 | 0.0048 to 0.0050 |
| Mn–Cl from 2.52 Å | 12 | 2.545 | 0.0003 | 0.0051 | 0.0158 | 2.523 to 2.571 | 0.0147 to 0.0172 |
| Fr–Cl | 48 | 3.552 | 0.0018 | 0.0044 | 0.0177 | 3.467 to 3.588 | 0.0152 to 0.0214 |
| Mn–Mn | 2 | 2.623 | 0.0000 | 0.0027 | 0.0061 | 2.623 to 2.624 | 0.0060 to 0.0061 |
| Fr–Mn | 28 | 4.349 | 0.0013 | 0.0031 | 0.0142 | 4.285 to 4.397 | 0.0112 to 0.0155 |

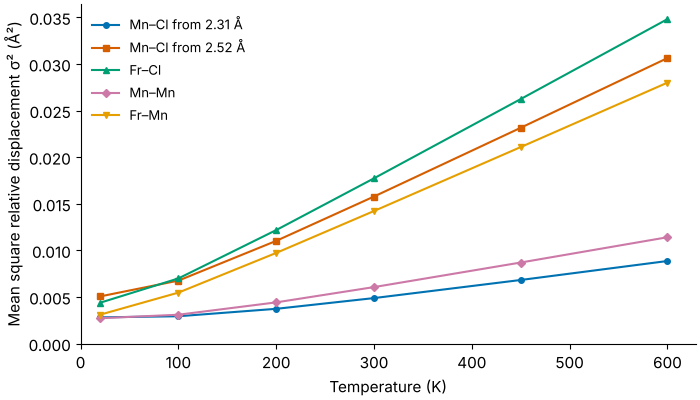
The mean σ² of each kind of near contact in S34. A stiff bond has a small value that rises slowly.

#### Pair distribution

Every pair within 13.5 Å adds a Gaussian of variance σ² at its distance. With ρᵢⱼ(r) the pairs of two elements per Å and per atom, each counted from both of its atoms, ρ the atoms per Å³ and w an element's weight, G(r) = Σ wᵢ·wⱼ·ρᵢⱼ(r)/(⟨w⟩²·r) − 4πr·ρ. Here ρ = 1/24.789. For X-rays w is taken as the atomic number. At 300 K, in 1/Å²:

| r (Å) | X-rays |
| --- | --- |
| 1.20 | −0.61 |
| 1.30 | −0.66 |
| 1.40 | −0.71 |
| 1.50 | −0.76 |
| 1.60 | −0.81 |
| 1.70 | −0.86 |
| 1.80 | −0.91 |
| 1.90 | −0.96 |
| 2.00 | −1.01 |
| 2.10 | −1.05 |
| 2.20 | −0.75 |
| 2.30 | 0.11 |
| 2.40 | −0.37 |
| 2.50 | −0.60 |
| 2.60 | −0.57 |
| 2.70 | −0.97 |
| 2.80 | −1.33 |
| 2.90 | −1.46 |
| 3.00 | −1.51 |
| 3.10 | −1.49 |
| 3.20 | −1.13 |
| 3.30 | 0.05 |
| 3.40 | 2.25 |
| 3.50 | 4.11 |
| 3.60 | 3.65 |
| 3.70 | 1.34 |
| 3.80 | −0.69 |
| 3.90 | −1.62 |
| 4.00 | −1.85 |
| 4.10 | −1.46 |
| 4.20 | 0.05 |
| 4.30 | 1.83 |
| 4.40 | 1.65 |
| 4.50 | −0.10 |
| 4.60 | −1.37 |
| 4.70 | −1.48 |
| 4.80 | −0.16 |
| 4.90 | 2.30 |
| 5.00 | 3.39 |
| 5.10 | 1.56 |
| 5.20 | −0.96 |
| 5.30 | −2.13 |
| 5.40 | −2.05 |
| 5.50 | −1.32 |
| 5.60 | −0.49 |
| 5.70 | 0.17 |
| 5.80 | 0.86 |
| 5.90 | 1.65 |
| 6.00 | 2.23 |
| 6.10 | 2.05 |
| 6.20 | 0.92 |
| 6.30 | −0.53 |
| 6.40 | −1.53 |
| 6.50 | −1.77 |
| 6.60 | −1.54 |
| 6.70 | −1.23 |
| 6.80 | −0.55 |
| 6.90 | 0.75 |
| 7.00 | 1.79 |
| 7.10 | 1.86 |
| 7.20 | 0.77 |
| 7.30 | −0.93 |
| 7.40 | −2.04 |
| 7.50 | −2.28 |
| 7.60 | −2.02 |
| 7.70 | −1.44 |
| 7.80 | −0.57 |
| 7.90 | 0.06 |
| 8.00 | −0.07 |

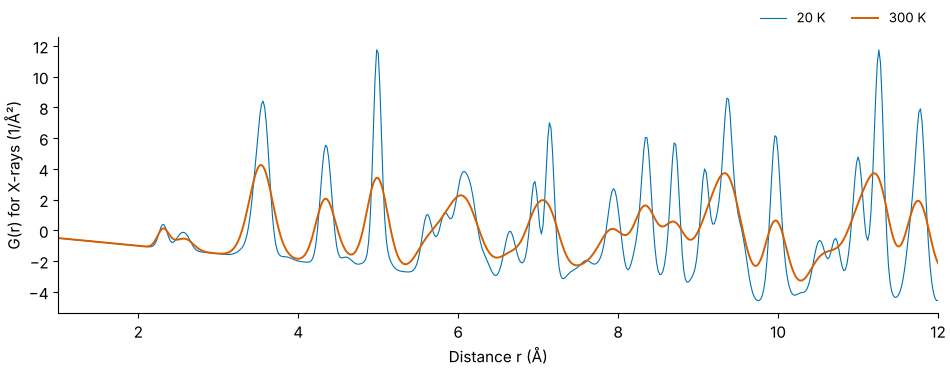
The reduced pair distribution function of S34 at 20 and 300 K, weighted for X-rays. The peaks' widths come from harmonic vibration alone, with no instrument's blur.

#### Kinetic energies and isotopes

An atom's kinetic energy K is half of its share of every mode's energy, and its mean force constant is its mass times its mean square angular frequency. K exceeds the classical 3kT/2 by an amount that, when hot, goes as the force constant over the mass, so among one element's sites the stiffest draws the heavy isotopes most. Modes too soft to count elsewhere are given their classical energy here. For a nominal isotope one unit heavier than the element's mean mass m, whether or not it has one, ln β = (K/kT − 3/2)/(m + 1), to first order in the mass. For the first site below at 300 K that is (41.879/25.852 − 1.5)/(35.45 + 1) = 3.29×10⁻³. Between two phases at equilibrium the difference of their 1000 ln β is the vibrational part of the fractionation, per thousand. In the heaviest elements the nucleus's size matters more.

| Element | Atoms | Nearest neighbour (Å) | K at 20 K (meV) | K at 300 K | K at 600 K | Force constant (N/m) | 1000 ln β at 300 K | At 600 K |
| --- | --- | --- | --- | --- | --- | --- | --- | --- |
| Cl | 1 | 2.313 | 17.932 | 41.879 | 79.134 | 89 | 3.29 | 0.84 |
| Cl | 1 | 2.312 | 17.874 | 41.852 | 79.120 | 88 | 3.26 | 0.83 |
| Cl | 1 | 2.525 | 13.018 | 40.301 | 78.323 | 43 | 1.62 | 0.41 |
| Cl | 1 | 2.538 | 12.992 | 40.295 | 78.320 | 43 | 1.61 | 0.41 |
| Cl | 1 | 2.534 | 13.051 | 40.308 | 78.327 | 43 | 1.62 | 0.41 |
| Cl | 1 | 2.308 | 17.952 | 41.893 | 79.141 | 90 | 3.31 | 0.84 |
| Cl | 1 | 2.315 | 17.891 | 41.861 | 79.124 | 89 | 3.27 | 0.83 |
| Cl | 1 | 2.308 | 17.957 | 41.889 | 79.139 | 89 | 3.30 | 0.84 |
| Cl | 1 | 2.309 | 17.934 | 41.889 | 79.139 | 90 | 3.30 | 0.84 |
| Cl | 1 | 2.523 | 12.933 | 40.284 | 78.314 | 43 | 1.60 | 0.40 |
| Cl | 1 | 2.534 | 12.902 | 40.277 | 78.311 | 43 | 1.59 | 0.40 |
| Cl | 1 | 2.527 | 12.936 | 40.284 | 78.314 | 43 | 1.60 | 0.40 |
| Mn | 1 | 2.308 | 18.133 | 42.003 | 79.198 | 144 | 2.23 | 0.57 |
| Mn | 1 | 2.308 | 18.445 | 42.099 | 79.247 | 148 | 2.30 | 0.58 |
| Mn | 1 | 2.309 | 18.454 | 42.101 | 79.249 | 148 | 2.30 | 0.59 |
| Mn | 1 | 2.308 | 18.185 | 42.019 | 79.206 | 145 | 2.24 | 0.57 |
| Fr | 1 | 3.467 | 6.204 | 39.127 | 77.731 | 62 | 0.06 | 0.02 |
| Fr | 1 | 3.556 | 5.745 | 39.063 | 77.699 | 51 | 0.05 | 0.01 |
| Fr | 1 | 3.467 | 6.369 | 39.146 | 77.740 | 65 | 0.06 | 0.02 |
| Fr | 1 | 3.560 | 5.694 | 39.058 | 77.696 | 50 | 0.05 | 0.01 |

### Limits

As a test, six supercells were drawn from the harmonic phonons' own distribution of displacements, with zero-point motion. This is the rms force that the harmonic constants miss in them, as a share of the whole, at the first of 100, 300 and 600 K where it passes 40%. A large share need not shift an element's mean frequency much.

| T (K) | All atoms of S34 | Cl | Mn | Fr |
| --- | --- | --- | --- | --- |
| 600 | 43% | 41% | 47% | 44% |

The motion is harmonic, so the peaks are symmetric. These values have no error bar of their own. For these phonons DFT's structure of S34 was relaxed afresh in PET-MAD, which changed it by −10.4% in volume and up to 0.18 Å in an atom's place. The phonons are those of the result, which can differ from the search's structure too. The potential has no spins, so magnetic order, its heat capacity and its coupling to the lattice are left out. In S34 43% of the rms force at 600 K isn't harmonic, so its values at that temperature and above are rough. No separate long-range electric term is added to the phonons, so the splitting of longitudinal from transverse optical modes is missing at Γ and rough near it. No neutron scattering length is tabulated for Fr in pymatgen, so no G(r) is given for neutrons.

## Optical properties of FrMnCl3 in polymorph S34

It is one ordered structure, in space group P1.

#### Set-up

The cell has 20 atoms, and these vectors in Å, which fix the axes x, y and z and all fractional coordinates: a₁ = (7.2993, 0.0007, -0.0061); a₂ = (3.6490, 6.3192, -0.0104); a₃ = (0.0056, -0.0094, 12.0002). The ground state is that of r²SCAN+rVV10 in VASP, at 600 eV on a 4×4×2 mesh, with 180 valence electrons. A Hubbard U − J of 1.6 eV on the d shell of Mn is added, as calculated in VASP for this composition, chosen within the range tried to match HSE06's moment, and the structure is kept as it was relaxed, without a U and with the relaxation's own spins. The spins are in the lowest collinear order that was found for a cell of 20 atoms, with opposed sublattices.

```
       N       E                     dE             d eps       ncg     rms          rms(c)
DAV:   1     0.297817170148E+04    0.29782E+04   -0.80809E+04  9824   0.189E+03
DAV:   2     0.233785279337E+03   -0.27444E+04   -0.26600E+04 15644   0.104E+03
DAV:   3    -0.361058787036E+03   -0.59484E+03   -0.56010E+03 17136   0.527E+02
DAV:   4    -0.460268889801E+03   -0.99210E+02   -0.96633E+02 17216   0.273E+02
DAV:   5    -0.471890321995E+03   -0.11621E+02   -0.11404E+02 17208   0.122E+02
DAV:   6    -0.473796887062E+03   -0.19066E+01   -0.18744E+01 16792   0.375E+01    0.258E+01
DAV:   7    -0.419942883474E+03    0.53854E+02   -0.54987E+01 15680   0.870E+01    0.102E+01
DAV:   8    -0.419109397984E+03    0.83349E+00   -0.11390E+01 16984   0.346E+01    0.725E+00
DAV:   9    -0.418647021665E+03    0.46238E+00   -0.39655E+00 16248   0.281E+01    0.454E+00
DAV:  10    -0.418651832056E+03   -0.48104E-02   -0.11066E+00 16240   0.973E+00    0.305E+00
DAV:  11    -0.418704710549E+03   -0.52878E-01   -0.46143E-01 12352   0.153E+01    0.916E-01
DAV:  12    -0.418698837863E+03    0.58727E-02   -0.78049E-02 15088   0.537E+00    0.627E-01
DAV:  13    -0.418700313466E+03   -0.14756E-02   -0.27390E-02 16776   0.133E+00    0.298E-01
DAV:  14    -0.418701362013E+03   -0.10485E-02   -0.38946E-03 16572   0.655E-01    0.185E-01
DAV:  15    -0.418701237187E+03    0.12483E-03   -0.13123E-03 17080   0.522E-01    0.102E-01
DAV:  16    -0.418700868580E+03    0.36861E-03   -0.36189E-04 16104   0.162E-01    0.481E-02
DAV:  17    -0.418700722400E+03    0.14618E-03   -0.78301E-05 10648   0.176E-01    0.222E-02
DAV:  18    -0.418700748145E+03   -0.25745E-04   -0.26333E-05  8600   0.779E-02    0.132E-02
DAV:  19    -0.418700753483E+03   -0.53374E-05   -0.52268E-05  9796   0.547E-02
   1 F= -.41870075E+03 E0= -.41870075E+03  d E =-.423378E-14  mag=    -0.0000
```

Its density was then held while many empty bands were found on other meshes. ε₂ is the sum of the squared dipoles of all the vertical transitions at each energy, integrated by tetrahedra, and ε₁ follows from it by the Kramers–Kronig relation. This treats electrons and holes as independent, so it has no excitons, no local fields and no transitions that need a phonon. These are the optical run's main settings.

```
ENCUT = 600
NBANDS = 254
ISMEAR = -5
SIGMA = 0.03
ISPIN = 2
LDAU = True
LDAUL = -1 2 -1
LDAUU = 0.0 1.6 0.0
METAGGA = R2SCAN
LUSE_VDW = True
BPARAM = 11.95
CPARAM = 0.0093
ICHARG = 11
LOPTICS = True
OMEGAMAX = 120
NEDOS = 12001
CSHIFT = 1e-06
```

#### Convergence

On the 3×3×1 mesh VASP's real part begins with the static tensor:

```
  frequency dependent      REAL DIELECTRIC FUNCTION (independent particle, no local field effects) density-density
     E(ev)        X           Y           Z          XY          YZ          ZX
    0.000000    3.342515    3.340753    3.403902   -0.001482   -0.000007   -0.000266
```

On the 4×4×2 mesh VASP's real part begins with the static tensor:

```
  frequency dependent      REAL DIELECTRIC FUNCTION (independent particle, no local field effects) density-density
     E(ev)        X           Y           Z          XY          YZ          ZX
    0.000000    3.302671    3.301490    3.346668    0.000015    0.000043   -0.000155
```

| Mesh | Distinct points | Bands | Complete to (eV) | Least direct gap (eV) | ε₁(0) along x | Along y | Along z | Mean |
| --- | --- | --- | --- | --- | --- | --- | --- | --- |
| 3×3×1 | 5 | 256 | 22 | 4.596 | 3.342 | 3.341 | 3.404 | 3.362 |
| 4×4×2 | 20 | 256 | 21.96 | 4.596 | 3.303 | 3.301 | 3.347 | 3.317 |

A run is complete up to its top band's lowest level, measured from the valence top. VASP rounds the number of bands up to suit its processors, so two meshes can have unlike numbers. The finer mesh is the one used from here on. As a check, the static limit was also summed directly from the dipoles at the mesh's points, as ε = 1 + (8π e²/V) Σ w r²/ΔE, where r² is the squared dipole as a mean over x, y and z, with e² = 14.400 eV Å, V = 553.49 Å³ and w each point's weight with its spins. That gives 3.316, against 3.317 from VASP. Up to 19 eV, where both runs are complete, this sum is 3.229 on the coarser mesh and 3.217 on the finer. The table shows how this sum and the oscillator strengths build up with the transitions' energy.

| Up to (eV) | ε₁(0) so far | Electrons' worth of strength |
| --- | --- | --- |
| 5 | 1.033 | 0.31 |
| 6 | 1.166 | 2.04 |
| 7 | 1.371 | 5.46 |
| 8 | 1.588 | 10.47 |
| 9 | 1.839 | 17.82 |
| 10 | 2.092 | 26.96 |
| 11 | 2.317 | 36.88 |
| 12 | 2.493 | 46.18 |
| 14 | 2.899 | 73.59 |
| 16 | 3.103 | 91.68 |
| 18 | 3.186 | 101.19 |
| 20 | 3.244 | 109.52 |
| 22 | 3.277 | 115.37 |
| 24 | 3.292 | 118.42 |
| 26 | 3.303 | 121.19 |
| 28 | 3.307 | 122.31 |
| 30 | 3.307 | 122.38 |
| all | 3.316 | 132.12 |

A complete set of bands would give about the cell's 180 electrons, so 48 are missing, all in transitions above 21.96 eV. One electron's strength at the energy ΔE adds (4π e² ħ²/mV)/ΔE² = 2.49 eV²/ΔE² to the static permittivity. So the permittivity here is too low, by at most 48 × 2.49/21.96² = 0.25, and by less as far as those transitions lie higher.

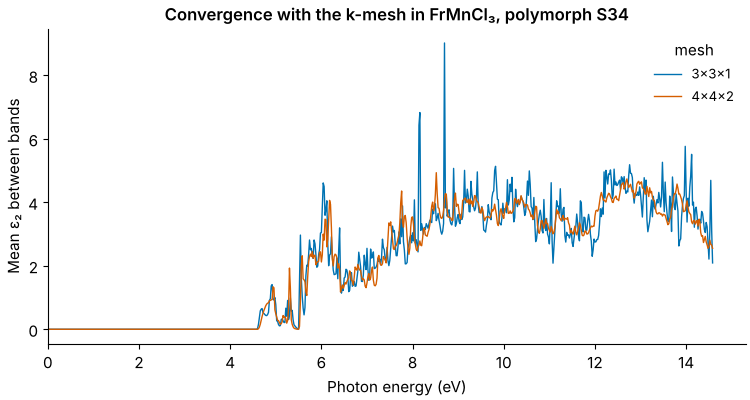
The mean ε₂ of transitions between bands on each k-mesh, as calculated, with no shift and no further smoothing.

#### The gap

The band edges were sought on the finer mesh and in a further run at the held density, at Γ and at the points where the band edges lay without a U. These are VASP's levels in eV round the gap, where the edges and the least direct gap lie. The two spins have the same levels, so either stands for both.

```
 spin component 2
 k-point     1 :       0.0000    0.0000    0.0000
  band No.  band energies     occupation
     89       1.2668      1.00000
     90       1.2725      1.00000
     91       5.8685      0.00000
     92       5.8839      0.00000
 spin component 1
 k-point     1 :       0.0000    0.0000    0.0000
  band No.  band energies     occupation
     89       1.2666      1.00000
     90       1.2687      1.00000
     91       5.8670      0.00000
     92       5.8854      0.00000
```

So r²SCAN+rVV10+U has the valence top at Γ and the conduction bottom at Γ, and its gap is 5.8670 − 1.2725 = 4.595 eV. The least direct gap is 4.596 eV, at Γ.

A semilocal functional tends to make gaps too narrow, so the levels were calculated again in the hybrid HSE06, with no U. A gap needs fewer k-points than a spectrum does. It was run at 500 eV on a 2×2×1 mesh, with the points where the band edges lay without a U added at no weight where the mesh lacks them. r²SCAN+U was run first with the same settings and no rVV10, to give the starting orbitals and a gap to compare with.

```
 spin component 2
 k-point     1 :       0.0000    0.0000    0.0000
  band No.  band energies     occupation
     89       1.2772      1.00000
     90       1.2829      1.00000
     91       5.8950      0.00000
     92       5.9098      0.00000
 spin component 1
 k-point     1 :       0.0000    0.0000    0.0000
  band No.  band energies     occupation
     89       1.2768      1.00000
     90       1.2789      1.00000
     91       5.8943      0.00000
     92       5.9122      0.00000
```

Its gap is 5.8943 − 1.2829 = 4.611 eV, and its least direct gap among these few points 4.612 eV. The hybrid then took these settings and cycles.

```
ENCUT = 500
NBANDS = 112
ISPIN = 2
GGA = PE
LHFCALC = True
HFSCREEN = 0.20787
PRECFOCK = Fast
```

```
       N       E                     dE             d eps       ncg     rms          rms(c)
DAV:   1    -0.126718889818E+03   -0.12672E+03   -0.25993E+00  2868   0.152E+01    0.496E+00
DAV:   2    -0.126747255660E+03   -0.28366E-01   -0.23169E-01  3468   0.443E+00    0.537E+00
DAV:   3    -0.126749339665E+03   -0.20840E-02   -0.28155E-02  3124   0.242E+00    0.431E+00
DAV:   4    -0.126749594919E+03   -0.25525E-03   -0.70180E-03  1832   0.964E-01    0.325E+00
DAV:   5    -0.126749568075E+03    0.26844E-04   -0.30826E-03  1752   0.445E-01    0.243E+00
DAV:   6    -0.126749497701E+03    0.70374E-04   -0.10817E-03  1548   0.453E-01    0.183E+00
DAV:   7    -0.126749436679E+03    0.61021E-04   -0.59634E-04  1428   0.311E-01
   1 F= -.12674944E+03 E0= -.12674944E+03  d E =-.800386E-21  mag=    -0.0000
```

These are its levels at every point that was run.

```
 spin component 1
 k-point     1 :       0.0000    0.0000    0.0000
  band No.  band energies     occupation
     89       0.6365      1.00000
     90       0.6389      1.00000
     91       6.1678      0.00000
     92       6.2601      0.00000
 k-point     2 :       0.5000    0.0000    0.0000
  band No.  band energies     occupation
     89       0.4647      1.00000
     90       0.6034      1.00000
     91       6.3204      0.00000
     92       6.3540      0.00000
 k-point     3 :       0.0000    0.5000    0.0000
  band No.  band energies     occupation
     89       0.4639      1.00000
     90       0.6024      1.00000
     91       6.3199      0.00000
     92       6.3538      0.00000
 k-point     4 :       0.5000    0.5000    0.0000
  band No.  band energies     occupation
     89       0.4609      1.00000
     90       0.6016      1.00000
     91       6.3209      0.00000
     92       6.3553      0.00000
 spin component 2
 k-point     1 :       0.0000    0.0000    0.0000
  band No.  band energies     occupation
     89       0.6373      1.00000
     90       0.6428      1.00000
     91       6.1683      0.00000
     92       6.2610      0.00000
 k-point     2 :       0.5000    0.0000    0.0000
  band No.  band energies     occupation
     89       0.4630      1.00000
     90       0.6022      1.00000
     91       6.3203      0.00000
     92       6.3532      0.00000
 k-point     3 :       0.0000    0.5000    0.0000
  band No.  band energies     occupation
     89       0.4649      1.00000
     90       0.6069      1.00000
     91       6.3198      0.00000
     92       6.3530      0.00000
 k-point     4 :       0.5000    0.5000    0.0000
  band No.  band energies     occupation
     89       0.4675      1.00000
     90       0.6058      1.00000
     91       6.3190      0.00000
     92       6.3517      0.00000
```

The valence top lies at Γ and the conduction bottom at Γ, so the gap is 6.1678 − 0.6428 = 5.525 eV. Among these points the least direct gap is 5.526 eV, at Γ. At the same settings the hybrid thus changes the gap by +0.914 eV. Those settings, with no rVV10, a lower cutoff and fewer points, take the gap from r²SCAN+rVV10+U's 4.595 to 4.611 eV, which no error bar here covers. Against the gap of the spectrum's own bands, HSE06's lies 5.5250 − 4.5945 = 0.9305 eV higher. Moving all their empty levels up by that puts their least direct gap at 4.596 + 0.931 = 5.53 eV.

For an error bar both were run again on a 1×1×1 mesh. First r²SCAN+U, then HSE06:

```
 spin component 2
 k-point     1 :       0.0000    0.0000    0.0000
  band No.  band energies     occupation
     89       1.3976      1.00000
     90       1.4032      1.00000
     91       5.9642      0.00000
     92       5.9811      0.00000
 spin component 1
 k-point     1 :       0.0000    0.0000    0.0000
  band No.  band energies     occupation
     89       1.3972      1.00000
     90       1.3992      1.00000
     91       5.9638      0.00000
     92       5.9837      0.00000
```

```
 spin component 2
 k-point     1 :       0.0000    0.0000    0.0000
  band No.  band energies     occupation
     89       0.7202      1.00000
     90       0.7257      1.00000
     91       6.3061      0.00000
     92       6.3455      0.00000
 spin component 1
 k-point     1 :       0.0000    0.0000    0.0000
  band No.  band energies     occupation
     89       0.7198      1.00000
     90       0.7219      1.00000
     91       6.3056      0.00000
     92       6.3442      0.00000
```

Here the gaps are 5.9638 − 1.4032 = 4.561 eV and 6.3056 − 0.7257 = 5.580 eV, so the hybrid's change is +1.019 eV. HSE06's gaps on the two meshes differ by |5.5250 − 5.5799| = 0.0549 eV.

r²SCAN+U was also run with spinors and spin–orbit coupling, self-consistently on a 2×2×1 mesh with the points where the band edges lay without a U added, and with the spins along z. Without the coupling it gave edges that are already printed above. These are the edges with it, where each level holds one electron.

```
 k-point     1 :       0.0000    0.0000    0.0000
  band No.  band energies     occupation
    177       1.2709      1.00000
    178       1.2734      1.00000
    179       1.2959      1.00000
    180       1.2989      1.00000
    181       5.8921      0.00000
    182       5.8977      0.00000
    183       5.9123      0.00000
    184       5.9158      0.00000
```

The gap goes from 5.8943 − 1.2829 = 4.611 eV to 5.8921 − 1.2989 = 4.593 eV, a change of -0.018 eV. Added to HSE06's gap, that gives 5.51 eV. The spectrum below leaves the coupling out.

#### Which transitions are allowed

A transition's oscillator strength along an axis is f = ΔE |r|² / (ħ²/2m), with r the dipole between its two states, read from VASP's file WAVEDER. It is added up over degenerate levels, for one spin. ħ²/2m is 3.810 eV Å². Here and below, physical constants are CODATA's. V1 is the highest filled band and C1 the lowest empty one. Here a transition counts as allowed if f reaches 0.05 along some axis, as forbidden if it stays under 0.001, and as weak in between. These are the lowest at the points of the further run, among those from at most the 11 highest filled bands to at most the 7 lowest empty ones, with r²SCAN+rVV10+U's own energies.

At Γ:

| ΔE (eV) | From | To | r² along x, y, z (Å²) | f along x | f along y | f along z | Kind |
| --- | --- | --- | --- | --- | --- | --- | --- |
| 4.598 | V1 (Mn d 59% and Cl p 40%) | C1 (Mn d 96%) | 0.0076, 0.0047, 0.0000 | 0.0092 | 0.0057 | 0.0000 | weak |
| 4.600 | V2 (Mn d 59% and Cl p 40%) | C1 (Mn d 96%) | 0.0064, 0.0083, 0.0000 | 0.0077 | 0.0100 | 0.0000 | weak |
| 4.617 | V1 (Mn d 59% and Cl p 40%) | C2 (Mn d 95%) | 0.0823, 0.0573, 0.0000 | 0.0998 | 0.0695 | 0.0000 | allowed |
| 4.619 | V2 (Mn d 59% and Cl p 40%) | C2 (Mn d 95%) | 0.0554, 0.0809, 0.0000 | 0.0672 | 0.0981 | 0.0000 | allowed |
| 4.673 | V1 (Mn d 59% and Cl p 40%) | C3+4 (Mn d 96%) | 0.0015, 0.0021, 0.0207 | 0.0018 | 0.0025 | 0.0254 | weak |
| 4.675 | V2 (Mn d 59% and Cl p 40%) | C3+4 (Mn d 96%) | 0.0014, 0.0011, 0.0213 | 0.0017 | 0.0014 | 0.0261 | weak |
| 4.691 | V1 (Mn d 59% and Cl p 40%) | C5+6 (Mn d 97%) | 0.0120, 0.0114, 0.0028 | 0.0148 | 0.0140 | 0.0034 | weak |
| 4.693 | V2 (Mn d 59% and Cl p 40%) | C5+6 (Mn d 97%) | 0.0123, 0.0122, 0.0028 | 0.0152 | 0.0150 | 0.0034 | weak |
| 4.785 | V1 (Mn d 59% and Cl p 40%) | C7 (Cl s 39%, Mn s 35% and Fr s 12%) | 0.0000, 0.0001, 0.0000 | 0.0000 | 0.0001 | 0.0000 | forbidden |
| 4.786 | V3 (Mn d 65% and Cl p 34%) | C1 (Mn d 96%) | 0.0067, 0.0039, 0.0000 | 0.0084 | 0.0049 | 0.0000 | weak |

The lowest transition, at Γ, goes from Mn d 59% and Cl p 40% to Mn d 96%. It is weak, with f = 0.002 along x. The lowest allowed one at the points listed lies 0.015 eV higher, at Γ.

#### The spectrum

These are rows of VASP's imaginary part, every 0.1 eV and then every 0.5, on the 4×4×2 mesh, from just under the gap, before any shift.

```
  frequency dependent IMAGINARY DIELECTRIC FUNCTION (independent particle, no local field effects) density-density
     E(ev)      X         Y         Z        XY        YZ        ZX
    4.300000    0.000000    0.000000    0.000000    0.000000    0.000000    0.000000
    4.400000    0.000000    0.000000    0.000000    0.000000    0.000000    0.000000
    4.500000    0.000000    0.000000    0.000000    0.000000    0.000000    0.000000
    4.600000    0.000312    0.000280    0.000000   -0.000010    0.000000    0.000001
    4.700000    0.602218    0.562967    0.059829   -0.000442    0.000307   -0.003697
    4.800000    0.848380    0.895658    0.630215   -0.009961   -0.003833    0.001214
    4.900000    0.540679    0.549396    1.727549    0.006314    0.001335    0.003635
    5.000000    0.340119    0.351347    0.838114   -0.001070    0.000769    0.000378
    5.100000    0.195717    0.195913    0.071623    0.005836    0.004547   -0.010370
    5.200000    0.437003    0.423808    0.300858   -0.010644   -0.016082    0.018872
    5.300000    2.005467    2.188132    0.551626   -0.128714    0.064174   -0.050918
    5.400000    0.041314    0.043681    0.011876    0.002609    0.000878   -0.003029
    5.500000    0.001971    0.002127    0.000002   -0.000081    0.000033   -0.000006
    5.600000    1.082257    1.049144    2.134941   -0.003347   -0.026644    0.122624
    5.700000    1.677394    1.652201    1.476082   -0.015805    0.088739   -0.111736
    5.800000    2.299833    2.337293    2.790521   -0.024121    0.082225   -0.023122
    5.900000    1.881492    1.898356    2.738792    0.013669   -0.007182   -0.001160
    6.000000    1.776928    1.858876    2.216066    0.038965   -0.001590    0.023212
    6.100000    4.338508    4.084044    2.496609   -0.092389   -0.008817    0.031664
    6.200000    3.578264    3.509228    3.740435   -0.038570   -0.075971    0.039749
    6.300000    2.641179    2.701672    1.767756    0.029581   -0.001037   -0.004673
    6.400000    1.907041    1.942989    2.559256    0.037193   -0.034310    0.049483
    6.500000    1.374411    1.376534    1.425542   -0.017986   -0.010478   -0.004844
    6.600000    1.551251    1.584417    1.684746   -0.028249    0.001830   -0.030948
    6.700000    1.160419    1.194204    1.549756   -0.004344    0.009131   -0.005302
    6.800000    1.995485    1.972342    2.357315   -0.002795    0.080095   -0.025834
    6.900000    1.487242    1.483061    1.647292   -0.005420   -0.011000    0.011070
    7.000000    1.279631    1.261423    1.842738   -0.005837   -0.006152    0.000095
    7.100000    1.703337    1.640472    2.121167   -0.016944   -0.008862    0.002335
    7.200000    1.304716    1.303148    1.655206   -0.008080   -0.001850    0.004200
    7.300000    1.814462    1.834413    2.420426    0.002537   -0.038288    0.024513
    7.400000    2.079461    2.063952    2.503921    0.013894    0.044255   -0.043978
    7.500000    2.446952    2.463182    4.920184    0.016401   -0.039383   -0.003547
    7.600000    2.199332    2.176873    3.171414   -0.004751    0.014475    0.013906
    7.700000    2.589429    2.608809    3.548558    0.008502    0.057455   -0.015828
    7.800000    3.137733    3.213350    3.301180    0.001600   -0.004361    0.012459
    7.900000    2.432172    2.450554    2.707413    0.013062   -0.036139    0.018366
    8.000000    3.503801    3.639240    3.456158    0.068367   -0.073013    0.022892
    8.100000    2.603403    2.594618    2.191816   -0.015922    0.010960   -0.000611
    8.200000    2.580297    2.553891    2.712106    0.000344   -0.025348    0.011394
    8.300000    3.039467    3.032884    2.763103    0.002035    0.005306   -0.007792
    8.400000    3.575955    3.527184    3.672413   -0.002014    0.019706   -0.015694
    8.500000    3.694177    3.695400    4.845386   -0.004851    0.063858   -0.004210
    8.600000    3.461073    3.461634    3.921810   -0.018786   -0.009441    0.010250
    8.700000    4.404672    4.415146    3.559826    0.018546    0.041375   -0.022681
    8.800000    3.675383    3.684565    3.286273   -0.003701    0.013508   -0.001625
    8.900000    4.238381    4.236669    2.776975   -0.044579   -0.020610    0.008300
    9.000000    4.308558    4.280968    3.266218    0.026084   -0.027870   -0.009409
    9.100000    4.174797    4.209139    4.053075   -0.006146   -0.027032   -0.001504
    9.200000    4.183362    4.204548    3.545588    0.015454    0.025560    0.020885
    9.300000    4.138308    4.168977    3.905816    0.010261   -0.086036    0.063453
    9.400000    4.264269    4.331409    3.582342   -0.038534   -0.018155   -0.002216
    9.500000    3.747141    3.726693    3.504092    0.002618    0.012362    0.009617
    9.600000    3.513450    3.510683    3.535385   -0.007859    0.030025   -0.031032
    9.700000    3.647875    3.624757    3.282510    0.013687    0.034266   -0.002963
    9.800000    3.940073    3.934206    4.277051    0.011999   -0.003187   -0.028231
    9.900000    3.653001    3.634840    3.022934   -0.018510    0.017594   -0.005573
   10.000000    3.641227    3.669246    3.179345   -0.001097    0.010016    0.002848
   10.100000    3.989675    3.971850    3.075137   -0.025868   -0.047841    0.017623
   10.200000    4.020866    4.034522    3.078158   -0.007817   -0.026107   -0.008081
   10.300000    4.264505    4.239275    3.834577    0.032780    0.007386    0.013150
   10.400000    3.986730    3.963301    4.328473    0.015705    0.035671   -0.001343
   10.500000    3.862706    3.883968    4.036690   -0.040816   -0.015303    0.000353
   10.600000    3.619062    3.657384    3.323958   -0.011000   -0.062510   -0.000082
   10.700000    3.875821    3.839032    3.930166    0.058463    0.082675    0.011220
   10.800000    3.345641    3.317794    2.740420   -0.011532    0.016248    0.010827
   10.900000    3.231856    3.212814    3.298829    0.029814    0.030540   -0.018825
   11.000000    3.222206    3.190115    3.102430    0.014349    0.005658    0.008917
   11.100000    3.005238    2.951238    3.163110    0.013563   -0.013001   -0.000279
   11.200000    3.625225    3.621905    4.257362   -0.027007    0.080423   -0.024937
   11.300000    3.792403    3.870204    3.418693    0.041366   -0.006649    0.020710
   11.400000    3.524380    3.531588    3.547647   -0.000127   -0.001886   -0.000991
   11.500000    2.845477    2.842827    3.176196    0.007766   -0.004785    0.005457
   11.600000    2.856350    2.868712    3.175299    0.001306   -0.045419    0.019278
   11.700000    2.979903    2.993301    3.352917   -0.002986    0.017202   -0.009265
   11.800000    2.854653    2.882663    3.435180    0.008147    0.022899   -0.009320
   11.900000    2.949257    2.907705    3.737833   -0.001436    0.005485   -0.025800
   12.000000    3.170746    3.187107    4.402867   -0.001297   -0.027000    0.002299
   12.100000    3.787745    3.805088    4.378084   -0.004993   -0.028963    0.044361
   12.200000    3.898899    3.902074    4.429129    0.003914   -0.018056    0.030857
   12.300000    4.183572    4.222803    4.186131    0.009493    0.033457    0.025338
   12.400000    4.060388    4.045580    3.739118   -0.003825    0.036884   -0.006178
   12.500000    4.283410    4.227303    3.784146   -0.010190    0.000761   -0.010707
   12.600000    4.351471    4.375608    4.979143    0.000117   -0.048295    0.007940
   12.700000    4.767980    4.758148    4.855827    0.018483   -0.019425   -0.017125
   12.800000    4.395646    4.396034    4.627446    0.009277   -0.024065    0.010443
   12.900000    4.210204    4.171321    4.558556    0.002870   -0.062634    0.005445
   13.000000    4.620395    4.606965    4.499951   -0.013530   -0.028384   -0.011917
   13.100000    4.276550    4.256283    4.213604    0.001246    0.012788    0.007659
   13.200000    4.716468    4.735879    4.121557   -0.001676    0.013165    0.014419
   13.300000    4.401938    4.400160    3.492876   -0.020508   -0.014815   -0.010246
   13.400000    3.940906    4.006309    3.114332   -0.020754   -0.009946   -0.000793
   13.500000    3.547144    3.539979    3.803379   -0.000713    0.013926   -0.029386
   13.600000    3.281331    3.263091    3.311177   -0.001193    0.020939   -0.035559
   13.700000    3.884556    3.897757    3.657834    0.013487   -0.021936   -0.029886
   13.800000    4.629926    4.594879    4.405626    0.021713   -0.057208    0.039870
   13.900000    4.272333    4.250494    3.638767   -0.011254    0.020828   -0.003060
   14.000000    3.856835    3.867920    4.049714   -0.004071   -0.117936    0.048716
   14.100000    3.612381    3.581760    3.769201    0.009254    0.048270   -0.008333
   14.200000    3.211601    3.230256    3.312719   -0.012621    0.030582   -0.007086
   14.300000    3.359583    3.316839    3.433491    0.000277    0.023454   -0.039645
   14.400000    2.876221    2.835653    2.822285    0.030408    0.040610   -0.019152
   14.500000    2.518664    2.550447    2.516319    0.009769    0.019111   -0.002298
   15.000000    2.279185    2.251089    2.039479    0.005897   -0.005526    0.000320
   15.500000    2.009826    1.987138    1.946512   -0.004392    0.007691   -0.000779
   16.000000    1.329157    1.327983    1.691227   -0.004740   -0.016839    0.012935
   16.500000    1.218414    1.205316    1.277229   -0.001688    0.001620   -0.002410
   17.000000    1.021515    1.030586    0.997337   -0.004370   -0.000685   -0.001778
   17.500000    0.993372    0.983797    1.051614    0.004939   -0.000087    0.000573
   18.000000    1.017635    1.001590    0.874243   -0.005010    0.003604   -0.007889
   18.500000    0.870403    0.860965    0.856350    0.000207    0.003876    0.002687
   19.000000    0.749820    0.747200    0.727145    0.001169   -0.003996   -0.001429
   19.500000    0.828905    0.819025    0.723425   -0.007058   -0.006459   -0.002091
   20.000000    0.785332    0.788322    0.743820   -0.002912   -0.003974   -0.000240
   20.500000    0.633991    0.635858    0.659520   -0.003091    0.000864    0.000675
   21.000000    0.538347    0.539615    0.591187   -0.000851    0.002752    0.000091
   21.500000    0.430535    0.431833    0.384209   -0.000913   -0.002389    0.002954
```

Every transition under 30 eV was moved up by the 0.931 eV that brings the gap to HSE06's, with its dipole kept, and ε₁ was found again. That takes the mean static permittivity from 3.32 to 3.12, with principal values from 3.10 to 3.14.

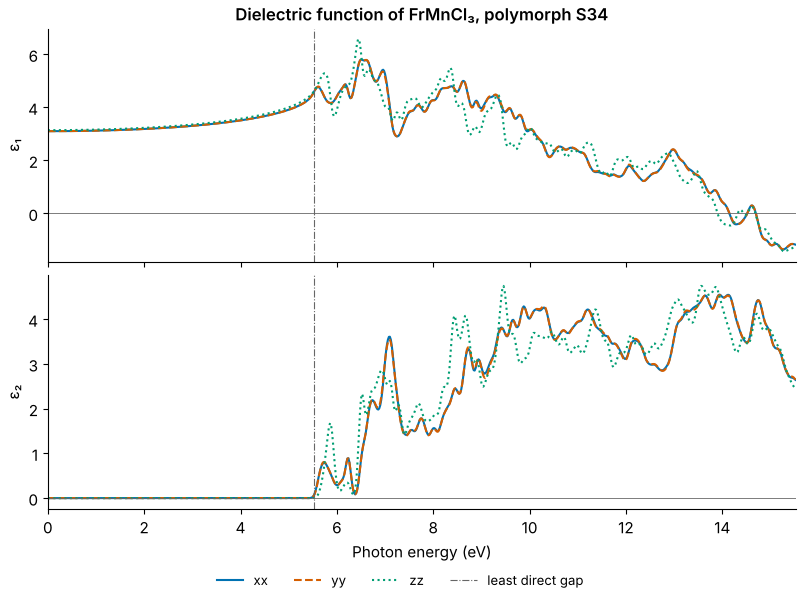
The real (top) and imaginary (bottom) diagonal parts of the dielectric tensor from independent transitions in r²SCAN+rVV10+U, moved up by 0.93 eV to HSE06's gap, smoothed by 0.05 eV.

The table gives the tensor that results, in the axes above, each value as a mean over 0.02 eV. The complex index is n + ik = √ε, the absorption coefficient is α = 4πk/λ, and the reflectance face on is |(√ε − 1)/(√ε + 1)|². In the table n, k and α are those of the mean of the tensor's diagonal, and R is the mean over its three principal polarisations.

| Energy (eV) | ε₁ xx | ε₁ yy | ε₁ zz | ε₁ xy | ε₁ xz | ε₁ yz | ε₂ xx | ε₂ yy | ε₂ zz | ε₂ xy | ε₂ xz | ε₂ yz | n | k | α (1/µm) | R (%) |
| --- | --- | --- | --- | --- | --- | --- | --- | --- | --- | --- | --- | --- | --- | --- | --- | --- |
| 0.0 | 3.10 | 3.10 | 3.14 | 0.00 | 0.00 | 0.00 | 0.00 | 0.00 | 0.00 | 0.00 | 0.00 | 0.00 | 1.765 | 0.000 | 0.00 | 7.7 |
| 0.5 | 3.11 | 3.11 | 3.15 | 0.00 | 0.00 | 0.00 | 0.00 | 0.00 | 0.00 | 0.00 | 0.00 | 0.00 | 1.767 | 0.000 | 0.00 | 7.7 |
| 1.0 | 3.12 | 3.12 | 3.16 | 0.00 | 0.00 | 0.00 | 0.00 | 0.00 | 0.00 | 0.00 | 0.00 | 0.00 | 1.771 | 0.000 | 0.00 | 7.7 |
| 1.5 | 3.15 | 3.15 | 3.19 | 0.00 | 0.00 | 0.00 | 0.00 | 0.00 | 0.00 | 0.00 | 0.00 | 0.00 | 1.778 | 0.000 | 0.00 | 7.8 |
| 2.0 | 3.19 | 3.19 | 3.23 | 0.00 | 0.00 | 0.00 | 0.00 | 0.00 | 0.00 | 0.00 | 0.00 | 0.00 | 1.789 | 0.000 | 0.00 | 8.0 |
| 2.5 | 3.24 | 3.24 | 3.28 | 0.00 | 0.00 | 0.00 | 0.00 | 0.00 | 0.00 | 0.00 | 0.00 | 0.00 | 1.803 | 0.000 | 0.00 | 8.2 |
| 3.0 | 3.31 | 3.30 | 3.35 | 0.00 | 0.00 | 0.00 | 0.00 | 0.00 | 0.00 | 0.00 | 0.00 | 0.00 | 1.822 | 0.000 | 0.00 | 8.5 |
| 3.5 | 3.39 | 3.39 | 3.45 | 0.00 | 0.00 | 0.00 | 0.00 | 0.00 | 0.00 | 0.00 | 0.00 | 0.00 | 1.847 | 0.000 | 0.00 | 8.8 |
| 4.0 | 3.51 | 3.51 | 3.57 | 0.00 | 0.00 | 0.00 | 0.00 | 0.00 | 0.00 | 0.00 | 0.00 | 0.00 | 1.879 | 0.000 | 0.00 | 9.3 |
| 4.5 | 3.67 | 3.67 | 3.74 | 0.00 | 0.00 | 0.00 | 0.00 | 0.00 | 0.00 | 0.00 | 0.00 | 0.00 | 1.922 | 0.000 | 0.00 | 10.0 |
| 4.6 | 3.71 | 3.71 | 3.78 | 0.00 | 0.00 | 0.00 | 0.00 | 0.00 | 0.00 | 0.00 | 0.00 | 0.00 | 1.933 | 0.000 | 0.00 | 10.1 |
| 4.7 | 3.75 | 3.75 | 3.83 | 0.00 | 0.00 | 0.00 | 0.00 | 0.00 | 0.00 | 0.00 | 0.00 | 0.00 | 1.944 | 0.000 | 0.00 | 10.3 |
| 4.8 | 3.80 | 3.80 | 3.88 | 0.00 | 0.00 | 0.00 | 0.00 | 0.00 | 0.00 | 0.00 | 0.00 | 0.00 | 1.956 | 0.000 | 0.00 | 10.5 |
| 4.9 | 3.85 | 3.85 | 3.94 | 0.00 | 0.00 | 0.00 | 0.00 | 0.00 | 0.00 | 0.00 | 0.00 | 0.00 | 1.970 | 0.000 | 0.00 | 10.7 |
| 5.0 | 3.91 | 3.91 | 4.00 | 0.00 | 0.00 | 0.00 | 0.00 | 0.00 | 0.00 | 0.00 | 0.00 | 0.00 | 1.985 | 0.000 | 0.00 | 10.9 |
| 5.1 | 3.98 | 3.98 | 4.07 | 0.00 | 0.00 | 0.00 | 0.00 | 0.00 | 0.00 | 0.00 | 0.00 | 0.00 | 2.002 | 0.000 | 0.00 | 11.1 |
| 5.2 | 4.05 | 4.05 | 4.15 | 0.00 | 0.00 | 0.00 | 0.00 | 0.00 | 0.00 | 0.00 | 0.00 | 0.00 | 2.021 | 0.000 | 0.00 | 11.4 |
| 5.3 | 4.15 | 4.15 | 4.25 | 0.00 | 0.00 | 0.00 | 0.00 | 0.00 | 0.00 | 0.00 | 0.00 | 0.00 | 2.045 | 0.000 | 0.00 | 11.8 |
| 5.4 | 4.27 | 4.27 | 4.37 | 0.00 | 0.00 | 0.00 | 0.00 | 0.00 | 0.00 | 0.00 | 0.00 | 0.00 | 2.074 | 0.000 | 0.00 | 12.2 |
| 5.5 | 4.47 | 4.46 | 4.53 | 0.00 | 0.00 | 0.00 | 0.00 | 0.00 | 0.00 | 0.00 | 0.00 | 0.00 | 2.119 | 0.000 | 0.00 | 12.9 |
| 5.6 | 4.90 | 4.90 | 4.82 | 0.00 | 0.00 | 0.00 | 0.35 | 0.29 | 0.01 | 0.00 | 0.00 | 0.00 | 2.209 | 0.049 | 2.80 | 14.2 |
| 5.7 | 4.56 | 4.57 | 5.28 | 0.00 | 0.01 | 0.00 | 0.82 | 0.88 | 0.41 | -0.01 | -0.01 | 0.00 | 2.197 | 0.160 | 9.23 | 14.3 |
| 5.8 | 4.15 | 4.15 | 5.38 | 0.01 | -0.01 | 0.01 | 0.76 | 0.74 | 1.22 | 0.01 | 0.03 | -0.01 | 2.145 | 0.211 | 12.39 | 13.6 |
| 5.9 | 4.06 | 4.05 | 3.17 | 0.00 | 0.00 | 0.01 | 0.50 | 0.51 | 1.93 | 0.00 | -0.03 | 0.03 | 1.955 | 0.250 | 14.94 | 11.6 |
| 6.0 | 4.40 | 4.39 | 3.90 | 0.00 | -0.01 | 0.00 | 0.26 | 0.26 | 0.21 | 0.00 | -0.01 | 0.00 | 2.058 | 0.059 | 3.59 | 12.0 |
| 6.1 | 4.66 | 4.66 | 4.65 | 0.00 | 0.02 | -0.01 | 0.54 | 0.53 | 0.15 | -0.01 | -0.01 | 0.00 | 2.160 | 0.094 | 5.80 | 13.6 |
| 6.2 | 5.57 | 5.57 | 4.92 | 0.01 | -0.01 | 0.01 | 0.57 | 0.57 | 0.24 | 0.04 | 0.02 | -0.01 | 2.315 | 0.099 | 6.24 | 15.8 |
| 6.3 | 4.18 | 4.18 | 4.97 | -0.01 | 0.02 | -0.01 | 0.15 | 0.16 | 0.05 | 0.01 | -0.01 | 0.01 | 2.108 | 0.028 | 1.80 | 12.7 |
| 6.4 | 5.11 | 5.11 | 6.00 | 0.00 | 0.03 | -0.01 | 0.00 | 0.00 | 0.00 | 0.00 | 0.00 | 0.00 | 2.325 | 0.001 | 0.03 | 15.8 |
| 6.5 | 6.10 | 6.08 | 6.16 | -0.02 | -0.03 | 0.03 | 1.21 | 1.21 | 4.02 | 0.01 | 0.35 | -0.16 | 2.510 | 0.428 | 28.21 | 20.1 |
| 6.6 | 5.79 | 5.79 | 5.08 | 0.00 | 0.02 | 0.02 | 1.10 | 1.09 | 1.18 | -0.01 | -0.11 | 0.07 | 2.368 | 0.237 | 15.84 | 16.9 |
| 6.7 | 5.36 | 5.34 | 5.39 | 0.00 | 0.07 | -0.06 | 2.22 | 2.24 | 2.53 | -0.01 | -0.07 | 0.09 | 2.367 | 0.492 | 33.44 | 18.2 |
| 6.8 | 4.72 | 4.75 | 5.02 | 0.01 | 0.04 | -0.03 | 2.11 | 2.15 | 2.30 | 0.01 | 0.02 | -0.03 | 2.251 | 0.486 | 33.50 | 16.7 |
| 6.9 | 5.18 | 5.19 | 4.60 | 0.00 | 0.01 | -0.11 | 2.07 | 2.13 | 3.10 | 0.03 | 0.03 | -0.01 | 2.295 | 0.530 | 37.04 | 17.7 |
| 7.0 | 5.79 | 5.59 | 3.62 | -0.08 | 0.01 | 0.02 | 3.33 | 3.37 | 2.66 | 0.02 | 0.03 | -0.07 | 2.334 | 0.669 | 47.44 | 19.2 |
| 7.1 | 4.27 | 4.27 | 4.66 | 0.02 | 0.00 | -0.06 | 3.98 | 3.94 | 3.34 | -0.02 | 0.02 | 0.00 | 2.256 | 0.832 | 59.88 | 20.2 |
| 7.2 | 3.10 | 3.16 | 3.80 | 0.02 | -0.04 | 0.05 | 2.48 | 2.50 | 1.44 | -0.02 | -0.01 | -0.01 | 1.914 | 0.558 | 40.74 | 13.3 |
| 7.3 | 2.93 | 2.94 | 3.61 | 0.02 | 0.02 | -0.03 | 1.71 | 1.68 | 2.58 | 0.02 | -0.03 | 0.02 | 1.856 | 0.537 | 39.70 | 12.0 |
| 7.4 | 3.42 | 3.44 | 4.05 | -0.01 | -0.01 | 0.00 | 1.47 | 1.45 | 1.11 | 0.00 | -0.01 | 0.01 | 1.938 | 0.347 | 26.00 | 11.5 |
| 7.5 | 3.92 | 3.97 | 4.25 | -0.01 | -0.02 | 0.00 | 1.46 | 1.46 | 1.69 | -0.01 | -0.01 | 0.00 | 2.046 | 0.376 | 28.59 | 13.1 |
| 7.6 | 3.74 | 3.74 | 4.31 | 0.00 | 0.00 | 0.01 | 1.37 | 1.39 | 1.84 | 0.03 | 0.00 | 0.00 | 2.018 | 0.380 | 29.25 | 12.7 |
| 7.7 | 4.16 | 4.15 | 4.09 | -0.01 | 0.00 | 0.00 | 1.70 | 1.69 | 2.26 | -0.01 | -0.01 | 0.07 | 2.082 | 0.452 | 35.29 | 14.2 |
| 7.8 | 3.70 | 3.70 | 4.03 | 0.00 | 0.00 | 0.02 | 1.77 | 1.77 | 1.76 | -0.01 | 0.01 | -0.07 | 2.001 | 0.442 | 34.92 | 13.0 |
| 7.9 | 3.99 | 4.00 | 4.38 | 0.01 | -0.02 | 0.02 | 1.20 | 1.17 | 1.63 | -0.01 | 0.02 | -0.02 | 2.056 | 0.325 | 26.00 | 12.9 |
| 8.0 | 4.28 | 4.20 | 4.74 | -0.03 | 0.00 | 0.01 | 1.60 | 1.58 | 1.56 | 0.00 | 0.00 | 0.00 | 2.132 | 0.371 | 30.05 | 14.3 |
| 8.1 | 4.38 | 4.40 | 4.70 | 0.00 | 0.00 | 0.01 | 1.29 | 1.29 | 1.55 | -0.01 | 0.01 | 0.00 | 2.144 | 0.321 | 26.39 | 14.1 |
| 8.2 | 4.60 | 4.62 | 4.91 | 0.01 | 0.00 | -0.01 | 1.87 | 1.88 | 2.98 | 0.01 | 0.03 | -0.02 | 2.228 | 0.503 | 41.84 | 16.5 |
| 8.3 | 4.67 | 4.68 | 5.22 | 0.00 | -0.06 | 0.09 | 2.17 | 2.16 | 2.46 | 0.01 | 0.00 | -0.02 | 2.259 | 0.500 | 42.10 | 16.9 |
| 8.4 | 4.90 | 4.94 | 5.99 | 0.00 | 0.01 | -0.03 | 2.43 | 2.44 | 4.44 | -0.02 | -0.03 | 0.04 | 2.387 | 0.650 | 55.32 | 19.6 |
| 8.5 | 4.39 | 4.37 | 3.65 | 0.00 | 0.04 | 0.01 | 2.37 | 2.40 | 3.29 | -0.02 | -0.02 | 0.02 | 2.129 | 0.630 | 54.32 | 16.6 |
| 8.6 | 5.07 | 5.11 | 4.17 | 0.00 | 0.00 | 0.02 | 2.38 | 2.37 | 3.59 | 0.00 | -0.01 | 0.03 | 2.272 | 0.613 | 53.41 | 18.2 |
| 8.7 | 4.42 | 4.45 | 2.60 | 0.04 | 0.07 | -0.10 | 3.51 | 3.56 | 4.58 | -0.02 | -0.05 | -0.03 | 2.153 | 0.902 | 79.54 | 20.5 |
| 8.8 | 3.55 | 3.53 | 2.85 | -0.02 | 0.02 | -0.02 | 3.16 | 3.22 | 3.03 | 0.03 | 0.05 | -0.09 | 1.984 | 0.791 | 70.54 | 16.7 |
| 8.9 | 4.69 | 4.68 | 3.48 | 0.00 | 0.03 | -0.09 | 3.20 | 3.28 | 3.63 | 0.00 | 0.02 | 0.03 | 2.206 | 0.763 | 68.83 | 18.9 |
| 9.0 | 3.75 | 3.69 | 3.10 | -0.01 | -0.01 | 0.04 | 2.77 | 2.75 | 2.30 | -0.04 | 0.01 | -0.06 | 1.986 | 0.656 | 59.84 | 15.0 |
| 9.1 | 4.14 | 4.16 | 3.87 | 0.01 | 0.00 | 0.01 | 2.89 | 2.51 | 2.76 | -0.03 | 0.01 | -0.04 | 2.114 | 0.643 | 59.27 | 16.4 |
| 9.2 | 4.24 | 4.28 | 3.79 | -0.01 | -0.01 | 0.02 | 3.20 | 3.17 | 2.88 | 0.00 | -0.04 | 0.05 | 2.149 | 0.717 | 66.86 | 17.6 |
| 9.3 | 4.60 | 4.59 | 4.56 | -0.01 | -0.01 | 0.04 | 3.33 | 3.28 | 3.05 | 0.00 | 0.00 | 0.00 | 2.257 | 0.714 | 67.31 | 18.8 |
| 9.4 | 4.03 | 4.11 | 4.61 | -0.01 | -0.02 | 0.01 | 3.72 | 3.66 | 3.98 | 0.01 | 0.00 | 0.04 | 2.229 | 0.849 | 80.86 | 20.0 |
| 9.5 | 3.67 | 3.69 | 2.33 | 0.00 | 0.01 | -0.03 | 3.53 | 3.54 | 4.40 | -0.03 | 0.01 | -0.02 | 2.029 | 0.942 | 90.67 | 19.7 |
| 9.6 | 4.25 | 4.27 | 2.77 | 0.02 | -0.01 | 0.02 | 3.72 | 3.76 | 3.45 | -0.01 | -0.01 | 0.02 | 2.121 | 0.858 | 83.53 | 19.2 |
| 9.7 | 3.32 | 3.34 | 2.15 | -0.01 | 0.02 | -0.02 | 3.64 | 3.63 | 3.67 | 0.00 | 0.02 | 0.00 | 1.952 | 0.934 | 91.84 | 18.8 |
| 9.8 | 3.85 | 3.86 | 2.71 | -0.01 | 0.00 | 0.00 | 3.74 | 3.73 | 2.83 | -0.01 | -0.01 | -0.02 | 2.044 | 0.839 | 83.35 | 17.9 |
| 9.9 | 3.13 | 3.15 | 2.89 | 0.02 | 0.01 | 0.01 | 4.35 | 4.33 | 3.02 | 0.01 | -0.01 | -0.02 | 2.001 | 0.975 | 97.84 | 19.5 |
| 10.0 | 3.30 | 3.31 | 3.47 | 0.02 | 0.00 | -0.01 | 3.81 | 3.83 | 3.07 | -0.01 | 0.02 | -0.01 | 2.032 | 0.879 | 89.06 | 18.5 |
| 10.1 | 3.02 | 3.05 | 2.74 | 0.01 | 0.04 | 0.04 | 4.24 | 4.25 | 3.74 | 0.00 | 0.00 | 0.00 | 1.996 | 1.022 | 104.62 | 20.3 |
| 10.2 | 2.73 | 2.75 | 2.82 | 0.00 | 0.07 | -0.08 | 4.17 | 4.22 | 3.72 | 0.02 | 0.00 | 0.00 | 1.957 | 1.031 | 106.59 | 20.2 |
| 10.3 | 2.58 | 2.58 | 2.67 | -0.04 | -0.04 | 0.03 | 4.45 | 4.50 | 3.67 | 0.01 | 0.01 | 0.00 | 1.944 | 1.081 | 112.86 | 20.9 |
| 10.4 | 2.01 | 1.99 | 2.67 | 0.00 | 0.00 | 0.02 | 3.93 | 3.91 | 3.48 | 0.00 | 0.00 | 0.05 | 1.817 | 1.038 | 109.38 | 19.5 |
| 10.5 | 2.29 | 2.30 | 2.14 | 0.00 | -0.01 | 0.00 | 3.47 | 3.45 | 3.55 | -0.01 | -0.02 | 0.02 | 1.787 | 0.977 | 103.93 | 18.0 |
| 10.6 | 2.53 | 2.53 | 2.31 | 0.02 | 0.01 | -0.01 | 3.62 | 3.60 | 3.38 | 0.01 | 0.00 | 0.05 | 1.838 | 0.961 | 103.28 | 18.1 |
| 10.7 | 2.49 | 2.49 | 2.47 | 0.01 | -0.01 | 0.00 | 3.77 | 3.81 | 3.67 | 0.01 | 0.01 | -0.03 | 1.869 | 1.004 | 108.86 | 19.1 |
| 10.8 | 2.43 | 2.43 | 2.03 | -0.01 | -0.01 | 0.02 | 3.51 | 3.47 | 2.91 | -0.02 | 0.00 | 0.01 | 1.777 | 0.929 | 101.65 | 17.1 |
| 10.9 | 2.36 | 2.39 | 2.24 | -0.01 | -0.01 | 0.01 | 3.80 | 3.80 | 3.25 | 0.03 | 0.02 | 0.00 | 1.821 | 0.992 | 109.61 | 18.5 |
| 11.0 | 2.34 | 2.36 | 2.11 | -0.01 | 0.02 | -0.06 | 4.03 | 4.05 | 3.74 | -0.04 | 0.00 | -0.03 | 1.846 | 1.067 | 118.99 | 20.1 |
| 11.1 | 2.30 | 2.30 | 2.38 | 0.00 | 0.01 | 0.00 | 3.92 | 3.89 | 3.17 | 0.01 | -0.01 | -0.02 | 1.825 | 1.002 | 112.77 | 18.7 |
| 11.2 | 1.95 | 1.92 | 2.65 | 0.03 | 0.01 | 0.03 | 4.32 | 4.35 | 3.48 | -0.01 | 0.01 | -0.01 | 1.839 | 1.101 | 124.96 | 20.8 |
| 11.3 | 1.67 | 1.66 | 2.75 | -0.01 | -0.02 | 0.03 | 4.13 | 4.08 | 4.09 | 0.00 | 0.01 | 0.01 | 1.817 | 1.129 | 129.28 | 21.3 |
| 11.4 | 1.62 | 1.67 | 1.80 | -0.02 | 0.01 | -0.03 | 3.68 | 3.67 | 4.31 | 0.00 | -0.02 | 0.01 | 1.723 | 1.128 | 130.36 | 20.6 |
| 11.5 | 1.49 | 1.49 | 1.38 | 0.00 | 0.02 | -0.01 | 3.71 | 3.75 | 3.67 | 0.00 | -0.01 | -0.04 | 1.649 | 1.124 | 131.07 | 20.4 |
| 11.6 | 1.65 | 1.62 | 1.81 | 0.05 | 0.01 | 0.06 | 3.57 | 3.62 | 3.58 | 0.00 | 0.02 | 0.06 | 1.682 | 1.067 | 125.44 | 19.3 |
| 11.7 | 1.43 | 1.42 | 1.39 | -0.02 | 0.00 | 0.00 | 3.22 | 3.21 | 2.73 | 0.01 | 0.01 | -0.01 | 1.546 | 0.988 | 117.11 | 17.0 |
| 11.8 | 1.31 | 1.26 | 2.16 | 0.02 | -0.01 | -0.02 | 3.42 | 3.40 | 2.92 | 0.00 | -0.03 | 0.04 | 1.610 | 1.009 | 120.62 | 18.0 |
| 11.9 | 1.34 | 1.32 | 1.87 | 0.00 | 0.01 | -0.02 | 3.26 | 3.25 | 3.28 | 0.00 | 0.00 | -0.02 | 1.597 | 1.021 | 123.18 | 18.1 |
| 12.0 | 1.60 | 1.62 | 1.97 | 0.01 | 0.00 | 0.04 | 3.00 | 2.96 | 3.25 | -0.02 | 0.00 | -0.02 | 1.621 | 0.947 | 115.22 | 16.5 |
| 12.1 | 1.80 | 1.83 | 1.98 | -0.02 | 0.00 | -0.02 | 3.58 | 3.61 | 3.93 | -0.01 | -0.03 | 0.08 | 1.735 | 1.068 | 131.03 | 19.5 |
| 12.2 | 1.59 | 1.61 | 1.74 | 0.01 | 0.02 | -0.03 | 3.51 | 3.57 | 3.32 | 0.00 | 0.02 | -0.01 | 1.655 | 1.046 | 129.39 | 18.7 |
| 12.3 | 1.34 | 1.33 | 1.75 | -0.01 | 0.00 | -0.01 | 3.45 | 3.44 | 3.54 | 0.01 | 0.00 | 0.00 | 1.619 | 1.073 | 133.72 | 19.2 |
| 12.4 | 1.20 | 1.21 | 1.70 | -0.01 | 0.01 | -0.02 | 3.08 | 3.07 | 3.06 | 0.00 | 0.01 | 0.00 | 1.538 | 0.998 | 125.46 | 17.4 |
| 12.5 | 1.38 | 1.37 | 1.88 | 0.00 | 0.02 | -0.04 | 3.05 | 3.08 | 3.35 | 0.00 | 0.00 | -0.01 | 1.590 | 0.993 | 125.79 | 17.4 |
| 12.6 | 1.53 | 1.52 | 1.80 | -0.02 | -0.02 | 0.04 | 3.09 | 3.11 | 3.76 | 0.00 | 0.00 | 0.02 | 1.630 | 1.019 | 130.11 | 18.0 |
| 12.7 | 1.67 | 1.64 | 2.20 | 0.00 | -0.01 | 0.00 | 2.85 | 2.88 | 3.36 | -0.01 | 0.00 | 0.02 | 1.640 | 0.924 | 118.91 | 16.2 |
| 12.8 | 1.98 | 1.96 | 2.26 | 0.01 | 0.00 | 0.00 | 2.86 | 2.83 | 3.56 | -0.01 | -0.02 | 0.00 | 1.700 | 0.906 | 117.56 | 16.1 |
| 12.9 | 2.25 | 2.28 | 2.35 | 0.00 | 0.03 | -0.03 | 2.94 | 2.94 | 3.86 | 0.00 | -0.02 | 0.02 | 1.770 | 0.917 | 119.94 | 16.8 |
| 13.0 | 2.47 | 2.48 | 1.86 | 0.00 | 0.04 | -0.02 | 3.56 | 3.55 | 4.16 | 0.02 | 0.02 | 0.01 | 1.825 | 1.029 | 135.63 | 19.3 |
| 13.1 | 1.97 | 1.99 | 1.33 | 0.01 | 0.01 | -0.04 | 3.98 | 3.98 | 4.47 | 0.00 | 0.03 | -0.01 | 1.770 | 1.170 | 155.33 | 21.8 |
| 13.2 | 2.04 | 2.03 | 1.27 | 0.00 | -0.01 | 0.03 | 4.12 | 4.16 | 4.25 | 0.01 | 0.03 | -0.01 | 1.777 | 1.175 | 157.17 | 21.9 |
| 13.3 | 1.63 | 1.56 | 1.05 | 0.00 | -0.02 | -0.03 | 4.10 | 4.14 | 3.95 | -0.01 | 0.01 | 0.05 | 1.691 | 1.202 | 161.98 | 22.2 |
| 13.4 | 1.53 | 1.48 | 1.28 | 0.01 | -0.01 | -0.06 | 4.32 | 4.24 | 3.89 | -0.01 | 0.01 | -0.02 | 1.706 | 1.216 | 165.20 | 22.5 |
| 13.5 | 1.42 | 1.48 | 1.82 | 0.02 | -0.01 | -0.03 | 4.38 | 4.34 | 4.69 | -0.01 | 0.01 | -0.07 | 1.777 | 1.258 | 172.10 | 23.5 |
| 13.6 | 1.36 | 1.33 | 0.94 | -0.03 | -0.02 | 0.01 | 4.51 | 4.50 | 4.67 | 0.01 | 0.02 | 0.03 | 1.722 | 1.325 | 182.64 | 24.9 |
| 13.7 | 0.77 | 0.80 | 0.77 | 0.02 | 0.02 | -0.01 | 4.51 | 4.55 | 4.57 | 0.01 | 0.00 | -0.02 | 1.642 | 1.383 | 192.09 | 26.2 |
| 13.8 | 0.82 | 0.80 | 0.60 | 0.00 | -0.01 | -0.01 | 4.02 | 4.00 | 4.48 | 0.00 | 0.01 | -0.04 | 1.577 | 1.322 | 184.85 | 24.8 |
| 13.9 | 0.84 | 0.84 | -0.18 | 0.00 | -0.01 | 0.03 | 4.57 | 4.57 | 4.71 | 0.00 | -0.02 | -0.02 | 1.604 | 1.439 | 202.72 | 27.7 |
| 14.0 | 0.33 | 0.34 | -0.30 | -0.01 | -0.01 | 0.05 | 4.44 | 4.45 | 4.31 | 0.01 | 0.02 | 0.02 | 1.505 | 1.463 | 207.58 | 28.6 |
| 14.1 | 0.18 | 0.18 | -0.38 | 0.01 | -0.01 | 0.00 | 4.51 | 4.49 | 3.77 | 0.00 | 0.00 | 0.02 | 1.458 | 1.460 | 208.69 | 28.8 |
| 14.2 | -0.29 | -0.25 | -0.53 | -0.02 | 0.00 | -0.02 | 4.46 | 4.42 | 3.48 | 0.02 | -0.01 | 0.01 | 1.374 | 1.499 | 215.80 | 30.4 |
| 14.3 | -0.35 | -0.33 | -0.15 | 0.00 | -0.02 | 0.03 | 3.90 | 3.93 | 3.08 | 0.00 | 0.01 | -0.05 | 1.298 | 1.401 | 202.99 | 28.2 |
| 14.4 | -0.35 | -0.36 | 0.21 | 0.00 | -0.02 | 0.00 | 3.55 | 3.54 | 3.72 | 0.01 | -0.02 | 0.02 | 1.311 | 1.374 | 200.51 | 27.6 |
| 14.5 | -0.17 | -0.20 | -0.16 | 0.00 | 0.00 | 0.00 | 3.47 | 3.45 | 3.42 | 0.01 | -0.04 | 0.02 | 1.280 | 1.347 | 197.94 | 27.0 |
| 14.6 | 0.44 | 0.45 | 0.35 | 0.01 | 0.03 | -0.04 | 3.68 | 3.68 | 3.55 | 0.01 | -0.02 | 0.00 | 1.428 | 1.275 | 188.61 | 24.0 |
| 14.7 | 0.06 | 0.06 | 0.01 | -0.02 | 0.04 | 0.03 | 4.41 | 4.36 | 4.21 | -0.02 | 0.02 | -0.10 | 1.478 | 1.463 | 218.01 | 28.6 |
| 14.8 | -0.79 | -0.79 | -0.65 | 0.00 | 0.01 | -0.02 | 4.42 | 4.46 | 3.78 | -0.03 | 0.01 | 0.05 | 1.331 | 1.585 | 237.72 | 33.0 |
| 14.9 | -0.90 | -0.91 | -0.45 | -0.01 | 0.02 | -0.02 | 3.76 | 3.75 | 3.67 | 0.01 | 0.04 | -0.05 | 1.234 | 1.509 | 227.91 | 32.1 |
| 15.0 | -1.27 | -1.27 | -0.91 | 0.00 | -0.02 | 0.05 | 3.65 | 3.64 | 3.73 | 0.00 | -0.01 | 0.03 | 1.162 | 1.581 | 240.40 | 35.3 |
| 15.1 | -1.07 | -1.04 | -1.15 | 0.00 | -0.02 | 0.01 | 3.35 | 3.38 | 3.54 | -0.01 | 0.00 | 0.05 | 1.119 | 1.529 | 234.08 | 34.5 |
| 15.2 | -1.29 | -1.30 | -1.04 | 0.02 | -0.01 | -0.01 | 3.37 | 3.34 | 3.35 | -0.01 | 0.00 | -0.06 | 1.085 | 1.545 | 238.05 | 35.6 |
| 15.3 | -1.34 | -1.34 | -1.46 | 0.01 | -0.01 | 0.03 | 2.84 | 2.89 | 2.81 | 0.00 | 0.01 | 0.03 | 0.945 | 1.507 | 233.62 | 37.6 |
| 15.4 | -1.21 | -1.18 | -1.42 | 0.00 | 0.01 | -0.03 | 2.57 | 2.58 | 2.66 | 0.01 | -0.02 | 0.05 | 0.903 | 1.444 | 225.32 | 36.7 |
| 15.5 | -1.20 | -1.23 | -1.27 | -0.02 | 0.01 | -0.04 | 2.67 | 2.67 | 2.47 | 0.01 | 0.00 | -0.01 | 0.908 | 1.435 | 225.47 | 36.3 |
| 16.0 | -0.87 | -0.88 | -0.55 | -0.01 | -0.01 | 0.05 | 2.20 | 2.21 | 2.40 | 0.01 | 0.01 | 0.02 | 0.903 | 1.257 | 203.82 | 30.7 |
| 16.5 | -1.33 | -1.31 | -1.23 | 0.00 | 0.01 | -0.02 | 1.85 | 1.84 | 1.83 | 0.00 | 0.01 | 0.02 | 0.691 | 1.331 | 222.53 | 40.3 |
| 17.0 | -0.94 | -0.94 | -1.02 | 0.00 | -0.01 | -0.01 | 1.18 | 1.17 | 1.53 | 0.00 | 0.00 | 0.00 | 0.569 | 1.135 | 195.58 | 39.5 |
| 17.5 | -0.80 | -0.80 | -0.84 | 0.00 | 0.01 | 0.00 | 1.17 | 1.17 | 1.18 | 0.00 | 0.01 | 0.00 | 0.555 | 1.059 | 187.86 | 37.3 |
| 18.0 | -0.56 | -0.56 | -0.42 | 0.00 | 0.00 | 0.00 | 0.97 | 0.97 | 1.06 | 0.00 | 0.00 | 0.00 | 0.553 | 0.906 | 165.28 | 31.7 |
| 18.5 | -0.29 | -0.29 | -0.15 | 0.00 | 0.00 | 0.01 | 0.96 | 0.96 | 1.16 | 0.00 | 0.00 | 0.02 | 0.637 | 0.807 | 151.27 | 23.8 |
| 19.0 | -0.20 | -0.20 | -0.10 | 0.00 | 0.02 | 0.00 | 1.00 | 0.99 | 1.47 | 0.00 | -0.01 | -0.03 | 0.707 | 0.817 | 157.38 | 21.6 |
| 19.5 | -0.34 | -0.34 | -0.43 | 0.01 | 0.00 | 0.00 | 0.82 | 0.82 | 0.86 | 0.00 | 0.00 | 0.00 | 0.522 | 0.801 | 158.28 | 29.4 |
| 20.0 | -0.14 | -0.14 | -0.20 | 0.00 | 0.00 | 0.00 | 0.77 | 0.77 | 0.78 | 0.00 | 0.00 | 0.00 | 0.562 | 0.690 | 139.83 | 22.9 |
| 20.5 | -0.16 | -0.14 | -0.21 | 0.00 | 0.01 | 0.01 | 0.88 | 0.88 | 0.79 | 0.00 | 0.00 | 0.00 | 0.589 | 0.720 | 149.55 | 22.6 |
| 21.0 | -0.17 | -0.18 | -0.26 | 0.00 | 0.00 | 0.00 | 0.89 | 0.87 | 0.76 | 0.00 | 0.00 | -0.01 | 0.575 | 0.729 | 155.21 | 23.8 |
| 21.5 | -0.28 | -0.27 | -0.23 | 0.00 | 0.00 | 0.00 | 0.63 | 0.62 | 0.63 | 0.00 | 0.00 | 0.00 | 0.458 | 0.686 | 149.43 | 29.5 |
| 22.0 | -0.27 | -0.27 | -0.21 | 0.00 | 0.00 | 0.00 | 0.46 | 0.47 | 0.58 | 0.00 | 0.00 | 0.00 | 0.395 | 0.639 | 142.55 | 33.2 |
| 22.5 | -0.19 | -0.19 | -0.23 | 0.00 | 0.00 | 0.00 | 0.40 | 0.40 | 0.39 | 0.00 | 0.00 | 0.00 | 0.351 | 0.569 | 129.71 | 34.6 |

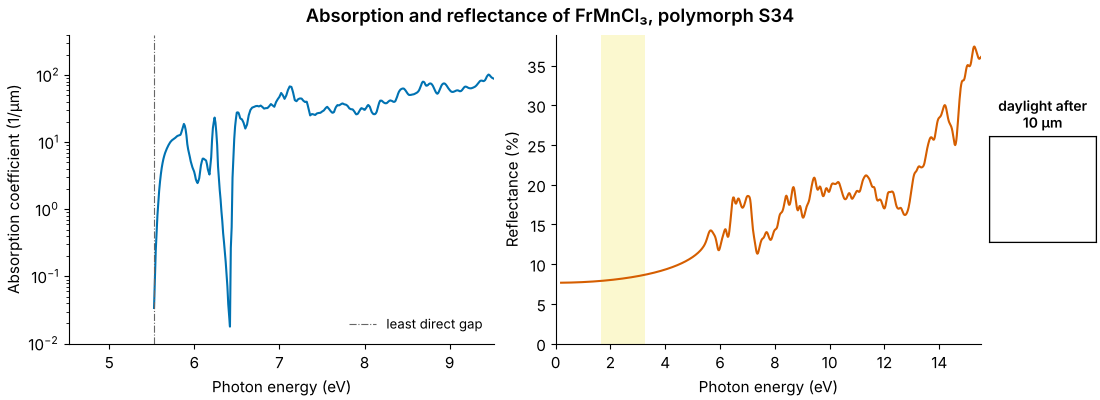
The absorption coefficient of the mean permittivity (left), and the reflectance face on as a mean over polarisations, smoothed by 0.05 eV (middle), moved up by 0.93 eV to HSE06's gap. Yellow marks the visible range. The square is the colour of daylight after 10 µm of the crystal, with no loss to reflection.

Daylight that has passed 10 µm of the crystal has the CIELAB coordinates L* 100, a* 0, b* 0, which is colourless. With no shift it has L* 100, a* 0, b* 0, which is colourless. Daylight and the eye are the CIE's standards, D65 and the observer of 1931.

These are the most prominent peaks of the mean ε₂ between bands below 16 eV, after smoothing by 0.1 eV. The shares are those of the transitions within 0.25 eV of each, by the shells on which they start and end.

| Energy (eV) | ε₂ | Largest shares |
| --- | --- | --- |
| 5.82 | 0.79 | Mn d → Mn d 60% and Cl p → Mn d 35% |
| 7.08 | 2.94 | Cl p → Mn d 53% and Mn d → Mn d 23% |
| 8.72 | 3.26 | Cl p → Mn d 21%, Mn d → Mn d 12% and Cl p → Fr d 12% |
| 10.20 | 4.01 | Cl p → Fr d 23%, Mn d → Fr d 12% and Cl p → Cl p 9% |
| 13.64 | 4.49 | Fr p → Fr d 16%, Cl p → Fr d 15% and Mn d → Fr d 9% |
| 14.76 | 4.12 | Fr p → Fr d 26% and Cl p → Fr d 12% |

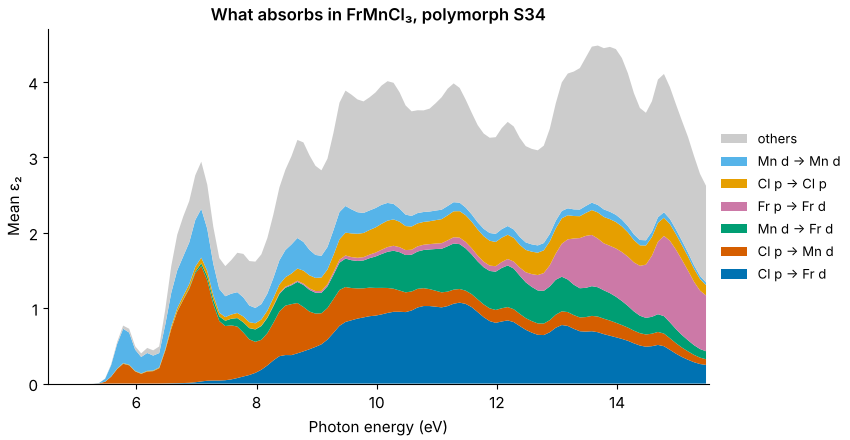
The mean ε₂, moved up by 0.93 eV to HSE06's gap, smoothed by 0.1 eV and split by the shells on which its transitions start and end. The shares are those at the coarser mesh's points, by the states' weights in the atoms' spheres.

#### Energy loss and films

A fast electron loses energy in proportion to −Im(1/ε), which peaks at a plasmon, where ε₁ passes through zero. A peak at which ε₁ stays far from zero comes from transitions between bands, and the main plasmon can lie above the range shown. Local fields, which are left out, move such peaks, and transitions above 30 eV count here only by their static part. The curve is highest near the end of its range, and isn't reliable there, since local fields can damp such a rise strongly and the calculated bands are running out.

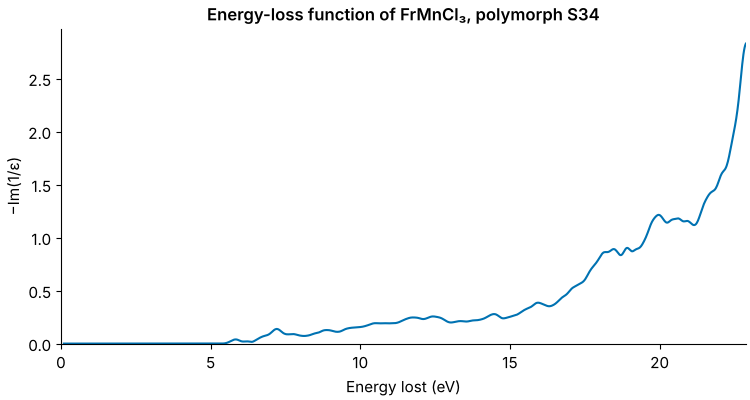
The loss function of the mean permittivity, as fast electrons would see it at small angles, moved up by 0.93 eV to HSE06's gap, smoothed by 0.1 eV.

A free-standing film of thickness d passes the share |(1 − r²) e^(iδ) / (1 − r² e^(2iδ))|² of the light, with r = (√ε − 1)/(√ε + 1) and δ = 2π √ε d/λ. The table gives it in %, for the mean permittivity.

| Wavelength (nm) | 50 nm | 200 nm | 1000 nm |
| --- | --- | --- | --- |
| 193 | 67.5 | 95.7 | 73.5 |
| 248 | 84.1 | 83.9 | 100.0 |
| 355 | 70.2 | 97.4 | 72.1 |
| 405 | 71.5 | 87.9 | 99.9 |
| 486 | 75.1 | 71.9 | 72.9 |
| 589 | 79.8 | 86.9 | 97.5 |
| 656 | 82.4 | 97.2 | 73.2 |
| 1064 | 91.6 | 78.5 | 78.5 |
| 1550 | 95.7 | 73.8 | 82.1 |
| 2500 | 98.3 | 82.2 | 75.0 |

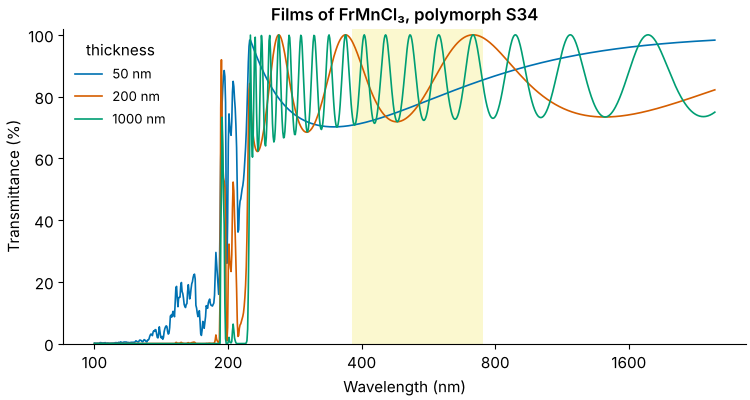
The transmittance of free-standing films of fine grains, with their interference fringes, moved up by 0.93 eV to HSE06's gap. Yellow marks the visible range.

#### Refractive index

Under the gap the principal indices are the roots of the tensor's eigenvalues, and the birefringence is the greatest less the least. The lattice's part, which lowers the index in the infrared, is left out.

| Wavelength (nm) | Least | Middle | Greatest | Mean | Birefringence |
| --- | --- | --- | --- | --- | --- |
| 248 | 1.977 | 1.978 | 2.000 | 1.985 | 0.023 |
| 355 | 1.841 | 1.842 | 1.856 | 1.846 | 0.015 |
| 405 | 1.820 | 1.821 | 1.834 | 1.825 | 0.014 |
| 486 | 1.801 | 1.801 | 1.813 | 1.805 | 0.013 |
| 589 | 1.787 | 1.788 | 1.799 | 1.792 | 0.012 |
| 656 | 1.782 | 1.782 | 1.794 | 1.786 | 0.012 |
| 1064 | 1.769 | 1.769 | 1.780 | 1.773 | 0.011 |
| 1550 | 1.765 | 1.765 | 1.776 | 1.769 | 0.011 |
| 2500 | 1.763 | 1.763 | 1.774 | 1.767 | 0.011 |
| 5000 | 1.762 | 1.762 | 1.773 | 1.765 | 0.011 |

The Abbe number is (n₅₈₉ − 1)/(n₄₈₆ − n₆₅₆) = 0.7916/0.01881 = 42. Infrared phonons and excitons, which are missing, would both lower it.

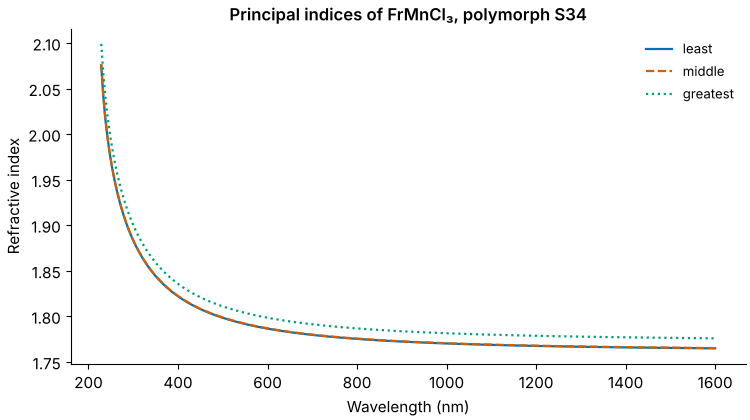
The three principal refractive indices where the crystal doesn't absorb by direct transitions, moved up by 0.93 eV to HSE06's gap. The lattice's part is left out.

Up to 4.14 eV the mean permittivity fits Sellmeier's form n² = 1.8058 + 1.3102 λ²/(λ² − 0.02306), with λ in µm, and misses by 2.9e-04 as a root mean square. From it come the group index, n − λ dn/dλ, and the dispersion of the group velocity, λ³/(2πc²) d²n/dλ². The lattice's part, which turns the dispersion negative in the infrared, is left out.

| Wavelength (nm) | Index | Group index | Dispersion (fs²/mm) |
| --- | --- | --- | --- |
| 355 | 1.847 | 2.041 | 464 |
| 405 | 1.825 | 1.962 | 351 |
| 486 | 1.805 | 1.892 | 254 |
| 589 | 1.791 | 1.847 | 189 |
| 656 | 1.786 | 1.830 | 163 |
| 1064 | 1.773 | 1.789 | 91 |
| 1550 | 1.769 | 1.776 | 60 |
| 2500 | 1.767 | 1.769 | 37 |

#### Error bars

Each value was found again from the coarser mesh's spectrum, and with the gap raised by its own error bar. Its error bar is the root of the sum of the two changes' squares. That covers the sampling of the Brillouin zone alone. The last column has each value with r²SCAN+rVV10+U's own gap, and so shows how much it hangs on the functional. Neither covers excitons, local fields or the lattice's motion.

|  | Finer mesh | Coarser mesh | Gap raised by its error bar | ± | With no shift |
| --- | --- | --- | --- | --- | --- |
| Mean electronic permittivity after the shift | 3.116 | 3.155 | 3.105 | 0.041 | 3.317 |
| Least principal permittivity | 3.103 | 3.137 | 3.092 | 0.036 | 3.301 |
| Greatest principal permittivity | 3.141 | 3.187 | 3.130 | 0.047 | 3.347 |
| Mean index at 589 nm | 1.7916 | 1.8032 | 1.7881 | 0.0121 | 1.8578 |
| Birefringence at 589 nm without local fields | 0.0120 | 0.0157 | 0.0119 | 0.0037 | 0.0142 |
| Abbe number | 42.1 | 41.8 | 42.7 | 0.7 | 32.0 |
| Energy at which absorption first reaches 1 per µm (eV) | 5.571 | 5.538 | 5.626 | 0.064 | 4.646 |
| Absorption 0.5 eV above the least direct gap (1/µm) | 2.61 | 2.05 | 2.53 | 0.57 | 2.06 |
| Absorption 1 eV above the least direct gap (1/µm) | 25.89 | 11.10 | 25.24 | 14.80 | 20.94 |
| Reflectance at 589 nm (%) | 8.04 | 8.21 | 7.99 | 0.18 | 9.01 |

The error bar of HSE06's gaps is the 0.0549 eV between its two meshes, and covers the mesh alone.

#### Limits

The shift rests on HSE06. Another hybrid can give another gap, which the error bars don't cover.

Local fields differ between the axes, so they can change the birefringence by far more than its error bar here. A self-consistent response to a field includes them, and this spectrum doesn't.

Transitions within an open shell (d–d or f–f), which are weak but can set a crystal's colour, aren't described by independent electrons. Nor are the multiplets and the pull of a hole left in such a shell, so an edge that starts on one is rough.



Further known sources of error: the limited number of empty bands.

## Carrier masses of FrMnCl3 (S34)

The bands are VASP's, in r²SCAN, with a Hubbard U where the polymorph has one.

The values are those of state S34, which stands for the polymorph.

### The bands

The cell, in Å, is the one relaxed in r²SCAN+rVV10, with 20 atoms. Tensors below are in its Cartesian frame, directions in square brackets are the nearest short multiples of its vectors, within 8°, and k-points are fractions of its reciprocal vectors.

```
    7.2993     0.0007    -0.0061
    3.6490     6.3192    -0.0104
    0.0056    -0.0094    12.0002
```

The density was found in r²SCAN+U without spin–orbit coupling, in VASP, with plane waves to 500 eV on a 4×4×2 mesh. rVV10, which serves the forces, is left out. U − J is 1.6 eV on Mn d, as fixed by matching HSE06's moment in this compound. The moments were started opposed, as in the lowest of the calculated orders, and the cell ended with 0.0 μB. That state is kept at every temperature.

VASP printed these iterations, with the energy, its change and the residuals:

```
       N       E                     dE             d eps       ncg     rms          rms(c)
DAV:   1     0.266614751896E+04    0.26661E+04   -0.73631E+04 10360   0.156E+03
DAV:   2     0.164124260462E+03   -0.25020E+04   -0.23938E+04 15224   0.909E+02
DAV:   3    -0.388545044057E+03   -0.55267E+03   -0.52043E+03 17840   0.474E+02
DAV:   4    -0.470685948033E+03   -0.82141E+02   -0.80483E+02 17848   0.252E+02
DAV:   5    -0.478656119505E+03   -0.79702E+01   -0.78413E+01 17744   0.943E+01
DAV:   6    -0.479856334528E+03   -0.12002E+01   -0.11801E+01 17552   0.269E+01    0.254E+01
DAV:   7    -0.425929589454E+03    0.53927E+02   -0.48188E+01 15736   0.779E+01    0.104E+01
DAV:   8    -0.424942489810E+03    0.98710E+00   -0.12070E+01 17664   0.325E+01    0.750E+00
DAV:   9    -0.424499323343E+03    0.44317E+00   -0.34142E+00 16624   0.234E+01    0.466E+00
DAV:  10    -0.424482401530E+03    0.16922E-01   -0.10402E+00 16800   0.938E+00    0.303E+00
DAV:  11    -0.424545825024E+03   -0.63423E-01   -0.41911E-01 13040   0.126E+01    0.867E-01
DAV:  12    -0.424535279415E+03    0.10546E-01   -0.75310E-02 15000   0.418E+00    0.665E-01
DAV:  13    -0.424537899440E+03   -0.26200E-02   -0.31482E-02 16960   0.107E+00    0.256E-01
DAV:  14    -0.424538799356E+03   -0.89992E-03   -0.46977E-03 16512   0.580E-01    0.193E-01
DAV:  15    -0.424538635980E+03    0.16338E-03   -0.93744E-04 12680   0.328E-01    0.128E-01
DAV:  16    -0.424537932671E+03    0.70331E-03   -0.89536E-04 14168   0.203E-01    0.374E-02
DAV:  17    -0.424537922787E+03    0.98840E-05   -0.50257E-05  7344   0.158E-01    0.292E-02
DAV:  18    -0.424537947587E+03   -0.24799E-04   -0.80076E-05  7952   0.108E-01    0.134E-02
DAV:  19    -0.424537970254E+03   -0.22667E-04   -0.35348E-05  7328   0.111E-01    0.801E-03
DAV:  20    -0.424537982710E+03   -0.12456E-04   -0.34306E-05  7208   0.862E-02    0.566E-03
DAV:  21    -0.424537989225E+03   -0.65150E-05   -0.24803E-05  7200   0.956E-02    0.512E-03
DAV:  22    -0.424537992310E+03   -0.30845E-05   -0.17882E-05  6880   0.695E-02
   1 F= -.42453799E+03 E0= -.42453799E+03  d E =-.164053E-32  mag=    -0.0000
```

Transport needs the bands' slopes within a few kT of each edge, which a uniform mesh smooths over where a valley is narrow. So the levels were found on an 8×8×4 mesh, and its spacing was then halved, up to three times, wherever a band bends sharply near an edge. That gave 140 distinct k-points, 132 of them on the uniform mesh. 30 valence and 24 conduction levels come within 1.2 eV of the edges, and BoltzTraP2 fitted each by a Fourier series that reaches 93 Å in real space. The density, the levels and the fit took 3149 s on 16 CPUs (AMD EPYC).

These are the levels in eV that VASP returned at those k-points, beginning with the nearest to either edge. V1 is the highest valence level and C1 the lowest conduction level.

| k | V3 | V2 | V1 | C1 | C2 | C3 |
| --- | --- | --- | --- | --- | --- | --- |
| (0, 0, 0) | 1.2729 | 1.2748 | 1.2786 | 5.8911 | 5.8927 | 5.9074 |
| (0, 0, 0.125) | 1.2664 | 1.2683 | 1.2721 | 5.8913 | 5.8930 | 5.9065 |
| (0, 0, 0.25) | 1.2478 | 1.2500 | 1.2537 | 5.8915 | 5.8936 | 5.9041 |
| (0, 0, 0.5) | 1.1892 | 1.1958 | 1.2015 | 5.8921 | 5.8956 | 5.8996 |
| (0, 0.062, 0) | 1.2616 | 1.2730 | 1.2769 | 5.8964 | 5.8980 | 5.9116 |
| (0.062, 0.062, 0) | 1.2626 | 1.2718 | 1.2762 | 5.8963 | 5.8980 | 5.9116 |
| (0, 0.125, 0) | 1.2285 | 1.2698 | 1.2737 | 5.9090 | 5.9106 | 5.9227 |
| (0.062, 0, 0) | 1.2665 | 1.2720 | 1.2735 | 5.8964 | 5.8980 | 5.9116 |
| (0, 0.062, −0.125) | 1.2549 | 1.2665 | 1.2704 | 5.8965 | 5.8982 | 5.9109 |
| (0.062, 0, −0.125) | 1.2601 | 1.2655 | 1.2671 | 5.8965 | 5.8984 | 5.9107 |
| (0.062, 0.062, −0.125) | 1.2560 | 1.2653 | 1.2698 | 5.8965 | 5.8983 | 5.9107 |
| (0.062, 0, 0.125) | 1.2598 | 1.2656 | 1.2671 | 5.8966 | 5.8983 | 5.9109 |
| (0.125, 0.125, 0) | 1.2296 | 1.2687 | 1.2728 | 5.9088 | 5.9107 | 5.9225 |
| (0.125, 0, 0) | 1.2333 | 1.2689 | 1.2704 | 5.9091 | 5.9108 | 5.9226 |
| (0, 0.25, 0) | 1.1255 | 1.2595 | 1.2635 | 5.9319 | 5.9325 | 5.9570 |
| (0.25, 0.25, 0) | 1.1270 | 1.2585 | 1.2625 | 5.9321 | 5.9322 | 5.9572 |
| (0.25, 0, 0) | 1.1302 | 1.2588 | 1.2603 | 5.9321 | 5.9330 | 5.9570 |
| (0.125, 0.125, −0.25) | 1.2034 | 1.2444 | 1.2491 | 5.9094 | 5.9119 | 5.9204 |
| (0.125, 0.125, 0.25) | 1.2035 | 1.2444 | 1.2490 | 5.9095 | 5.9117 | 5.9205 |
| (0, 0.125, 0.25) | 1.2024 | 1.2458 | 1.2497 | 5.9096 | 5.9117 | 5.9205 |
| (0, 0.125, −0.25) | 1.2021 | 1.2458 | 1.2496 | 5.9096 | 5.9117 | 5.9206 |
| (0.125, 0, −0.25) | 1.2078 | 1.2449 | 1.2467 | 5.9097 | 5.9123 | 5.9202 |
| (0.125, 0, 0.25) | 1.2066 | 1.2448 | 1.2467 | 5.9099 | 5.9117 | 5.9207 |
| (0.125, 0.125, 0.5) | 1.1831 | 1.1844 | 1.1972 | 5.9101 | 5.9136 | 5.9176 |
| (0, 0.125, 0.5) | 1.1855 | 1.1860 | 1.1990 | 5.9103 | 5.9135 | 5.9177 |
| (0.125, 0, 0.5) | 1.1794 | 1.1888 | 1.1950 | 5.9105 | 5.9139 | 5.9175 |
| (0.125, 0.25, 0) | 1.1672 | 1.2511 | 1.2568 | 5.9339 | 5.9361 | 5.9420 |
| (0.125, −0.125, 0) | 1.1693 | 1.2529 | 1.2533 | 5.9347 | 5.9363 | 5.9421 |
| (0, 0.375, 0) | 1.1151 | 1.2479 | 1.2521 | 5.9428 | 5.9432 | 5.9736 |
| (0.25, 0.125, 0) | 1.1703 | 1.2517 | 1.2521 | 5.9342 | 5.9366 | 5.9418 |
| (0.375, 0.375, 0) | 1.1172 | 1.2469 | 1.2509 | 5.9426 | 5.9433 | 5.9729 |
| (0.375, 0, 0) | 1.1147 | 1.2472 | 1.2487 | 5.9431 | 5.9437 | 5.9740 |
| (0, 0.5, 0) | 1.1224 | 1.2423 | 1.2466 | 5.9464 | 5.9468 | 5.9768 |
| (0.5, 0.5, 0) | 1.1246 | 1.2414 | 1.2453 | 5.9461 | 5.9470 | 5.9759 |
| (0.5, 0, 0) | 1.1221 | 1.2416 | 1.2432 | 5.9467 | 5.9473 | 5.9772 |
| (0, 0.25, 0.25) | 1.1272 | 1.2384 | 1.2426 | 5.9343 | 5.9349 | 5.9503 |
| (0, 0.25, −0.25) | 1.1273 | 1.2385 | 1.2425 | 5.9341 | 5.9352 | 5.9500 |
| (0.25, 0.25, −0.25) | 1.1291 | 1.2372 | 1.2418 | 5.9342 | 5.9351 | 5.9504 |
| (0.25, 0.25, 0.25) | 1.1291 | 1.2372 | 1.2416 | 5.9340 | 5.9349 | 5.9501 |
| (0.25, 0, 0.25) | 1.1262 | 1.2376 | 1.2395 | 5.9347 | 5.9353 | 5.9502 |
| (0.25, 0, −0.25) | 1.1263 | 1.2377 | 1.2395 | 5.9341 | 5.9358 | 5.9505 |
| (0.125, 0.25, 0.25) | 1.1438 | 1.2304 | 1.2370 | 5.9345 | 5.9368 | 5.9423 |
| (0.125, 0.25, −0.25) | 1.1434 | 1.2310 | 1.2365 | 5.9344 | 5.9370 | 5.9423 |
| (0.25, 0.125, −0.25) | 1.1462 | 1.2317 | 1.2323 | 5.9345 | 5.9379 | 5.9418 |
| (0, 0.375, 0.25) | 1.1376 | 1.2305 | 1.2350 | 5.9465 | 5.9466 | 5.9639 |
| (0, 0.375, −0.25) | 1.1375 | 1.2306 | 1.2350 | 5.9459 | 5.9470 | 5.9636 |
| (0.125, −0.125, −0.25) | 1.1463 | 1.2330 | 1.2333 | 5.9349 | 5.9377 | 5.9420 |
| (0.25, 0.125, 0.25) | 1.1462 | 1.2311 | 1.2316 | 5.9349 | 5.9371 | 5.9421 |
| (0.125, 0.25, 0.5) | 1.1736 | 1.1802 | 1.1936 | 5.9352 | 5.9381 | 5.9424 |
| (0.125, −0.125, 0.25) | 1.1462 | 1.2323 | 1.2329 | 5.9352 | 5.9369 | 5.9425 |
| (0.25, 0.125, 0.5) | 1.1732 | 1.1836 | 1.1838 | 5.9354 | 5.9389 | 5.9419 |
| (0.375, 0.375, −0.25) | 1.1394 | 1.2295 | 1.2340 | 5.9465 | 5.9468 | 5.9642 |
| (0.125, −0.125, 0.5) | 1.1730 | 1.1857 | 1.1866 | 5.9357 | 5.9387 | 5.9421 |
| (0.375, 0.375, 0.25) | 1.1393 | 1.2295 | 1.2339 | 5.9461 | 5.9466 | 5.9636 |
| (0.25, 0.25, 0.5) | 1.1824 | 1.1838 | 1.1964 | 5.9373 | 5.9408 | 5.9439 |
| (0, 0.25, 0.5) | 1.1849 | 1.1850 | 1.1985 | 5.9377 | 5.9402 | 5.9443 |
| (0.375, 0, 0.25) | 1.1368 | 1.2299 | 1.2318 | 5.9469 | 5.9472 | 5.9642 |
| (0.375, 0, −0.25) | 1.1369 | 1.2300 | 1.2318 | 5.9461 | 5.9475 | 5.9644 |
| (0.25, 0, 0.5) | 1.1791 | 1.1886 | 1.1947 | 5.9381 | 5.9410 | 5.9443 |
| (0, 0.5, 0.25) | 1.1430 | 1.2269 | 1.2314 | 5.9500 | 5.9506 | 5.9675 |
| (0.125, 0.375, 0) | 1.1067 | 1.2253 | 1.2307 | 5.9542 | 5.9546 | 5.9736 |
| (0.5, 0.5, 0.25) | 1.1448 | 1.2258 | 1.2303 | 5.9503 | 5.9504 | 5.9676 |
| (0.25, 0.375, 0) | 1.1087 | 1.2247 | 1.2298 | 5.9543 | 5.9544 | 5.9734 |
| (0.125, −0.25, 0) | 1.1071 | 1.2264 | 1.2289 | 5.9543 | 5.9548 | 5.9735 |
| (0.5, 0, 0.25) | 1.1423 | 1.2263 | 1.2282 | 5.9503 | 5.9512 | 5.9681 |
| (0.375, 0.25, 0) | 1.1069 | 1.2250 | 1.2274 | 5.9544 | 5.9546 | 5.9734 |
| (0.25, −0.125, 0) | 1.1081 | 1.2257 | 1.2269 | 5.9544 | 5.9552 | 5.9734 |
| (0.375, 0.125, 0) | 1.1061 | 1.2251 | 1.2261 | 5.9544 | 5.9551 | 5.9735 |
| (0.375, 0.375, 0.5) | 1.1838 | 1.1852 | 1.1975 | 5.9504 | 5.9536 | 5.9560 |
| (0, 0.375, 0.5) | 1.1861 | 1.1863 | 1.1999 | 5.9507 | 5.9527 | 5.9566 |
| (0.375, 0, 0.5) | 1.1804 | 1.1900 | 1.1960 | 5.9509 | 5.9534 | 5.9570 |
| (0.125, 0.375, 0.25) | 1.1215 | 1.2096 | 1.2160 | 5.9559 | 5.9565 | 5.9684 |
| (0.5, 0.5, 0.5) | 1.1848 | 1.1862 | 1.1984 | 5.9539 | 5.9571 | 5.9592 |
| (0.125, 0.375, −0.25) | 1.1221 | 1.2107 | 1.2155 | 5.9556 | 5.9566 | 5.9678 |
| (0, 0.5, 0.5) | 1.1870 | 1.1872 | 1.2008 | 5.9542 | 5.9560 | 5.9598 |
| (0.5, 0, 0.5) | 1.1814 | 1.1910 | 1.1969 | 5.9543 | 5.9567 | 5.9604 |
| (0.25, 0.375, 0.25) | 1.1233 | 1.2091 | 1.2152 | 5.9556 | 5.9565 | 5.9678 |
| (0.25, 0.375, −0.25) | 1.1233 | 1.2097 | 1.2149 | 5.9560 | 5.9564 | 5.9686 |
| (0.125, 0.5, 0) | 1.1040 | 1.2098 | 1.2146 | 5.9632 | 5.9637 | 5.9824 |
| (0.375, 0.125, −0.25) | 1.1198 | 1.2101 | 1.2117 | 5.9554 | 5.9574 | 5.9685 |
| (0.125, −0.375, 0) | 1.1040 | 1.2101 | 1.2141 | 5.9632 | 5.9638 | 5.9823 |
| (0.125, −0.25, 0.25) | 1.1215 | 1.2107 | 1.2138 | 5.9556 | 5.9569 | 5.9682 |
| (0.25, −0.125, −0.25) | 1.1208 | 1.2105 | 1.2124 | 5.9556 | 5.9575 | 5.9683 |
| (0.375, 0.25, 0.25) | 1.1217 | 1.2096 | 1.2119 | 5.9556 | 5.9565 | 5.9682 |
| (0.125, −0.25, −0.25) | 1.1211 | 1.2117 | 1.2140 | 5.9563 | 5.9565 | 5.9679 |
| (0.375, 0.25, −0.25) | 1.1212 | 1.2100 | 1.2129 | 5.9562 | 5.9569 | 5.9680 |
| (0.25, −0.125, 0.25) | 1.1207 | 1.2109 | 1.2115 | 5.9564 | 5.9567 | 5.9683 |
| (0.375, 0.5, 0) | 1.1061 | 1.2089 | 1.2132 | 5.9632 | 5.9637 | 5.9817 |
| (0.375, 0.125, 0.25) | 1.1208 | 1.2097 | 1.2108 | 5.9565 | 5.9567 | 5.9680 |
| (0.5, 0.375, 0) | 1.1053 | 1.2091 | 1.2125 | 5.9632 | 5.9638 | 5.9816 |
| (0.375, 0.25, 0.5) | 1.1646 | 1.1694 | 1.1764 | 5.9577 | 5.9611 | 5.9630 |
| (0.25, 0.375, 0.5) | 1.1641 | 1.1691 | 1.1819 | 5.9578 | 5.9604 | 5.9636 |
| (0.125, 0.375, 0.5) | 1.1653 | 1.1700 | 1.1831 | 5.9580 | 5.9598 | 5.9640 |
| (0.375, 0.125, 0.5) | 1.1625 | 1.1718 | 1.1764 | 5.9581 | 5.9606 | 5.9639 |
| (0.125, −0.25, 0.5) | 1.1654 | 1.1720 | 1.1797 | 5.9582 | 5.9605 | 5.9634 |
| (0.25, −0.125, 0.5) | 1.1621 | 1.1739 | 1.1776 | 5.9582 | 5.9606 | 5.9640 |
| (0.375, −0.125, 0) | 1.1032 | 1.2093 | 1.2109 | 5.9634 | 5.9642 | 5.9826 |
| (0.5, 0.125, 0) | 1.1033 | 1.2092 | 1.2107 | 5.9634 | 5.9641 | 5.9827 |
| (0.125, −0.375, 0.25) | 1.1228 | 1.1977 | 1.2022 | 5.9645 | 5.9659 | 5.9778 |
| (0.5, 0.125, −0.25) | 1.1217 | 1.1973 | 1.1992 | 5.9645 | 5.9663 | 5.9779 |
| (0.125, 0.5, −0.25) | 1.1231 | 1.1979 | 1.2025 | 5.9648 | 5.9657 | 5.9768 |
| (0.375, −0.125, −0.25) | 1.1216 | 1.1970 | 1.1993 | 5.9648 | 5.9664 | 5.9778 |
| (0.5, 0.375, 0.25) | 1.1241 | 1.1970 | 1.2004 | 5.9648 | 5.9653 | 5.9778 |
| (0.375, 0.5, 0.25) | 1.1246 | 1.1963 | 1.2015 | 5.9649 | 5.9657 | 5.9770 |
| (0.125, 0.5, 0.25) | 1.1227 | 1.1973 | 1.2030 | 5.9651 | 5.9656 | 5.9780 |
| (0.375, −0.125, 0.25) | 1.1221 | 1.1977 | 1.1990 | 5.9652 | 5.9659 | 5.9780 |
| (0.375, 0.5, −0.25) | 1.1245 | 1.1971 | 1.2014 | 5.9653 | 5.9654 | 5.9781 |
| (0.125, −0.375, −0.25) | 1.1228 | 1.1982 | 1.2022 | 5.9654 | 5.9654 | 5.9770 |
| (0.5, 0.375, −0.25) | 1.1238 | 1.1966 | 1.2009 | 5.9655 | 5.9657 | 5.9771 |
| (0.5, 0.125, 0.25) | 1.1220 | 1.1969 | 1.1987 | 5.9656 | 5.9659 | 5.9779 |
| (0.5, 0.375, 0.5) | 1.1613 | 1.1629 | 1.1737 | 5.9658 | 5.9690 | 5.9706 |
| (0.375, 0.5, 0.5) | 1.1606 | 1.1634 | 1.1754 | 5.9659 | 5.9687 | 5.9708 |
| (0.375, −0.125, 0.5) | 1.1577 | 1.1680 | 1.1733 | 5.9659 | 5.9682 | 5.9719 |
| (0.5, 0.125, 0.5) | 1.1577 | 1.1673 | 1.1729 | 5.9659 | 5.9682 | 5.9719 |
| (0.125, 0.5, 0.5) | 1.1626 | 1.1642 | 1.1776 | 5.9662 | 5.9676 | 5.9714 |
| (0.125, −0.375, 0.5) | 1.1626 | 1.1647 | 1.1767 | 5.9662 | 5.9679 | 5.9711 |
| (0.5, 0.25, 0.5) | 1.1251 | 1.1358 | 1.1360 | 5.9789 | 5.9813 | 5.9837 |
| (0.25, 0.5, 0.5) | 1.1266 | 1.1330 | 1.1454 | 5.9793 | 5.9806 | 5.9840 |
| (0.25, −0.25, 0.5) | 1.1247 | 1.1380 | 1.1397 | 5.9793 | 5.9811 | 5.9836 |
| (0.25, 0.5, 0) | 1.0928 | 1.1621 | 1.1683 | 5.9814 | 5.9823 | 5.9910 |
| (0.5, 0.25, 0) | 1.0919 | 1.1629 | 1.1633 | 5.9817 | 5.9827 | 5.9908 |
| (0.25, −0.25, 0) | 1.0936 | 1.1643 | 1.1646 | 5.9822 | 5.9822 | 5.9909 |
| (0.5, 0.25, −0.25) | 1.0997 | 1.1570 | 1.1571 | 5.9824 | 5.9852 | 5.9869 |
| (0.25, 0.5, 0.25) | 1.1014 | 1.1546 | 1.1623 | 5.9829 | 5.9841 | 5.9875 |
| (0.25, 0.5, −0.25) | 1.1016 | 1.1562 | 1.1616 | 5.9831 | 5.9839 | 5.9874 |
| (0.25, −0.25, −0.25) | 1.1014 | 1.1580 | 1.1585 | 5.9832 | 5.9850 | 5.9863 |
| (0.5, 0.25, 0.25) | 1.1002 | 1.1556 | 1.1561 | 5.9832 | 5.9844 | 5.9869 |
| (0.25, −0.25, 0.25) | 1.1011 | 1.1568 | 1.1584 | 5.9833 | 5.9847 | 5.9872 |
| (0.375, −0.25, 0.5) | 1.1025 | 1.1131 | 1.1175 | 5.9846 | 5.9866 | 5.9897 |
| (0.375, −0.375, 0.5) | 1.1061 | 1.1087 | 1.1192 | 5.9849 | 5.9869 | 5.9894 |
| (0.25, −0.375, 0.5) | 1.1077 | 1.1095 | 1.1220 | 5.9851 | 5.9865 | 5.9894 |
| (0.375, −0.375, 0) | 1.0777 | 1.1315 | 1.1354 | 5.9893 | 5.9905 | 5.9972 |
| (0.25, −0.375, 0) | 1.0760 | 1.1326 | 1.1374 | 5.9896 | 5.9902 | 5.9970 |
| (0.375, −0.25, 0) | 1.0762 | 1.1318 | 1.1335 | 5.9896 | 5.9903 | 5.9970 |
| (0.375, −0.25, 0.25) | 1.0844 | 1.1272 | 1.1289 | 5.9907 | 5.9927 | 5.9963 |
| (0.25, −0.375, 0.25) | 1.0852 | 1.1268 | 1.1329 | 5.9910 | 5.9932 | 5.9962 |
| (0.375, −0.375, 0.25) | 1.0865 | 1.1256 | 1.1308 | 5.9912 | 5.9930 | 5.9956 |
| (0.375, −0.25, −0.25) | 1.0849 | 1.1263 | 1.1287 | 5.9912 | 5.9930 | 5.9958 |
| (0.375, −0.375, −0.25) | 1.0861 | 1.1267 | 1.1303 | 5.9913 | 5.9926 | 5.9961 |
| (0.25, −0.375, −0.25) | 1.0856 | 1.1277 | 1.1324 | 5.9916 | 5.9922 | 5.9953 |

BoltzTraP2 returned 1.2786 eV for the valence band's top and 5.8911 eV for the conduction band's bottom. Their difference is a gap of 4.613 eV, against 2.506 eV in the run that relaxed the cell, which had rVV10 and other settings, and no Hubbard term. The gap is left as it is, with no hybrid's correction.

A series can swing between its points, so 28 further k-points beside the edges were calculated and kept out of the fit:

| k | V1 calculated | V1 fitted | C1 calculated | C1 fitted |
| --- | --- | --- | --- | --- |
| (0.014, 0.009, −0.007) | 1.2783 | 1.2783 | 5.8913 | 5.8913 |
| (−0.008, 0.006, 0.039) | 1.2777 | 1.2776 | 5.8913 | 5.8913 |
| (0.011, −0.024, 0.024) | 1.2771 | 1.2770 | 5.8925 | 5.8925 |
| (−0.073, −0.044, 0.102) | 1.2698 | 1.2693 | 5.8966 | 5.8966 |
| (0.014, 0.009, 0.243) | 1.2547 | 1.2551 | 5.8917 | 5.8917 |
| (−0.008, 0.006, 0.289) | 1.2455 | 1.2440 | 5.8919 | 5.8919 |
| (0.011, −0.024, 0.274) | 1.2476 | 1.2471 | 5.8929 | 5.8930 |
| (−0.073, −0.044, 0.352) | 1.2277 | 1.2236 | 5.8972 | 5.8972 |
| (0.014, 0.009, 0.493) | 1.2013 | 1.2014 | 5.8923 | 5.8923 |
| (−0.008, 0.006, −0.461) | 1.2056 | 1.2035 | 5.8924 | 5.8923 |
| (0.011, −0.024, −0.476) | 1.2021 | 1.2017 | 5.8935 | 5.8935 |
| (−0.073, −0.044, −0.398) | 1.2162 | 1.2116 | 5.8973 | 5.8973 |
| (0.014, 0.134, −0.007) | 1.2737 | 1.2740 | 5.9095 | 5.9095 |
| (−0.008, 0.131, 0.039) | 1.2722 | 1.2722 | 5.9114 | 5.9115 |
| (0.011, 0.101, 0.024) | 1.2754 | 1.2760 | 5.9026 | 5.9026 |
| (−0.073, 0.081, 0.102) | 1.2647 | 1.2665 | 5.9117 | 5.9119 |
| (0.014, 0.259, −0.007) | 1.2631 | 1.2631 | 5.9324 | 5.9323 |
| (−0.008, 0.256, 0.039) | 1.2618 | 1.2620 | 5.9333 | 5.9334 |
| (0.011, 0.226, 0.024) | 1.2660 | 1.2658 | 5.9280 | 5.9282 |
| (−0.073, 0.206, 0.102) | 1.2518 | 1.2526 | 5.9369 | 5.9373 |
| (0.139, 0.009, −0.007) | 1.2696 | 1.2695 | 5.9114 | 5.9114 |
| (0.117, 0.006, 0.039) | 1.2704 | 1.2705 | 5.9068 | 5.9067 |
| (0.137, −0.024, 0.024) | 1.2682 | 1.2682 | 5.9150 | 5.9152 |
| (0.052, −0.044, 0.102) | 1.2685 | 1.2684 | 5.9004 | 5.9004 |
| (0.139, 0.134, −0.007) | 1.2718 | 1.2717 | 5.9115 | 5.9115 |
| (0.117, 0.131, 0.039) | 1.2725 | 1.2731 | 5.9089 | 5.9089 |
| (0.137, 0.101, 0.024) | 1.2707 | 1.2705 | 5.9086 | 5.9086 |
| (0.052, 0.081, 0.102) | 1.2726 | 1.2740 | 5.8979 | 5.8978 |

Over all the bands, weighted by how near each level is to its edge, the root mean square miss is 1.2 meV. The series doesn't overshoot the calculated edges.

### Valleys and band edges

A valley is a minimum of a band's distance from the gap. Minima with a barrier of under 15 meV between them count as one valley, which is placed at a point of symmetry if it holds one, and its depth is that of its lowest point. These lie within 0.3 eV of their edge. Copies are those that symmetry makes, less any that are joined in that way, and more copies or bands hold more carriers at the same energy. Each band here holds one electron to a cell, since the two spins are counted apart.

| Carriers | k | Depth (eV) | Copies | Bands |
| --- | --- | --- | --- | --- |
| holes | (0, 0, 0) | 0.000 | 1 | 4 |
| holes | (0, 0, 0.5) | 0.097 | 1 | 4 |
| holes | (0.35, −0.317, 0.028) | 0.220 | 2 | 2 |
| holes | (0.333, −0.333, 0.5) | 0.240 | 2 | 2 |
| electrons | (0, 0, 0) | 0.000 | 1 | 2 |
| electrons | (0, 0, 0.5) | 0.009 | 1 | 2 |
| electrons | (0, 0, 0) | 0.075 | 1 | 6 |
| electrons | (0, 0, 0.5) | 0.086 | 1 | 2 |
| electrons | (0, 0, 0) | 0.232 | 1 | 2 |

The highest valence band is 0.17 eV wide among the calculated points, and the lowest conduction band 0.10 eV.

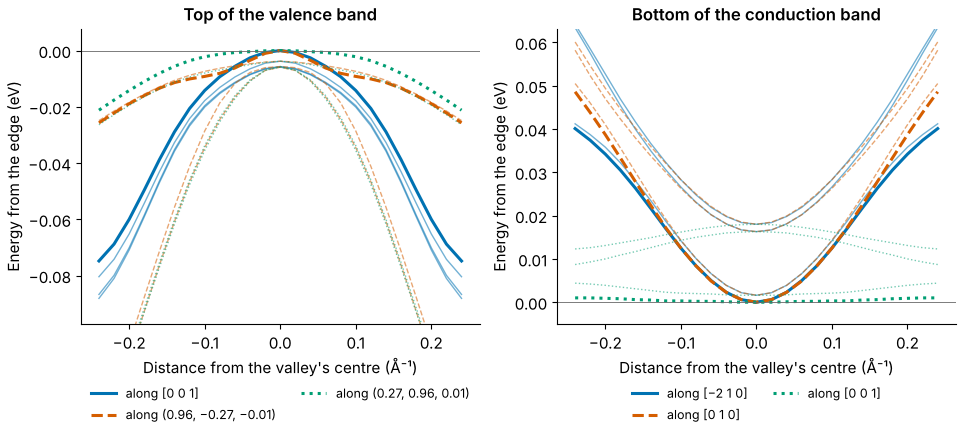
The interpolated bands of FrMnCl3 (S34) near each edge, in r²SCAN+U, along the three principal axes of that side's conductivity. Thick lines are the band at the edge, and thin ones any of the next three that come into view. The two panels have their own scales.

The band at the holes' edge, in eV from that edge, through k = (0, 0, 0):

| Distance (Å⁻¹) | Along [0 0 1] | Along (0.96, −0.27, −0.01) | Along (0.27, 0.96, 0.01) |
| --- | --- | --- | --- |
| −0.24 | −0.0748 | −0.0257 | −0.0212 |
| −0.22 | −0.0688 | −0.0222 | −0.0176 |
| −0.20 | −0.0600 | −0.0189 | −0.0142 |
| −0.18 | −0.0496 | −0.0160 | −0.0110 |
| −0.16 | −0.0388 | −0.0134 | −0.0081 |
| −0.14 | −0.0289 | −0.0114 | −0.0056 |
| −0.12 | −0.0206 | −0.0101 | −0.0036 |
| −0.10 | −0.0142 | −0.0092 | −0.0022 |
| −0.08 | −0.0093 | −0.0081 | −0.0013 |
| −0.06 | −0.0056 | −0.0062 | −0.0007 |
| −0.04 | −0.0026 | −0.0035 | −0.0004 |
| −0.02 | −0.0007 | −0.0010 | −0.0001 |
| 0.00 | 0.0000 | 0.0000 | 0.0000 |
| 0.02 | −0.0007 | −0.0010 | −0.0001 |
| 0.04 | −0.0026 | −0.0035 | −0.0004 |
| 0.06 | −0.0056 | −0.0062 | −0.0007 |
| 0.08 | −0.0093 | −0.0081 | −0.0013 |
| 0.10 | −0.0142 | −0.0092 | −0.0022 |
| 0.12 | −0.0206 | −0.0101 | −0.0036 |
| 0.14 | −0.0289 | −0.0114 | −0.0056 |
| 0.16 | −0.0388 | −0.0134 | −0.0081 |
| 0.18 | −0.0496 | −0.0160 | −0.0110 |
| 0.20 | −0.0600 | −0.0189 | −0.0142 |
| 0.22 | −0.0688 | −0.0222 | −0.0176 |
| 0.24 | −0.0748 | −0.0257 | −0.0212 |

Its rise is its mean move away from the gap at ±0.04 Å⁻¹, and a parabola has m/mₑ = 3.81 eV Å² × k² over that rise. These masses are the fitted series' at this one point, and the next section's average over all the warm carriers. A rise that is smaller than the fit's miss of 1.2 meV gives only a rough one.

| Along | Rise (meV) | Mass (mₑ) |
| --- | --- | --- |
| [0 0 1] | 2.60 | 2.3 |
| (0.96, −0.27, −0.01) | 3.50 | 1.7 |
| (0.27, 0.96, 0.01) | 0.40 | 15 |

The band at the electrons' edge, in eV from that edge, through k = (0, 0, 0):

| Distance (Å⁻¹) | Along [−2 1 0] | Along [0 1 0] | Along [0 0 1] |
| --- | --- | --- | --- |
| −0.24 | 0.0401 | 0.0486 | 0.0010 |
| −0.22 | 0.0374 | 0.0438 | 0.0010 |
| −0.20 | 0.0342 | 0.0387 | 0.0009 |
| −0.18 | 0.0305 | 0.0333 | 0.0008 |
| −0.16 | 0.0263 | 0.0278 | 0.0006 |
| −0.14 | 0.0217 | 0.0224 | 0.0005 |
| −0.12 | 0.0170 | 0.0172 | 0.0003 |
| −0.10 | 0.0125 | 0.0125 | 0.0003 |
| −0.08 | 0.0084 | 0.0084 | 0.0002 |
| −0.06 | 0.0050 | 0.0049 | 0.0002 |
| −0.04 | 0.0023 | 0.0023 | 0.0001 |
| −0.02 | 0.0006 | 0.0006 | 0.0000 |
| 0.00 | 0.0000 | 0.0000 | 0.0000 |
| 0.02 | 0.0006 | 0.0006 | 0.0000 |
| 0.04 | 0.0023 | 0.0023 | 0.0001 |
| 0.06 | 0.0050 | 0.0049 | 0.0002 |
| 0.08 | 0.0084 | 0.0084 | 0.0002 |
| 0.10 | 0.0125 | 0.0125 | 0.0003 |
| 0.12 | 0.0170 | 0.0172 | 0.0003 |
| 0.14 | 0.0217 | 0.0224 | 0.0005 |
| 0.16 | 0.0263 | 0.0278 | 0.0006 |
| 0.18 | 0.0305 | 0.0333 | 0.0008 |
| 0.20 | 0.0342 | 0.0387 | 0.0009 |
| 0.22 | 0.0374 | 0.0438 | 0.0010 |
| 0.24 | 0.0401 | 0.0486 | 0.0010 |

Its rises and masses are found in the same way.

| Along | Rise (meV) | Mass (mₑ) |
| --- | --- | --- |
| [−2 1 0] | 2.30 | 2.7 |
| [0 1 0] | 2.30 | 2.7 |
| [0 0 1] | 0.10 | flat |

### Effective masses

The mass that counts for conduction averages over every valley and band that the carriers occupy. With one time τ between collisions, σ = ne²τ/m, so the calculated σ/τ and n give the tensor 1/m without any knowledge of τ.

For holes at 300 K, BoltzTraP2 returned these densities and conductivities, with σ/τ in 10¹⁶ S/(m s):

| Fermi level into the band (eV) | Holes per cm³ | xx | xy | xz | yy | yz | zz |
| --- | --- | --- | --- | --- | --- | --- | --- |
| −0.280 | 1.02×10¹⁶ | 0.0054 | 0.0000 | 0.0000 | 0.0053 | 0.0000 | 0.0079 |
| −0.260 | 2.21×10¹⁶ | 0.0117 | 0.0000 | 0.0000 | 0.0115 | −0.0001 | 0.0172 |
| −0.240 | 4.80×10¹⁶ | 0.0253 | −0.0001 | 0.0001 | 0.0250 | −0.0001 | 0.0373 |
| −0.220 | 1.04×10¹⁷ | 0.0548 | −0.0002 | 0.0001 | 0.0541 | −0.0002 | 0.0809 |
| −0.200 | 2.25×10¹⁷ | 0.1188 | −0.0005 | 0.0003 | 0.1172 | −0.0005 | 0.1753 |
| −0.180 | 4.89×10¹⁷ | 0.2575 | −0.0010 | 0.0006 | 0.2541 | −0.0012 | 0.3800 |
| −0.160 | 1.06×10¹⁸ | 0.5579 | −0.0022 | 0.0014 | 0.5505 | −0.0025 | 0.8233 |
| −0.140 | 2.29×10¹⁸ | 1.2084 | −0.0048 | 0.0030 | 1.1924 | −0.0054 | 1.7829 |
| −0.120 | 4.96×10¹⁸ | 2.6149 | −0.0105 | 0.0065 | 2.5803 | −0.0117 | 3.8567 |
| −0.100 | 1.07×10¹⁹ | 5.6473 | −0.0224 | 0.0141 | 5.5731 | −0.0251 | 8.3228 |
| −0.080 | 2.31×10¹⁹ | 12.1451 | −0.0476 | 0.0303 | 11.9871 | −0.0535 | 17.8691 |
| −0.060 | 4.92×10¹⁹ | 25.8889 | −0.0988 | 0.0649 | 25.5602 | −0.1121 | 37.9555 |

Between those rows, the 1.0×10¹⁷ holes per cm³ of a net doping of 10¹⁷ have this σ/τ, in the same unit:

```
    0.052702    -0.000212     0.000131
   -0.000212     0.052002    -0.000236
    0.000131    -0.000236     0.077781
```

Dividing by ne²/mₑ = 0.2818, also in that unit, gives 1/m in 1/mₑ:

```
    0.18702    -0.00075     0.00046
   -0.00075     0.18454    -0.00084
    0.00046    -0.00084     0.27602
```

Its principal masses are 3.6 along [0 0 1], 5.3 along (0.96, −0.27, −0.01) and 5.4 along (0.27, 0.96, 0.01). The conductivity mass of grains side by side is their harmonic mean, 4.63 mₑ. The Fermi level lies 0.221 eV from the edge, inside the gap, where one parabolic band of free electrons would hold 4.86×10¹⁵ per cm³. The density-of-states mass is therefore (1.00×10¹⁷/4.86×10¹⁵)^(2/3) = 7.51 mₑ.

With four different tenths of the k-points left out of the fit, though never the two at the edges, the conductivity mass is 4.636, 4.647, 4.640 and 4.678. Its largest change, 0.045 mₑ, is taken as the error from the sampling.

For electrons at 300 K, BoltzTraP2 returned these densities and conductivities, with σ/τ in 10¹⁶ S/(m s):

| Fermi level into the band (eV) | Electrons per cm³ | xx | xy | xz | yy | yz | zz |
| --- | --- | --- | --- | --- | --- | --- | --- |
| −0.290 | 1.25×10¹⁶ | 0.0035 | 0.0000 | 0.0000 | 0.0035 | 0.0000 | 0.0003 |
| −0.270 | 2.71×10¹⁶ | 0.0076 | 0.0000 | 0.0000 | 0.0076 | 0.0000 | 0.0007 |
| −0.250 | 5.88×10¹⁶ | 0.0166 | −0.0001 | 0.0000 | 0.0165 | 0.0000 | 0.0015 |
| −0.230 | 1.27×10¹⁷ | 0.0359 | −0.0002 | 0.0000 | 0.0357 | 0.0000 | 0.0032 |
| −0.210 | 2.76×10¹⁷ | 0.0778 | −0.0003 | −0.0001 | 0.0773 | −0.0001 | 0.0069 |
| −0.190 | 5.99×10¹⁷ | 0.1686 | −0.0007 | −0.0002 | 0.1676 | −0.0001 | 0.0150 |
| −0.170 | 1.30×10¹⁸ | 0.3654 | −0.0016 | −0.0004 | 0.3631 | −0.0003 | 0.0326 |
| −0.150 | 2.81×10¹⁸ | 0.7915 | −0.0035 | −0.0008 | 0.7864 | −0.0005 | 0.0706 |
| −0.130 | 6.09×10¹⁸ | 1.7127 | −0.0075 | −0.0017 | 1.7019 | −0.0012 | 0.1529 |
| −0.110 | 1.32×10¹⁹ | 3.6994 | −0.0163 | −0.0038 | 3.6758 | −0.0026 | 0.3311 |
| −0.090 | 2.85×10¹⁹ | 7.9576 | −0.0349 | −0.0081 | 7.9070 | −0.0055 | 0.7164 |
| −0.070 | 6.12×10¹⁹ | 16.9700 | −0.0739 | −0.0172 | 16.8620 | −0.0117 | 1.5471 |

Between those rows, the 1.0×10¹⁷ electrons per cm³ of a net doping of 10¹⁷ have this σ/τ, in the same unit:

```
    0.028158    -0.000124    -0.000029
   -0.000124     0.027978    -0.000020
   -0.000029    -0.000020     0.002507
```

Dividing by ne²/mₑ = 0.2818, also in that unit, gives 1/m in 1/mₑ:

```
    0.09992    -0.00044    -0.00010
   -0.00044     0.09929    -0.00007
   -0.00010    -0.00007     0.00890
```

Its principal masses are 10 along [2 −1 0], 10 along [0 1 0] and over 30 along [0 0 1]. The conductivity mass of grains side by side is their harmonic mean, 14.4 mₑ. The Fermi level lies 0.236 eV from the edge, inside the gap, where one parabolic band of free electrons would hold 2.69×10¹⁵ per cm³. The density-of-states mass is therefore (1.00×10¹⁷/2.69×10¹⁵)^(2/3) = 11.1 mₑ.

With four different tenths of the k-points left out of the fit, though never the two at the edges, the conductivity mass is 14.45, 14.51, 14.45 and 14.49. Its largest change, 0.093 mₑ, is taken as the error from the sampling. BoltzTraP2's four fits and sums, for both carriers, took 22 s on 4 CPUs (AMD EPYC).

Hotter carriers reach further from the edge, where a band is no longer a parabola and other valleys begin:

| Carriers | T (K) | Lightest | Middle | Heaviest | Conductivity mass | Density-of-states mass |
| --- | --- | --- | --- | --- | --- | --- |
| holes | 300 | 3.62 | 5.34 | 5.43 | 4.63 | 7.51 |
| holes | 600 | 6.34 | 7.40 | 7.42 | 7.02 | 7.54 |
| holes | 900 | 9.82 | 10.0 | 10.1 | 9.98 | 7.24 |
| electrons | 300 | 9.99 | 10.1 | over 30 | 14.4 | 11.1 |
| electrons | 600 | 19.9 | 20.0 | over 30 | 27.0 | 12.7 |
| electrons | 900 | 28.8 | 28.9 | over 30 | over 30 | 12.2 |

### The undoped crystal

A band holds carriers as N = 2(m kT/2πħ²)^(3/2) levels at its edge would, with m the density-of-states mass above. Heat then excites nᵢ = √(N_c N_v) exp(−E_g/2kT) of each kind. The gap is 4.613 eV, as these bands have it, and is kept at its value for atoms at rest.

| T (K) | N_c (per cm³) | N_v (per cm³) | E_g/2kT | nᵢ (per cm³) | Fermi level above the valence top (eV) |
| --- | --- | --- | --- | --- | --- |
| 300 | 9.32×10²⁰ | 5.16×10²⁰ | 89.21 | 1.25×10⁻¹⁸ | 2.299 |
| 600 | 3.21×10²¹ | 1.47×10²¹ | 44.60 | 92.3 | 2.286 |
| 900 | 5.54×10²¹ | 2.54×10²¹ | 29.74 | 4.57×10⁸ | 2.276 |

### Limits

A mass's error bar is its largest change when a tenth of the k-points is left out of the fit. That covers the sampling alone, and not the functional or the model. Two of the holes' bands meet within 0.1 eV of the edge. The series rounds such a crossing, which can move the mass by more than its error bar. Two of the electrons' bands meet within 0.1 eV of the edge. The series rounds such a crossing, which can move the mass by more than its error bar. Any open shell's filling is the one in which the run settled, and wasn't compared with others. No Boltzmann mobility is given. Moments that heat has disordered would scatter the carriers and change their bands, which this calculation leaves out. Whether the crystal can be doped is a question for its defects.

## The gap against temperature of FrMnCl3 in polymorph S34

Structure: S34 (P1), 20 atoms
Spins: collinear, with opposed sublattices (Mn↑, Mn↓, Mn↓, Mn↑), held fully ordered at every temperature; U − J: Mn 1.6 eV, from the calculation of the Hubbard U

Atoms move even at 0 K, and that moves the band edges. The shift is found here by freezing the motion. In a supercell every phonon is given its root mean square amplitude at a temperature, with a random sign, and DFT gives the levels of that one arrangement. Each pattern of signs is calculated forward and reversed, which cancels every term that is odd in the displacements, and several patterns show how much is left of the cross terms between modes. The same signs serve at every temperature. Freezing the atoms is sound between levels that lie far more than a phonon's energy apart, and is rough for closer ones.

The levels are from VASP with r²SCAN+rVV10+U at a cutoff of 500 eV. The density is summed at the one wave vector (¼, ¼, ¼) of the supercell, which can split degenerate levels a little, and the wave vectors of the band edges are added with no weight. The weighted point alone sets the Fermi level, so the occupations that VASP prints at the others mean nothing, and the edges are found by counting bands. Only differences from the same supercell at rest are used. A single edge's shift is measured from the cell's mean electrostatic potential, and only the gap's is free of that reference.

### The magnetic state

The crystal's own cell was first run in r²SCAN+rVV10+U with its moment free, at 600 eV and on a 4×4×2 mesh. VASP's last line, and its levels at the edges, were:

```
   1 F= -.41870255E+03 E0= -.41870255E+03  d E =-.299654E-37  mag=    -0.0000
 spin component 2
 k-point     1 :       0.0000    0.0000    0.0000
  band No.  band energies     occupation
     89       1.2665      1.00000
     90       1.2722      1.00000
     91       5.8678      0.00000
     92       5.8833      0.00000
 spin component 1
 k-point     1 :       0.0000    0.0000    0.0000
  band No.  band energies     occupation
     89       1.2661      1.00000
     90       1.2683      1.00000
     91       5.8671      0.00000
     92       5.8855      0.00000
```

The moments within the atoms' spheres, in μB, are +4.47 on Mn, −4.47 on Mn, −4.47 on Mn and +4.47 on Mn, and the gap is 4.595 eV. Every supercell is held at this cell's net moment, 0 μB for each cell in it, and takes these edges' wave vectors. The supercells' energies can't be compared with this one, as their cutoff and wave vectors differ.

### The supercells and their phonons

A displaced supercell samples only the phonons whose waves fit it, so it should be wide in every direction. Among the multiples of the cell of its size, the roundest was taken, and a smaller one to show how much the size matters.

| Supercell | Atoms | Rows, in the cell's vectors | Lengths (Å) | Volume (Å³) |
| --- | --- | --- | --- | --- |
| Main | 60 | 1 −2 0; −1 −1 0; 0 −1 −1 | 12.64, 12.64, 14.03 | 1660 |
| Small | 20 | 0 −1 0; −1 1 0; 0 0 −1 | 7.30, 7.30, 12.00 | 553 |

The phonons come from PET-MAD, a potential learned from r²SCAN, which is the one meant here unless another is named, by displacements of 0.02 Å at DFT's lattice. Its atoms were first relaxed, and moved by at most 0.180 Å. The modes are then laid on DFT's own positions. All of that took 54 s of wall time on 16 virtual x86-64 CPUs (AMD EPYC), loading included. The main supercell has 177 modes besides the translations, all real. Their frequencies in THz are:

```
0.90 0.90 0.91 0.94 0.94 0.95 0.96 0.96 0.97 0.99 1.05 1.06 1.07 1.07 1.09 1.09
1.16 1.16 1.20 1.20 1.23 1.23 1.25 1.25 1.26 1.26 1.31 1.35 1.44 1.47 1.47 1.48
1.48 1.54 1.62 1.62 1.65 1.74 1.75 1.75 1.76 1.91 1.91 1.96 1.99 1.99 2.02 2.04
2.04 2.07 2.12 2.12 2.16 2.19 2.23 2.23 2.25 2.34 2.34 2.35 2.45 2.50 2.58 2.58
2.68 2.68 2.76 2.77 2.77 2.93 2.93 2.97 2.97 3.00 3.00 3.00 3.13 3.17 3.17 3.20
3.20 3.31 3.33 3.35 3.35 3.51 3.51 3.53 3.53 3.63 3.63 3.65 3.69 3.70 3.74 3.77
3.77 3.79 3.79 3.80 3.83 3.89 3.89 3.92 3.92 3.95 3.95 3.95 4.01 4.07 4.07 4.13
4.13 4.16 4.16 4.16 4.32 4.35 4.41 4.44 4.44 4.51 4.51 4.70 4.70 4.77 4.77 5.11
5.16 5.25 5.25 5.25 5.27 5.27 5.28 5.34 5.34 5.38 5.41 5.41 5.52 7.00 7.04 7.05
7.05 7.12 7.12 7.18 7.20 7.20 7.22 7.24 7.24 7.34 7.37 7.42 7.42 7.49 7.49 7.52
7.52 7.64 7.64 7.75 7.78 7.79 7.79 7.81 7.81 7.81 7.84 8.35 8.35 8.36 8.36 8.43
8.71
```

A mode of angular frequency ω has the mean square amplitude σ² = (ħ/2ω) coth(ħω/2kT), in coordinates weighted by the square root of the mass. Summed over the modes, that gives each element's root mean square displacement along one axis, in pm:

| T (K) | Cl | Mn | Fr |
| --- | --- | --- | --- |
| 0 | 6.4 | 5.1 | 4.2 |
| 75 | 8.0 | 6.7 | 7.0 |
| 150 | 10.4 | 8.8 | 9.7 |
| 300 | 14.3 | 12.2 | 13.7 |
| 600 | 20.1 | 17.1 | 19.4 |

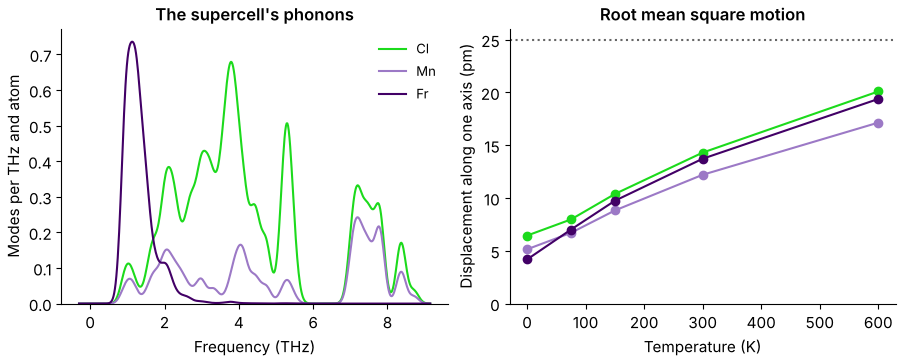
The phonons from which the supercell of 60 atoms is displaced, divided among the elements by their shares of each mode's kinetic energy (left), and each element's harmonic motion (right). Temperatures at which any element passes the dotted line aren't used.

Harmonic motion is taken as a guide only up to 25 pm, and the supercells are displaced as at 0, 300 and 600 K.

### The main supercell, of 60 atoms

At rest its 540 electrons fill 270 and 270 bands in the two spins. VASP's settings, its cycles and its levels round the gap were:

```
ENCUT = 500
EDIFF = 1.8e-05
NBANDS = 324
ISMEAR = 0
SIGMA = 0.02
ISPIN = 2
NUPDOWN = 0
LDAU = True
LDAUL = -1 2 -1
LDAUU = 0.0 1.6 0.0
METAGGA = R2SCAN
LUSE_VDW = True
BPARAM = 11.95
CPARAM = 0.0093
ISYM = -1
```

```
       N       E                     dE             d eps       ncg     rms          rms(c)
DAV:   1     0.830954587148E+04    0.83095E+04   -0.21834E+05  3045   0.159E+03
DAV:   2     0.949708051858E+03   -0.73598E+04   -0.70428E+04  4305   0.969E+02
DAV:   3    -0.933515686224E+03   -0.18832E+04   -0.17480E+04  5250   0.575E+02
DAV:   4    -0.134875338833E+04   -0.41524E+03   -0.40181E+03  5280   0.368E+02
DAV:   5    -0.141145698196E+04   -0.62704E+02   -0.61434E+02  5280   0.207E+02
DAV:   6    -0.142189282055E+04   -0.10436E+02   -0.10276E+02  5280   0.784E+01    0.409E+01
DAV:   7    -0.125764049445E+04    0.16425E+03   -0.18692E+02  4815   0.911E+01    0.202E+01
DAV:   8    -0.125684709346E+04    0.79340E+00   -0.33032E+01  5220   0.332E+01    0.141E+01
DAV:   9    -0.125572253896E+04    0.11246E+01   -0.12444E+01  5160   0.288E+01    0.821E+00
DAV:  10    -0.125571072956E+04    0.11809E-01   -0.35201E+00  5280   0.116E+01    0.598E+00
DAV:  11    -0.125587298605E+04   -0.16226E+00   -0.20574E+00  3855   0.164E+01    0.186E+00
DAV:  12    -0.125585379737E+04    0.19189E-01   -0.27477E-01  3990   0.681E+00    0.121E+00
DAV:  13    -0.125586788459E+04   -0.14087E-01   -0.18751E-01  5235   0.219E+00    0.787E-01
DAV:  14    -0.125587046711E+04   -0.25825E-02   -0.28566E-02  5115   0.168E+00    0.548E-01
DAV:  15    -0.125587331539E+04   -0.28483E-02   -0.12225E-02  5100   0.914E-01    0.223E-01
DAV:  16    -0.125587258849E+04    0.72690E-03   -0.38172E-03  5280   0.511E-01    0.192E-01
DAV:  17    -0.125587133780E+04    0.12507E-02   -0.12606E-03  4440   0.293E-01    0.921E-02
DAV:  18    -0.125587152640E+04   -0.18860E-03   -0.34895E-04  3900   0.259E-01    0.473E-02
DAV:  19    -0.125587157515E+04   -0.48750E-04   -0.19643E-04  3255   0.732E-02    0.333E-02
DAV:  20    -0.125587152963E+04    0.45518E-04   -0.32492E-05  2205   0.554E-02    0.159E-02
DAV:  21    -0.125587159112E+04   -0.61491E-04   -0.20800E-05  2040   0.660E-02    0.875E-03
DAV:  22    -0.125587163935E+04   -0.48230E-04   -0.22723E-05  2040   0.479E-02    0.498E-03
DAV:  23    -0.125587165511E+04   -0.15757E-04   -0.17268E-05  2040   0.565E-02
   1 F= -.12558717E+04 E0= -.12558717E+04  d E =-.579139E-35  mag=     0.0000
```

```
 spin component 2
 k-point     2 :       0.0000    0.0000    0.0000
  band No.  band energies     occupation
    265       1.0808      1.00000
    266       1.0845      1.00000
    267       1.0845      1.00000
    268       1.0861      1.00000
    269       1.2698      1.00000
    270       1.2754      1.00000
    271       5.8736      0.00000
    272       5.8894      0.00000
    273       5.9477      0.00000
    274       5.9487      0.00000
    275       5.9623      0.00000
    276       5.9626      0.00000
 spin component 1
 k-point     2 :       0.0000    0.0000    0.0000
  band No.  band energies     occupation
    265       1.0792      1.00000
    266       1.0805      1.00000
    267       1.0806      1.00000
    268       1.0838      1.00000
    269       1.2694      1.00000
    270       1.2716      1.00000
    271       5.8728      0.00000
    272       5.8916      0.00000
    273       5.9470      0.00000
    274       5.9479      0.00000
    275       5.9650      0.00000
    276       5.9659      0.00000
```
The first 12 valence levels, from the gap outwards: 1.2754 1.2698 1.0861 1.0845 1.0845 1.0808 1.0764 1.0764 1.0657 1.0657 1.0296 1.0296
The first 19 conduction levels, from the gap outwards: 5.8728 5.8916 5.9470 5.9479 5.9650 5.9659 5.9769 5.9770 5.9833 5.9833 6.0075 6.0075 6.0547 6.0702 6.0703 6.0704 6.0705 6.0769 6.0769

In the supercell's zone the valence edge lies at Γ in spin 2 (the other spin's is within 10 meV), and the conduction edge at Γ in spin 1 (the other spin's is within 10 meV). The gap at rest is 5.8728 − 1.2754 = 4.5974 eV, the energy is −1255.8717 eV, and the root mean square force 0.025 eV/Å.

Vibrations mix levels that are closer than a phonon's energy, which here reaches 36 meV. So each edge is followed as the mean of a group of levels, cut off at the widest spacing that starts within 36 meV of the edge and ends beyond 35 meV. That is the mean of 2 levels within 0.006 eV for the valence edge, at 1.2726 eV, and the mean of 2 levels within 0.019 eV for the conduction edge, at 5.8822 eV. Their separation at rest is 4.6096 eV, and its change is taken as the gap's shift.

#### Main supercell at 0 K

Pattern 1, forward: 23 cycles, energy −1255.1287 eV, root mean square force 0.200 eV/Å.

```
 spin component 2
 k-point     2 :       0.0000    0.0000    0.0000
  band No.  band energies     occupation
    265       1.1218      1.00000
    266       1.1649      1.00000
    267       1.2487      1.00000
    268       1.3424      1.00000
    269       1.3600      1.00000
    270       1.4447      1.00000
    271       5.7669      0.00000
    272       5.8192      0.00000
    273       5.8484      0.00000
    274       5.8488      0.00000
    275       5.8680      0.00000
    276       5.8792      0.00000
 spin component 1
 k-point     2 :       0.0000    0.0000    0.0000
  band No.  band energies     occupation
    265       1.0180      1.00000
    266       1.0344      1.00000
    267       1.0904      1.00000
    268       1.1277      1.00000
    269       1.2697      1.00000
    270       1.4064      1.00000
    271       5.7919      0.00000
    272       5.8258      0.00000
    273       5.8696      0.00000
    274       5.8816      0.00000
    275       5.8943      0.00000
    276       5.9069      0.00000
```
The first 12 valence levels, from the gap outwards: 1.4447 1.3600 1.3424 1.2487 1.1649 1.1218 1.0798 1.0519 1.0278 1.0006 0.9253 0.8500
The first 19 conduction levels, from the gap outwards: 5.7919 5.8258 5.8696 5.8816 5.8943 5.9069 5.9171 5.9441 5.9585 5.9735 6.0376 6.0659 6.0867 6.0911 6.1040 6.1229 6.1448 6.1885 6.1922

Pattern 1, reversed: 24 cycles, energy −1255.0217 eV, root mean square force 0.230 eV/Å.

```
 spin component 2
 k-point     2 :       0.0000    0.0000    0.0000
  band No.  band energies     occupation
    265       1.1170      1.00000
    266       1.1538      1.00000
    267       1.1705      1.00000
    268       1.2604      1.00000
    269       1.2955      1.00000
    270       1.3954      1.00000
    271       5.6894      0.00000
    272       5.8012      0.00000
    273       5.8147      0.00000
    274       5.9526      0.00000
    275       5.9708      0.00000
    276       6.0175      0.00000
 spin component 1
 k-point     2 :       0.0000    0.0000    0.0000
  band No.  band energies     occupation
    265       1.2160      1.00000
    266       1.2639      1.00000
    267       1.2720      1.00000
    268       1.3060      1.00000
    269       1.3933      1.00000
    270       1.4338      1.00000
    271       5.7348      0.00000
    272       5.7703      0.00000
    273       5.7850      0.00000
    274       5.7912      0.00000
    275       5.8691      0.00000
    276       5.8900      0.00000
```
The first 12 valence levels, from the gap outwards: 1.3954 1.2955 1.2604 1.1705 1.1538 1.1170 1.0696 1.0077 0.9640 0.9007 0.8089 0.7948
The first 19 conduction levels, from the gap outwards: 5.7348 5.7703 5.7850 5.7912 5.8691 5.8900 5.9057 5.9166 5.9267 6.0221 6.0496 6.0611 6.0688 6.0818 6.0894 6.1170 6.1310 6.1400 6.1481

Pattern 2, forward: 24 cycles, energy −1255.0542 eV, root mean square force 0.221 eV/Å.

```
 spin component 2
 k-point     2 :       0.0000    0.0000    0.0000
  band No.  band energies     occupation
    265       1.0360      1.00000
    266       1.0606      1.00000
    267       1.0903      1.00000
    268       1.1138      1.00000
    269       1.1784      1.00000
    270       1.2669      1.00000
    271       5.7451      0.00000
    272       5.8268      0.00000
    273       5.8387      0.00000
    274       5.8786      0.00000
    275       5.9590      0.00000
    276       5.9675      0.00000
 spin component 1
 k-point     2 :       0.0000    0.0000    0.0000
  band No.  band energies     occupation
    265       1.1860      1.00000
    266       1.2314      1.00000
    267       1.2378      1.00000
    268       1.3206      1.00000
    269       1.3659      1.00000
    270       1.4376      1.00000
    271       5.7844      0.00000
    272       5.8339      0.00000
    273       5.8576      0.00000
    274       5.8710      0.00000
    275       5.8838      0.00000
    276       5.8928      0.00000
```
The first 12 valence levels, from the gap outwards: 1.2669 1.1784 1.1138 1.0903 1.0606 1.0360 0.9526 0.9338 0.9127 0.8952 0.8833 0.8318
The first 19 conduction levels, from the gap outwards: 5.7844 5.8339 5.8576 5.8710 5.8838 5.8928 5.9054 5.9117 5.9165 5.9235 5.9457 5.9566 5.9837 5.9867 5.9956 6.0084 6.0155 6.0362 6.0460

Pattern 2, reversed: 24 cycles, energy −1255.0053 eV, root mean square force 0.237 eV/Å.

```
 spin component 2
 k-point     2 :       0.0000    0.0000    0.0000
  band No.  band energies     occupation
    265       1.2402      1.00000
    266       1.2409      1.00000
    267       1.2870      1.00000
    268       1.3210      1.00000
    269       1.3924      1.00000
    270       1.4560      1.00000
    271       5.7321      0.00000
    272       5.7963      0.00000
    273       5.8026      0.00000
    274       5.8448      0.00000
    275       5.8984      0.00000
    276       5.9111      0.00000
 spin component 1
 k-point     2 :       0.0000    0.0000    0.0000
  band No.  band energies     occupation
    265       1.0914      1.00000
    266       1.1236      1.00000
    267       1.1538      1.00000
    268       1.2157      1.00000
    269       1.2970      1.00000
    270       1.4532      1.00000
    271       5.9041      0.00000
    272       5.9510      0.00000
    273       5.9791      0.00000
    274       5.9908      0.00000
    275       5.9990      0.00000
    276       6.0076      0.00000
```
The first 12 valence levels, from the gap outwards: 1.4560 1.3924 1.3210 1.2870 1.2409 1.2402 1.2043 1.1630 1.0861 1.0776 1.0712 1.0387
The first 19 conduction levels, from the gap outwards: 5.9041 5.9510 5.9791 5.9908 5.9990 6.0076 6.0150 6.0271 6.0326 6.0416 6.0523 6.0592 6.0671 6.1110 6.1175 6.1216 6.1340 6.1466 6.1550

Pattern 3, forward: 23 cycles, energy −1254.9758 eV, root mean square force 0.239 eV/Å.

```
 spin component 2
 k-point     2 :       0.0000    0.0000    0.0000
  band No.  band energies     occupation
    265       1.1985      1.00000
    266       1.2566      1.00000
    267       1.3046      1.00000
    268       1.3219      1.00000
    269       1.4002      1.00000
    270       1.4652      1.00000
    271       5.8159      0.00000
    272       5.8287      0.00000
    273       5.8557      0.00000
    274       5.8630      0.00000
    275       5.8769      0.00000
    276       5.8813      0.00000
 spin component 1
 k-point     2 :       0.0000    0.0000    0.0000
  band No.  band energies     occupation
    265       1.1065      1.00000
    266       1.1196      1.00000
    267       1.1535      1.00000
    268       1.1994      1.00000
    269       1.2120      1.00000
    270       1.3468      1.00000
    271       5.7787      0.00000
    272       5.8286      0.00000
    273       5.8423      0.00000
    274       5.8865      0.00000
    275       5.9414      0.00000
    276       5.9482      0.00000
```
The first 12 valence levels, from the gap outwards: 1.4652 1.4002 1.3219 1.3046 1.2566 1.1985 1.1403 1.0956 1.0813 0.9551 0.8912 0.8319
The first 19 conduction levels, from the gap outwards: 5.7787 5.8286 5.8423 5.8865 5.9414 5.9482 5.9845 6.0000 6.0171 6.0337 6.0584 6.0658 6.0772 6.0925 6.1027 6.1252 6.1291 6.1532 6.1644

Pattern 3, reversed: 24 cycles, energy −1254.9997 eV, root mean square force 0.219 eV/Å.

```
 spin component 2
 k-point     2 :       0.0000    0.0000    0.0000
  band No.  band energies     occupation
    265       1.0859      1.00000
    266       1.1007      1.00000
    267       1.1528      1.00000
    268       1.2482      1.00000
    269       1.3532      1.00000
    270       1.4245      1.00000
    271       5.8318      0.00000
    272       5.8918      0.00000
    273       5.9063      0.00000
    274       5.9169      0.00000
    275       5.9448      0.00000
    276       5.9532      0.00000
 spin component 1
 k-point     2 :       0.0000    0.0000    0.0000
  band No.  band energies     occupation
    265       1.1334      1.00000
    266       1.1775      1.00000
    267       1.2451      1.00000
    268       1.2779      1.00000
    269       1.3434      1.00000
    270       1.4374      1.00000
    271       5.8006      0.00000
    272       5.8093      0.00000
    273       5.8585      0.00000
    274       5.8653      0.00000
    275       5.8765      0.00000
    276       5.8881      0.00000
```
The first 12 valence levels, from the gap outwards: 1.4245 1.3532 1.2482 1.1528 1.1007 1.0859 1.0234 0.9876 0.9215 0.8922 0.8558 0.8291
The first 19 conduction levels, from the gap outwards: 5.8006 5.8093 5.8585 5.8653 5.8765 5.8881 5.8920 5.9037 5.9340 5.9410 5.9542 5.9731 6.0095 6.0443 6.0601 6.0750 6.1227 6.1661 6.1802

| Pattern | Separation, forward (eV) | Reversed (eV) | Their mean (eV) | Less that at rest (meV) | Valence edge's shift (meV) | Conduction edge's shift (meV) |
| --- | --- | --- | --- | --- | --- | --- |
| 1 | 4.4065 | 4.4071 | 4.4068 | −202.8 | +101.3 | −101.5 |
| 2 | 4.5865 | 4.5034 | 4.5449 | −64.7 | +50.8 | −13.9 |
| 3 | 4.3709 | 4.4161 | 4.3935 | −216.1 | +138.2 | −77.9 |

The mean shift of the gap is −161.2 meV, with a standard error of 48.4 meV over the 3 patterns.

#### Main supercell at 300 K

Pattern 1, forward: 22 cycles, energy −1252.6003 eV, root mean square force 0.438 eV/Å.

```
 spin component 2
 k-point     2 :       0.0000    0.0000    0.0000
  band No.  band energies     occupation
    265       1.0995      1.00000
    266       1.1746      1.00000
    267       1.2999      1.00000
    268       1.4759      1.00000
    269       1.5778      1.00000
    270       1.6285      1.00000
    271       5.6410      0.00000
    272       5.6928      0.00000
    273       5.7263      0.00000
    274       5.7486      0.00000
    275       5.7565      0.00000
    276       5.7802      0.00000
 spin component 1
 k-point     2 :       0.0000    0.0000    0.0000
  band No.  band energies     occupation
    265       1.0547      1.00000
    266       1.0710      1.00000
    267       1.0960      1.00000
    268       1.1857      1.00000
    269       1.2859      1.00000
    270       1.6120      1.00000
    271       5.6139      0.00000
    272       5.7559      0.00000
    273       5.7659      0.00000
    274       5.7851      0.00000
    275       5.7934      0.00000
    276       5.8118      0.00000
```
The first 12 valence levels, from the gap outwards: 1.6285 1.5778 1.4759 1.2999 1.1746 1.0995 1.0789 1.0028 0.9830 0.9546 0.8087 0.6984
The first 19 conduction levels, from the gap outwards: 5.6139 5.7559 5.7659 5.7851 5.7934 5.8118 5.8462 5.8623 5.8754 5.8960 5.9980 6.0531 6.0637 6.0817 6.0978 6.1122 6.1384 6.1936 6.2285

Pattern 1, reversed: 22 cycles, energy −1252.1259 eV, root mean square force 0.518 eV/Å.

```
 spin component 2
 k-point     2 :       0.0000    0.0000    0.0000
  band No.  band energies     occupation
    265       1.1260      1.00000
    266       1.2105      1.00000
    267       1.2471      1.00000
    268       1.3481      1.00000
    269       1.4947      1.00000
    270       1.6405      1.00000
    271       5.4289      0.00000
    272       5.6154      0.00000
    273       5.6504      0.00000
    274       5.8138      0.00000
    275       5.8930      0.00000
    276       5.9805      0.00000
 spin component 1
 k-point     2 :       0.0000    0.0000    0.0000
  band No.  band energies     occupation
    265       1.3567      1.00000
    266       1.3763      1.00000
    267       1.3960      1.00000
    268       1.4766      1.00000
    269       1.5758      1.00000
    270       1.6547      1.00000
    271       5.5342      0.00000
    272       5.5748      0.00000
    273       5.5902      0.00000
    274       5.6437      0.00000
    275       5.7894      0.00000
    276       5.8187      0.00000
```
The first 12 valence levels, from the gap outwards: 1.6405 1.4947 1.3481 1.2471 1.2105 1.1260 1.0695 1.0018 0.9067 0.8204 0.6618 0.6468
The first 19 conduction levels, from the gap outwards: 5.5342 5.5748 5.5902 5.6437 5.7894 5.8187 5.8371 5.8517 5.8612 5.9498 6.0061 6.0466 6.0742 6.0774 6.1007 6.1321 6.1368 6.1496 6.2171

Pattern 2, forward: 22 cycles, energy −1251.2354 eV, root mean square force 0.775 eV/Å.

```
 spin component 2
 k-point     2 :       0.0000    0.0000    0.0000
  band No.  band energies     occupation
    265       1.0111      1.00000
    266       1.1472      1.00000
    267       1.1661      1.00000
    268       1.2865      1.00000
    269       1.3268      1.00000
    270       1.4661      1.00000
    271       5.5895      0.00000
    272       5.6899      0.00000
    273       5.7479      0.00000
    274       5.7958      0.00000
    275       5.8708      0.00000
    276       5.9154      0.00000
 spin component 1
 k-point     2 :       0.0000    0.0000    0.0000
  band No.  band energies     occupation
    265       1.2963      1.00000
    266       1.3313      1.00000
    267       1.4442      1.00000
    268       1.4872      1.00000
    269       1.5873      1.00000
    270       1.6846      1.00000
    271       5.7098      0.00000
    272       5.7375      0.00000
    273       5.7565      0.00000
    274       5.7909      0.00000
    275       5.7936      0.00000
    276       5.8152      0.00000
```
The first 12 valence levels, from the gap outwards: 1.4661 1.3268 1.2865 1.1661 1.1472 1.0111 0.9116 0.8798 0.8454 0.7977 0.7749 0.6997
The first 19 conduction levels, from the gap outwards: 5.7098 5.7375 5.7565 5.7909 5.7936 5.8152 5.8350 5.8597 5.8744 5.8891 5.9107 5.9346 5.9385 5.9552 5.9691 5.9970 6.0156 6.0455 6.0841

Pattern 2, reversed: 24 cycles, energy −1251.5685 eV, root mean square force 0.699 eV/Å.

```
 spin component 2
 k-point     2 :       0.0000    0.0000    0.0000
  band No.  band energies     occupation
    265       1.3321      1.00000
    266       1.4329      1.00000
    267       1.5364      1.00000
    268       1.5689      1.00000
    269       1.6318      1.00000
    270       1.6932      1.00000
    271       5.5149      0.00000
    272       5.5908      0.00000
    273       5.6118      0.00000
    274       5.8178      0.00000
    275       5.8749      0.00000
    276       5.8922      0.00000
 spin component 1
 k-point     2 :       0.0000    0.0000    0.0000
  band No.  band energies     occupation
    265       1.2146      1.00000
    266       1.2456      1.00000
    267       1.3077      1.00000
    268       1.3648      1.00000
    269       1.4784      1.00000
    270       1.8352      1.00000
    271       5.8405      0.00000
    272       5.9120      0.00000
    273       5.9567      0.00000
    274       5.9672      0.00000
    275       5.9855      0.00000
    276       6.0050      0.00000
```
The first 12 valence levels, from the gap outwards: 1.6932 1.6318 1.5689 1.5364 1.4329 1.3321 1.2517 1.0997 1.0625 1.0175 1.0022 0.9391
The first 19 conduction levels, from the gap outwards: 5.8405 5.9120 5.9567 5.9672 5.9855 6.0050 6.0117 6.0193 6.0448 6.0504 6.0651 6.0710 6.0856 6.1161 6.1302 6.1378 6.1730 6.1862 6.2071

Pattern 3, forward: 23 cycles, energy −1251.3735 eV, root mean square force 0.660 eV/Å.

```
 spin component 2
 k-point     2 :       0.0000    0.0000    0.0000
  band No.  band energies     occupation
    265       1.2429      1.00000
    266       1.2900      1.00000
    267       1.4116      1.00000
    268       1.4622      1.00000
    269       1.6487      1.00000
    270       1.9376      1.00000
    271       5.6337      0.00000
    272       5.6731      0.00000
    273       5.6972      0.00000
    274       5.7573      0.00000
    275       5.7980      0.00000
    276       5.8119      0.00000
 spin component 1
 k-point     2 :       0.0000    0.0000    0.0000
  band No.  band energies     occupation
    265       1.1812      1.00000
    266       1.2141      1.00000
    267       1.3420      1.00000
    268       1.4313      1.00000
    269       1.4801      1.00000
    270       1.6179      1.00000
    271       5.6656      0.00000
    272       5.7020      0.00000
    273       5.7320      0.00000
    274       5.7731      0.00000
    275       5.8912      0.00000
    276       5.9295      0.00000
```
The first 12 valence levels, from the gap outwards: 1.9376 1.6487 1.4622 1.4116 1.2900 1.2429 1.1868 1.1806 1.0672 0.9123 0.8250 0.7332
The first 19 conduction levels, from the gap outwards: 5.6656 5.7020 5.7320 5.7731 5.8912 5.9295 5.9572 5.9777 5.9887 6.0112 6.0302 6.0524 6.0729 6.1035 6.1234 6.1552 6.1637 6.1780 6.2039

Pattern 3, reversed: 23 cycles, energy −1251.6034 eV, root mean square force 0.559 eV/Å.

```
 spin component 2
 k-point     2 :       0.0000    0.0000    0.0000
  band No.  band energies     occupation
    265       1.0843      1.00000
    266       1.1633      1.00000
    267       1.2745      1.00000
    268       1.3574      1.00000
    269       1.5034      1.00000
    270       1.7106      1.00000
    271       5.7076      0.00000
    272       5.8054      0.00000
    273       5.8268      0.00000
    274       5.8496      0.00000
    275       5.8652      0.00000
    276       5.8793      0.00000
 spin component 1
 k-point     2 :       0.0000    0.0000    0.0000
  band No.  band energies     occupation
    265       1.2416      1.00000
    266       1.3709      1.00000
    267       1.4268      1.00000
    268       1.4642      1.00000
    269       1.5363      1.00000
    270       1.6623      1.00000
    271       5.6835      0.00000
    272       5.7207      0.00000
    273       5.7314      0.00000
    274       5.7369      0.00000
    275       5.7615      0.00000
    276       5.7754      0.00000
```
The first 12 valence levels, from the gap outwards: 1.7106 1.5034 1.3574 1.2745 1.1633 1.0843 1.0341 0.9645 0.9135 0.8623 0.7355 0.6668
The first 19 conduction levels, from the gap outwards: 5.6835 5.7207 5.7314 5.7369 5.7615 5.7754 5.8177 5.8683 5.8902 5.9225 5.9359 5.9439 5.9641 5.9740 6.0019 6.0172 6.1309 6.1859 6.2359

| Pattern | Separation, forward (eV) | Reversed (eV) | Their mean (eV) | Less that at rest (meV) | Valence edge's shift (meV) | Conduction edge's shift (meV) |
| --- | --- | --- | --- | --- | --- | --- |
| 1 | 4.0817 | 3.9869 | 4.0343 | −575.3 | +312.8 | −262.5 |
| 2 | 4.3272 | 4.2137 | 4.2705 | −339.1 | +256.9 | −82.3 |
| 3 | 3.8906 | 4.0951 | 3.9929 | −616.7 | +427.5 | −189.3 |

The mean shift of the gap is −510.4 meV, with a standard error of 86.5 meV over the 3 patterns.

#### Main supercell at 600 K

Pattern 1, forward: 23 cycles, energy −1249.1935 eV, root mean square force 0.727 eV/Å.

```
 spin component 2
 k-point     2 :       0.0000    0.0000    0.0000
  band No.  band energies     occupation
    265       1.1121      1.00000
    266       1.1954      1.00000
    267       1.3334      1.00000
    268       1.5396      1.00000
    269       1.7347      1.00000
    270       1.8439      1.00000
    271       5.4976      0.00000
    272       5.5747      0.00000
    273       5.6110      0.00000
    274       5.6358      0.00000
    275       5.6472      0.00000
    276       5.6835      0.00000
 spin component 1
 k-point     2 :       0.0000    0.0000    0.0000
  band No.  band energies     occupation
    265       1.0207      1.00000
    266       1.0633      1.00000
    267       1.1277      1.00000
    268       1.1969      1.00000
    269       1.3347      1.00000
    270       1.7938      1.00000
    271       5.4493      0.00000
    272       5.6629      0.00000
    273       5.6881      0.00000
    274       5.6955      0.00000
    275       5.7065      0.00000
    276       5.7160      0.00000
```
The first 12 valence levels, from the gap outwards: 1.8439 1.7347 1.5396 1.3334 1.1954 1.1121 1.0760 0.9954 0.9809 0.9536 0.9292 0.8034
The first 19 conduction levels, from the gap outwards: 5.4493 5.6629 5.6881 5.6955 5.7065 5.7160 5.7633 5.7798 5.7989 5.8400 5.9247 5.9791 5.9859 6.0319 6.0435 6.0763 6.1134 6.1307 6.2112

Pattern 1, reversed: 22 cycles, energy −1248.0639 eV, root mean square force 0.861 eV/Å.

```
 spin component 2
 k-point     2 :       0.0000    0.0000    0.0000
  band No.  band energies     occupation
    265       1.1608      1.00000
    266       1.2375      1.00000
    267       1.3095      1.00000
    268       1.4079      1.00000
    269       1.6961      1.00000
    270       1.7654      1.00000
    271       5.1456      0.00000
    272       5.4152      0.00000
    273       5.4739      0.00000
    274       5.6421      0.00000
    275       5.7566      0.00000
    276       5.9112      0.00000
 spin component 1
 k-point     2 :       0.0000    0.0000    0.0000
  band No.  band energies     occupation
    265       1.4339      1.00000
    266       1.4806      1.00000
    267       1.4987      1.00000
    268       1.6120      1.00000
    269       1.7581      1.00000
    270       1.8814      1.00000
    271       5.3291      0.00000
    272       5.3767      0.00000
    273       5.3973      0.00000
    274       5.4510      0.00000
    275       5.6550      0.00000
    276       5.7012      0.00000
```
The first 12 valence levels, from the gap outwards: 1.7654 1.6961 1.4079 1.3095 1.2375 1.1608 1.0293 0.9650 0.8835 0.8155 0.7568 0.6635
The first 19 conduction levels, from the gap outwards: 5.3291 5.3767 5.3973 5.4510 5.6550 5.7012 5.7522 5.7652 5.7824 5.8016 5.9311 5.9749 5.9830 6.0482 6.0663 6.1124 6.1366 6.1499 6.1631

Pattern 2, forward: 22 cycles, energy −1245.3649 eV, root mean square force 1.613 eV/Å.

```
 spin component 2
 k-point     2 :       0.0000    0.0000    0.0000
  band No.  band energies     occupation
    265       0.9769      1.00000
    266       1.1775      1.00000
    267       1.2250      1.00000
    268       1.3551      1.00000
    269       1.4123      1.00000
    270       1.5910      1.00000
    271       5.2638      0.00000
    272       5.4499      0.00000
    273       5.5666      0.00000
    274       5.6317      0.00000
    275       5.7210      0.00000
    276       5.7958      0.00000
 spin component 1
 k-point     2 :       0.0000    0.0000    0.0000
  band No.  band energies     occupation
    265       1.3412      1.00000
    266       1.4154      1.00000
    267       1.6028      1.00000
    268       1.6593      1.00000
    269       1.7651      1.00000
    270       1.8650      1.00000
    271       5.6223      0.00000
    272       5.6384      0.00000
    273       5.6575      0.00000
    274       5.6951      0.00000
    275       5.6984      0.00000
    276       5.7298      0.00000
```
The first 12 valence levels, from the gap outwards: 1.5910 1.4123 1.3551 1.2250 1.1775 0.9769 0.8953 0.8694 0.8169 0.7813 0.7670 0.7227
The first 19 conduction levels, from the gap outwards: 5.6223 5.6384 5.6575 5.6951 5.6984 5.7298 5.7442 5.7822 5.8061 5.8182 5.8375 5.8596 5.8843 5.9165 5.9173 5.9496 5.9820 6.0138 6.0689

Pattern 2, reversed: 22 cycles, energy −1246.4519 eV, root mean square force 1.433 eV/Å.

```
 spin component 2
 k-point     2 :       0.0000    0.0000    0.0000
  band No.  band energies     occupation
    265       1.4102      1.00000
    266       1.5910      1.00000
    267       1.6965      1.00000
    268       1.7403      1.00000
    269       1.8391      1.00000
    270       1.9762      1.00000
    271       5.3034      0.00000
    272       5.3897      0.00000
    273       5.4219      0.00000
    274       5.6960      0.00000
    275       5.7854      0.00000
    276       5.8342      0.00000
 spin component 1
 k-point     2 :       0.0000    0.0000    0.0000
  band No.  band energies     occupation
    265       1.3318      1.00000
    266       1.3487      1.00000
    267       1.4181      1.00000
    268       1.4946      1.00000
    269       1.6638      1.00000
    270       2.1188      1.00000
    271       5.6775      0.00000
    272       5.8686      0.00000
    273       5.9092      0.00000
    274       5.9381      0.00000
    275       5.9594      0.00000
    276       5.9778      0.00000
```
The first 12 valence levels, from the gap outwards: 1.9762 1.8391 1.7403 1.6965 1.5910 1.4102 1.3149 1.1341 1.0960 1.0473 0.9605 0.9158
The first 19 conduction levels, from the gap outwards: 5.6775 5.8686 5.9092 5.9381 5.9594 5.9778 5.9818 6.0177 6.0339 6.0419 6.0647 6.0830 6.1106 6.1333 6.1457 6.1542 6.1894 6.2182 6.2428

Pattern 3, forward: 23 cycles, energy −1246.1443 eV, root mean square force 1.274 eV/Å.

```
 spin component 2
 k-point     2 :       0.0000    0.0000    0.0000
  band No.  band energies     occupation
    265       1.3034      1.00000
    266       1.3655      1.00000
    267       1.5343      1.00000
    268       1.5918      1.00000
    269       1.8558      1.00000
    270       2.3294      1.00000
    271       5.4712      0.00000
    272       5.5193      0.00000
    273       5.5554      0.00000
    274       5.6288      0.00000
    275       5.6537      0.00000
    276       5.7295      0.00000
 spin component 1
 k-point     2 :       0.0000    0.0000    0.0000
  band No.  band energies     occupation
    265       1.2604      1.00000
    266       1.2817      1.00000
    267       1.4397      1.00000
    268       1.6273      1.00000
    269       1.6900      1.00000
    270       1.8402      1.00000
    271       5.5502      0.00000
    272       5.5784      0.00000
    273       5.5878      0.00000
    274       5.6331      0.00000
    275       5.8534      0.00000
    276       5.8672      0.00000
```
The first 12 valence levels, from the gap outwards: 2.3294 1.8558 1.5918 1.5343 1.3655 1.3034 1.2584 1.2134 1.1020 0.9362 0.8830 0.8057
The first 19 conduction levels, from the gap outwards: 5.5502 5.5784 5.5878 5.6331 5.8534 5.8672 5.9053 5.9477 5.9550 5.9679 5.9836 6.0192 6.0559 6.0685 6.0956 6.1289 6.1530 6.1618 6.1821

Pattern 3, reversed: 23 cycles, energy −1246.9352 eV, root mean square force 0.993 eV/Å.

```
 spin component 2
 k-point     2 :       0.0000    0.0000    0.0000
  band No.  band energies     occupation
    265       1.1538      1.00000
    266       1.2514      1.00000
    267       1.3521      1.00000
    268       1.4893      1.00000
    269       1.6501      1.00000
    270       1.9656      1.00000
    271       5.5602      0.00000
    272       5.7033      0.00000
    273       5.7287      0.00000
    274       5.7644      0.00000
    275       5.7830      0.00000
    276       5.8029      0.00000
 spin component 1
 k-point     2 :       0.0000    0.0000    0.0000
  band No.  band energies     occupation
    265       1.2965      1.00000
    266       1.4886      1.00000
    267       1.5647      1.00000
    268       1.6086      1.00000
    269       1.7057      1.00000
    270       1.8982      1.00000
    271       5.5559      0.00000
    272       5.5877      0.00000
    273       5.6183      0.00000
    274       5.6344      0.00000
    275       5.6562      0.00000
    276       5.6691      0.00000
```
The first 12 valence levels, from the gap outwards: 1.9656 1.6501 1.4893 1.3521 1.2514 1.1538 1.0301 0.9710 0.9440 0.8886 0.8481 0.7420
The first 19 conduction levels, from the gap outwards: 5.5559 5.5877 5.6183 5.6344 5.6562 5.6691 5.7356 5.7948 5.7988 5.8614 5.8696 5.8911 5.9027 5.9263 5.9362 5.9495 6.0155 6.1433 6.1595

| Pattern | Separation, forward (eV) | Reversed (eV) | Their mean (eV) | Less that at rest (meV) | Valence edge's shift (meV) | Conduction edge's shift (meV) |
| --- | --- | --- | --- | --- | --- | --- |
| 1 | 3.7668 | 3.6221 | 3.6945 | −915.1 | +487.4 | −427.7 |
| 2 | 4.1287 | 3.8654 | 3.9970 | −612.6 | +432.0 | −180.5 |
| 3 | 3.4717 | 3.7639 | 3.6178 | −991.8 | +677.6 | −314.2 |

The mean shift of the gap is −839.8 meV, with a standard error of 115.8 meV over the 3 patterns.

### The small supercell, of 20 atoms

At rest its 180 electrons fill 90 and 90 bands in the two spins. VASP's settings, its cycles and its levels round the gap were:

```
ENCUT = 500
EDIFF = 6e-06
NBANDS = 108
ISMEAR = 0
SIGMA = 0.02
ISPIN = 2
NUPDOWN = 0
LDAU = True
LDAUL = -1 2 -1
LDAUU = 0.0 1.6 0.0
METAGGA = R2SCAN
LUSE_VDW = True
BPARAM = 11.95
CPARAM = 0.0093
ISYM = -1
```

```
       N       E                     dE             d eps       ncg     rms          rms(c)
DAV:   1     0.267411775802E+04    0.26741E+04   -0.74467E+04   992   0.162E+03
DAV:   2     0.144674692046E+03   -0.25294E+04   -0.24521E+04  1528   0.964E+02
DAV:   3    -0.380468442095E+03   -0.52514E+03   -0.49974E+03  1720   0.497E+02
DAV:   4    -0.464223436590E+03   -0.83755E+02   -0.81889E+02  1704   0.260E+02
DAV:   5    -0.473999408425E+03   -0.97760E+01   -0.96221E+01  1696   0.987E+01
DAV:   6    -0.475702634265E+03   -0.17032E+01   -0.16775E+01  1680   0.300E+01    0.233E+01
DAV:   7    -0.420582529536E+03    0.55120E+02   -0.60546E+01  1528   0.850E+01    0.114E+01
DAV:   8    -0.420360084772E+03    0.22244E+00   -0.13289E+01  1704   0.329E+01    0.808E+00
DAV:   9    -0.420105635253E+03    0.25445E+00   -0.35660E+00  1568   0.246E+01    0.470E+00
DAV:  10    -0.420060432821E+03    0.45202E-01   -0.93747E-01  1648   0.916E+00    0.330E+00
DAV:  11    -0.420105874242E+03   -0.45441E-01   -0.51064E-01  1264   0.107E+01    0.829E-01
DAV:  12    -0.420103309028E+03    0.25652E-02   -0.72791E-02  1644   0.393E+00    0.646E-01
DAV:  13    -0.420102704869E+03    0.60416E-03   -0.18174E-02  1552   0.812E-01    0.324E-01
DAV:  14    -0.420103475298E+03   -0.77043E-03   -0.46484E-03  1676   0.572E-01    0.192E-01
DAV:  15    -0.420103497970E+03   -0.22672E-04   -0.98544E-04  1656   0.386E-01    0.128E-01
DAV:  16    -0.420103068743E+03    0.42923E-03   -0.47513E-04  1588   0.201E-01    0.610E-02
DAV:  17    -0.420102838744E+03    0.23000E-03   -0.76849E-05  1240   0.137E-01    0.365E-02
DAV:  18    -0.420102776910E+03    0.61834E-04   -0.66401E-05   972   0.664E-02    0.183E-02
DAV:  19    -0.420102769007E+03    0.79032E-05   -0.12490E-05   688   0.531E-02    0.139E-02
DAV:  20    -0.420102787512E+03   -0.18505E-04   -0.60998E-06   672   0.471E-02    0.668E-03
DAV:  21    -0.420102801586E+03   -0.14074E-04   -0.16030E-05   792   0.435E-02    0.374E-03
DAV:  22    -0.420102801070E+03    0.51600E-06   -0.52522E-06   668   0.468E-02
   1 F= -.42010280E+03 E0= -.42010280E+03  d E =-.457003E-23  mag=    -0.0000
```

```
 spin component 2
 k-point     2 :       0.0000    0.0000    0.0000
  band No.  band energies     occupation
     85       0.2413      1.00000
     86       0.3873      1.00000
     87       1.0415      1.00000
     88       1.0518      1.00000
     89       1.2275      0.95246
     90       1.2406      0.77177
     91       5.8522      0.00000
     92       5.8677      0.00000
     93       5.9238      0.00000
     94       5.9282      0.00000
     95       5.9388      0.00000
     96       5.9418      0.00000
 spin component 1
 k-point     2 :       0.0000    0.0000    0.0000
  band No.  band energies     occupation
     85       0.2404      1.00000
     86       0.3874      1.00000
     87       1.0394      1.00000
     88       1.0502      1.00000
     89       1.2275      0.95271
     90       1.2367      0.84674
     91       5.8513      0.00000
     92       5.8695      0.00000
     93       5.9233      0.00000
     94       5.9271      0.00000
     95       5.9415      0.00000
     96       5.9442      0.00000
```
The first 7 conduction levels, from the gap outwards: 5.8513 5.8695 5.9233 5.9271 5.9415 5.9442 6.0313

In the supercell's zone the valence edge lies at Γ in spin 2 (the other spin's is within 10 meV), and the conduction edge at Γ in spin 1 (the other spin's is within 10 meV). The gap at rest is 5.8513 − 1.2406 = 4.6107 eV, the energy is −420.1028 eV, and the root mean square force 0.051 eV/Å.

Vibrations mix levels that are closer than a phonon's energy, which here reaches 36 meV. So each edge is followed as the mean of a group of levels, cut off at the widest spacing that starts within 36 meV of the edge and ends beyond 35 meV. That is the mean of 2 levels within 0.013 eV for the valence edge, at 1.2340 eV, and the mean of 2 levels within 0.018 eV for the conduction edge, at 5.8604 eV. Their separation at rest is 4.6264 eV, and its change is taken as the gap's shift.

#### Small supercell at 300 K

Pattern 1, forward: 20 cycles, energy −416.5616 eV, root mean square force 1.655 eV/Å.

```
 spin component 2
 k-point     2 :       0.0000    0.0000    0.0000
  band No.  band energies     occupation
     85       0.5964      1.00000
     86       0.6276      1.00000
     87       1.0040      1.00000
     88       1.1078      1.00000
     89       1.5447      1.00000
     90       2.0016      0.04091
     91       5.6996      0.00000
     92       5.7391      0.00000
     93       5.7999      0.00000
     94       5.8765      0.00000
     95       5.9172      0.00000
     96       5.9693      0.00000
 spin component 1
 k-point     2 :       0.0000    0.0000    0.0000
  band No.  band energies     occupation
     85       0.4925      1.00000
     86       0.6468      1.00000
     87       0.7758      1.00000
     88       0.9716      1.00000
     89       1.3413      1.00000
     90       1.7130      1.00000
     91       5.8961      0.00000
     92       5.9246      0.00000
     93       5.9545      0.00000
     94       5.9934      0.00000
     95       6.0083      0.00000
     96       6.0433      0.00000
```
The first 7 conduction levels, from the gap outwards: 5.8961 5.9246 5.9545 5.9934 6.0083 6.0433 6.0518

Pattern 1, reversed: 19 cycles, energy −418.2436 eV, root mean square force 0.654 eV/Å.

```
 spin component 2
 k-point     2 :       0.0000    0.0000    0.0000
  band No.  band energies     occupation
     85       0.4654      1.00000
     86       0.5439      1.00000
     87       0.7779      1.00000
     88       0.9214      1.00000
     89       1.4576      1.00000
     90       1.5548      1.00000
     91       5.8865      0.00000
     92       5.9176      0.00000
     93       5.9469      0.00000
     94       5.9778      0.00000
     95       5.9932      0.00000
     96       6.0056      0.00000
 spin component 1
 k-point     2 :       0.0000    0.0000    0.0000
  band No.  band energies     occupation
     85       0.5506      1.00000
     86       0.5755      1.00000
     87       0.9285      1.00000
     88       1.1140      1.00000
     89       1.7741      1.00000
     90       1.8443      0.98713
     91       5.8246      0.00000
     92       5.8529      0.00000
     93       5.9035      0.00000
     94       5.9345      0.00000
     95       5.9685      0.00000
     96       5.9766      0.00000
```
The first 7 conduction levels, from the gap outwards: 5.8246 5.8529 5.9035 5.9345 5.9685 5.9766 6.0259

Pattern 2, forward: 23 cycles, energy −418.6607 eV, root mean square force 0.701 eV/Å.

```
 spin component 2
 k-point     2 :       0.0000    0.0000    0.0000
  band No.  band energies     occupation
     85       0.4540      1.00000
     86       0.6168      1.00000
     87       0.7042      1.00000
     88       0.9050      1.00000
     89       1.0620      1.00000
     90       1.3806      0.90994
     91       5.8370      0.00000
     92       5.8897      0.00000
     93       5.8995      0.00000
     94       5.9202      0.00000
     95       5.9494      0.00000
     96       5.9522      0.00000
 spin component 1
 k-point     2 :       0.0000    0.0000    0.0000
  band No.  band energies     occupation
     85       0.4740      1.00000
     86       0.6245      1.00000
     87       0.9871      1.00000
     88       1.1678      1.00000
     89       1.2857      1.00000
     90       1.4867      1.00000
     91       5.6199      0.00000
     92       5.6642      0.00000
     93       5.7202      0.00000
     94       5.9116      0.00000
     95       5.9614      0.00000
     96       5.9851      0.00000
```
The first 7 conduction levels, from the gap outwards: 5.6199 5.6642 5.7202 5.9116 5.9614 5.9851 6.0293

Pattern 2, reversed: 23 cycles, energy −419.0789 eV, root mean square force 0.411 eV/Å.

```
 spin component 2
 k-point     2 :       0.0000    0.0000    0.0000
  band No.  band energies     occupation
     85       0.4069      1.00000
     86       0.5145      1.00000
     87       0.9915      1.00000
     88       1.2240      1.00000
     89       1.3665      1.00000
     90       1.4841      0.81984
     91       5.7277      0.00000
     92       5.7962      0.00000
     93       5.8311      0.00000
     94       5.8609      0.00000
     95       5.9108      0.00000
     96       5.9389      0.00000
 spin component 1
 k-point     2 :       0.0000    0.0000    0.0000
  band No.  band energies     occupation
     85       0.3950      1.00000
     86       0.4811      1.00000
     87       0.8269      1.00000
     88       0.9702      1.00000
     89       1.0494      1.00000
     90       1.3286      1.00000
     91       5.8326      0.00000
     92       5.8607      0.00000
     93       5.9288      0.00000
     94       5.9712      0.00000
     95       5.9975      0.00000
     96       6.0148      0.00000
```
The first 7 conduction levels, from the gap outwards: 5.8326 5.8607 5.9288 5.9712 5.9975 6.0148 6.0734

| Pattern | Separation, forward (eV) | Reversed (eV) | Their mean (eV) | Less that at rest (meV) | Valence edge's shift (meV) | Conduction edge's shift (meV) |
| --- | --- | --- | --- | --- | --- | --- |
| 1 | 4.1372 | 4.3326 | 4.2349 | −391.5 | +405.6 | +14.1 |
| 2 | 4.4207 | 4.4214 | 4.4211 | −205.3 | +89.3 | −116.0 |

The mean shift of the gap is −298.4 meV, with a standard error of 93.1 meV over the 2 patterns.

### Wider groups of levels

Displacements also make the edge's levels repel those a little further out. That narrows the gap in the real crystal too, but a supercell holds only a few of those levels, and one that happens to lie close can push far too hard. In a flat band the outermost level is also just that of the site which the displacements favour most. The mean of a wider group, cut off at the widest spacing between 0.15 and 0.35 eV from the edge, has none of these effects among its own levels, real or not, though it keeps those with deeper ones, and may take in other bands that move differently. Its difference from the edge's own shift is counted as an error. In the main supercell the wide groups have 12 and 19 of the valence and conduction levels, whose means lie 4.8988 eV apart at rest. In the small supercell the wide groups have 4 and 7 of the valence and conduction levels, whose means lie 4.7865 eV apart at rest.

| Supercell | T (K) | Pattern | Separation, forward (eV) | Reversed (eV) | Their mean less that at rest (meV) |
| --- | --- | --- | --- | --- | --- |
| Main | 0 | 1 | 4.8650 | 4.8954 | −18.6 |
| Main | 0 | 2 | 4.9215 | 4.8331 | −21.4 |
| Main | 0 | 3 | 4.8502 | 4.8931 | −27.1 |
| Main | 300 | 1 | 4.7974 | 4.8175 | −91.3 |
| Main | 300 | 2 | 4.8640 | 4.7535 | −90.0 |
| Main | 300 | 3 | 4.7433 | 4.8046 | −124.8 |
| Main | 600 | 1 | 4.6654 | 4.6790 | −226.6 |
| Main | 600 | 2 | 4.7730 | 4.6459 | −189.3 |
| Main | 600 | 3 | 4.5831 | 4.6361 | −289.2 |
| Small | 300 | 1 | 4.5672 | 4.7487 | −128.6 |
| Small | 300 | 2 | 4.8287 | 4.6876 | −28.4 |

### The amplitudes against DFT's forces

The displaced supercells also test the amplitudes. DFT's forces F do the work W = −F·u against the displacements u, which for harmonic motion is twice the energy E above rest. So 2E − W/2 is the quadratic part of DFT's energy, which should equal the potential's harmonic energy, and W/2 − E is the quartic part.

| T (K) | Pattern | Potential's harmonic energy (eV) | E, mean of the pair (eV) | W, mean of the pair (eV) | Quadratic part (eV) | Quartic part (eV) |
| --- | --- | --- | --- | --- | --- | --- |
| 0 | 1 | 0.705 | 0.796 | 1.607 | 0.789 | 0.007 |
| 0 | 2 | 0.705 | 0.842 | 1.714 | 0.827 | 0.015 |
| 0 | 3 | 0.705 | 0.884 | 1.783 | 0.876 | 0.008 |
| 300 | 1 | 2.384 | 3.509 | 7.398 | 3.318 | 0.190 |
| 300 | 2 | 2.384 | 4.470 | 10.123 | 3.878 | 0.592 |
| 300 | 3 | 2.384 | 4.383 | 9.455 | 4.039 | 0.345 |
| 600 | 1 | 4.624 | 7.243 | 15.949 | 6.511 | 0.732 |
| 600 | 2 | 4.624 | 9.963 | 24.577 | 7.638 | 2.325 |
| 600 | 3 | 4.624 | 9.332 | 21.494 | 7.917 | 1.415 |

The mean work over twice the potential's mean harmonic energy is r = 1.206 at 0 K, r = 1.886 at 300 K and r = 2.235 at 600 K. A ratio above 1, from either part, means that DFT's own amplitudes would be smaller. Their squares, and with them the shift, go as 1/√r at 0 K and nearer to 1/r when warm.

### Along molecular dynamics at 300 K

Harmonic displacements can strain bonds that real motion would keep, both because they run in straight lines and because the potential's modes are laid on DFT's positions, which aren't quite its own. As a check, the main supercell was also run by classical Langevin dynamics in PET-MAD at the static lattice, in steps of 3 fs. Its 11.4 ps took 477 s of wall time on 16 virtual x86-64 CPUs (AMD EPYC), loading included. Every atom was given a mass of 30 u, which leaves classical averages over positions unchanged. This has the potential's full anharmonicity, and no zero-point motion. The shifts are measured from the potential's own structure at rest, which cancels part of its error in the structure. In DFT that structure lies +4.884 eV from the one used above, with a root mean square force of 0.968 eV/Å, and its levels were:

```
 spin component 2
 k-point     2 :       0.0000    0.0000    0.0000
  band No.  band energies     occupation
    265       1.5299      1.00000
    266       1.5299      1.00000
    267       1.5939      1.00000
    268       1.5939      1.00000
    269       1.7119      1.00000
    270       1.7554      1.00000
    271       5.9933      0.00000
    272       6.0035      0.00000
    273       6.0791      0.00000
    274       6.0791      0.00000
    275       6.0851      0.00000
    276       6.0856      0.00000
```
The first 12 valence levels, from the gap outwards: 1.7554 1.7119 1.5939 1.5939 1.5299 1.5299 1.4654 1.4608 1.4608 1.4191 1.4191 1.4172
The first 19 conduction levels, from the gap outwards: 5.9933 6.0035 6.0791 6.0791 6.0851 6.0856 6.0881 6.0882 6.0911 6.0977 6.1477 6.1478 6.2060 6.2061 6.2109 6.2109 6.2160 6.2160 6.2626

Its gap is 4.2379 eV, −359.5 meV from that of DFT's structure. As above, the valence edge is the mean of 2 and the conduction edge of 2 of its levels, and their separation is 5.9984 − 1.7336 = 4.2648 eV.

Snapshot 1, at 3 ps:

```
 spin component 2
 k-point     2 :       0.0000    0.0000    0.0000
  band No.  band energies     occupation
    265       1.3189      1.00000
    266       1.4422      1.00000
    267       1.5567      1.00000
    268       1.5862      1.00000
    269       1.7589      1.00000
    270       2.1463      1.00000
    271       5.5027      0.00000
    272       5.7191      0.00000
    273       5.7253      0.00000
    274       5.7814      0.00000
    275       5.8335      0.00000
    276       5.8404      0.00000
```
The first 12 valence levels, from the gap outwards: 2.1463 1.7589 1.5862 1.5567 1.4422 1.3189 1.2439 1.1924 1.1098 1.0235 0.9692 0.8787
The first 19 conduction levels, from the gap outwards: 5.5027 5.7191 5.7253 5.7814 5.8335 5.8404 5.9083 5.9430 5.9826 6.0162 6.0398 6.0653 6.0912 6.1053 6.1354 6.1725 6.2309 6.3712 6.4322

Snapshot 2, at 4.2 ps:

```
 spin component 2
 k-point     2 :       0.0000    0.0000    0.0000
  band No.  band energies     occupation
    265       1.4899      1.00000
    266       1.6899      1.00000
    267       1.7265      1.00000
    268       1.8194      1.00000
    269       2.1064      1.00000
    270       2.3493      1.00000
    271       5.4940      0.00000
    272       5.6408      0.00000
    273       5.6554      0.00000
    274       5.7728      0.00000
    275       5.8207      0.00000
    276       5.8393      0.00000
```
The first 12 valence levels, from the gap outwards: 2.3493 2.1064 1.8194 1.7265 1.6899 1.4899 1.4544 1.4076 1.1319 1.1067 0.9690 0.9470
The first 19 conduction levels, from the gap outwards: 5.4940 5.6408 5.6554 5.7728 5.8207 5.8393 5.8696 5.9206 5.9791 6.0005 6.0144 6.0468 6.0634 6.0754 6.2058 6.2241 6.2507 6.2612 6.2864

Snapshot 3, at 5.4 ps:

```
 spin component 2
 k-point     2 :       0.0000    0.0000    0.0000
  band No.  band energies     occupation
    265       1.3475      1.00000
    266       1.3892      1.00000
    267       1.5170      1.00000
    268       1.7876      1.00000
    269       2.1370      1.00000
    270       2.2746      1.00000
    271       5.7858      0.00000
    272       5.8300      0.00000
    273       5.8942      0.00000
    274       5.9162      0.00000
    275       5.9576      0.00000
    276       5.9732      0.00000
```
The first 12 valence levels, from the gap outwards: 2.2746 2.1370 1.7876 1.5170 1.3892 1.3475 1.3127 1.2829 1.1895 1.1098 1.0581 0.9810
The first 19 conduction levels, from the gap outwards: 5.7858 5.8300 5.8942 5.9162 5.9576 5.9732 5.9973 6.0207 6.0341 6.0475 6.0591 6.0915 6.1102 6.1235 6.1579 6.1753 6.1838 6.1968 6.2223

Snapshot 4, at 6.6 ps:

```
 spin component 2
 k-point     2 :       0.0000    0.0000    0.0000
  band No.  band energies     occupation
    265       1.5118      1.00000
    266       1.5827      1.00000
    267       1.6903      1.00000
    268       1.7792      1.00000
    269       1.8906      1.00000
    270       1.9250      1.00000
    271       5.6547      0.00000
    272       5.7078      0.00000
    273       5.7681      0.00000
    274       5.8040      0.00000
    275       5.8153      0.00000
    276       5.8229      0.00000
```
The first 12 valence levels, from the gap outwards: 1.9250 1.8906 1.7792 1.6903 1.5827 1.5118 1.4553 1.3450 1.2231 1.0993 1.0586 0.9144
The first 19 conduction levels, from the gap outwards: 5.6547 5.7078 5.7681 5.8040 5.8153 5.8229 5.8584 5.9384 5.9435 5.9703 6.0214 6.0373 6.0784 6.0959 6.1612 6.1744 6.1898 6.2206 6.2510

Snapshot 5, at 7.8 ps:

```
 spin component 2
 k-point     2 :       0.0000    0.0000    0.0000
  band No.  band energies     occupation
    265       1.5604      1.00000
    266       1.5830      1.00000
    267       1.7343      1.00000
    268       1.7692      1.00000
    269       1.9934      1.00000
    270       2.1762      1.00000
    271       5.6734      0.00000
    272       5.7479      0.00000
    273       5.8003      0.00000
    274       5.8118      0.00000
    275       5.8302      0.00000
    276       5.8586      0.00000
```
The first 12 valence levels, from the gap outwards: 2.1762 1.9934 1.7692 1.7343 1.5830 1.5604 1.4531 1.4040 1.2524 1.2051 1.0996 1.0401
The first 19 conduction levels, from the gap outwards: 5.6734 5.7479 5.8003 5.8118 5.8302 5.8586 5.8915 5.8953 5.9176 5.9407 5.9614 5.9689 6.0258 6.0655 6.0802 6.1159 6.2240 6.2971 6.3252

Snapshot 6, at 9 ps:

```
 spin component 2
 k-point     2 :       0.0000    0.0000    0.0000
  band No.  band energies     occupation
    265       1.4882      1.00000
    266       1.5909      1.00000
    267       1.6254      1.00000
    268       1.7736      1.00000
    269       2.0827      1.00000
    270       2.3355      1.00000
    271       5.2862      0.00000
    272       5.6262      0.00000
    273       5.6656      0.00000
    274       5.7155      0.00000
    275       5.7452      0.00000
    276       5.7637      0.00000
```
The first 12 valence levels, from the gap outwards: 2.3355 2.0827 1.7736 1.6254 1.5909 1.4882 1.4383 1.3806 1.3288 1.3055 0.9690 0.9160
The first 19 conduction levels, from the gap outwards: 5.2862 5.6262 5.6656 5.7155 5.7452 5.7637 5.8027 5.8206 5.8446 5.8783 5.8987 5.9353 5.9396 5.9913 6.0210 6.0585 6.1077 6.1455 6.1750

Snapshot 7, at 10.2 ps:

```
 spin component 2
 k-point     2 :       0.0000    0.0000    0.0000
  band No.  band energies     occupation
    265       1.3708      1.00000
    266       1.4824      1.00000
    267       1.5504      1.00000
    268       1.7322      1.00000
    269       1.8548      1.00000
    270       2.2739      1.00000
    271       5.7124      0.00000
    272       5.7715      0.00000
    273       5.7983      0.00000
    274       5.8297      0.00000
    275       5.8885      0.00000
    276       5.9028      0.00000
```
The first 12 valence levels, from the gap outwards: 2.2739 1.8548 1.7322 1.5504 1.4824 1.3708 1.3485 1.2288 1.1424 1.1184 1.0500 1.0023
The first 19 conduction levels, from the gap outwards: 5.7124 5.7715 5.7983 5.8297 5.8885 5.9028 5.9432 5.9496 5.9756 6.0090 6.0185 6.0831 6.1130 6.1209 6.1496 6.1624 6.2140 6.2685 6.2937

Snapshot 8, at 11.4 ps:

```
 spin component 2
 k-point     2 :       0.0000    0.0000    0.0000
  band No.  band energies     occupation
    265       1.4108      1.00000
    266       1.4707      1.00000
    267       1.6255      1.00000
    268       1.7091      1.00000
    269       1.7758      1.00000
    270       1.8365      1.00000
    271       5.6710      0.00000
    272       5.7706      0.00000
    273       5.7926      0.00000
    274       5.8171      0.00000
    275       5.8401      0.00000
    276       5.8942      0.00000
```
The first 12 valence levels, from the gap outwards: 1.8365 1.7758 1.7091 1.6255 1.4707 1.4108 1.2767 1.1900 1.1581 1.0907 1.0551 1.0166
The first 19 conduction levels, from the gap outwards: 5.6710 5.7706 5.7926 5.8171 5.8401 5.8942 5.9135 5.9269 5.9395 5.9592 5.9685 5.9733 6.0271 6.0523 6.0685 6.0954 6.1191 6.1354 6.1883

| Snapshot | Potential's energy above rest (eV) | DFT's (eV) | Valence edge (eV) | Conduction edge (eV) | Shift of their separation (meV) | The same by the wide groups (meV) |
| --- | --- | --- | --- | --- | --- | --- |
| 1 | 1.852 | 2.982 | 1.9526 | 5.6109 | −606.5 | +39.7 |
| 2 | 2.005 | 3.197 | 2.2279 | 5.5674 | −925.2 | −149.6 |
| 3 | 2.155 | 4.152 | 2.2058 | 5.8079 | −662.7 | −10.6 |
| 4 | 1.908 | 2.808 | 1.9078 | 5.6813 | −491.3 | −84.5 |
| 5 | 2.181 | 2.109 | 2.0848 | 5.7106 | −638.9 | −155.1 |
| 6 | 2.686 | 4.066 | 2.2091 | 5.4562 | −1017.7 | −257.9 |
| 7 | 2.125 | 3.010 | 2.0644 | 5.7419 | −587.2 | −21.4 |
| 8 | 1.901 | 2.895 | 1.8062 | 5.7208 | −350.1 | −31.8 |

The mean shift is −659.9 meV, with a standard error of 76.9 meV over the 8 snapshots. The wide groups, of 12 and 19 levels, give −83.9 meV, and that difference, the standard error and the difference between the two gaps at rest make an error bar of 683.4 meV in quadrature. DFT's mean energy above rest is 1.50 times the potential's. In the snapshots the root mean square displacements along one axis are 15.7 pm for Cl, 14.5 pm for Mn and 13.6 pm for Fr, and the farthest that any atom lies from its site is 0.64 Å.

### Polar waves longer than the supercell

The Born charges haven't been calculated, so the part of the polar phonons whose waves are longer than the supercell isn't given. It would narrow the gap further.

### Thermal expansion

The expansion hasn't been calculated up to these temperatures, so the shifts are at a fixed lattice.

### Error bars and the sum

The sampling error is the standard error over the patterns. The error from the choice of levels is the difference from the wide groups' mean shifts, of −22.4 meV at 0 K, −102.1 meV at 300 K and −235.0 meV at 600 K. The error from the size is the difference between the two supercells' wide groups at 300 K, |−102.1 − (−78.5)| = 23.6 meV, or that difference's standard error of 51.4 meV if it is more. It includes the smaller supercell's sampling noise and its coarser sum over the electrons' wave vectors, and tests no direction in which the two are equally long. At another temperature it is multiplied by the ratio of the wide groups' shifts, capped at 2. The error from the amplitudes is the shift times |1/√r − 1| at 0 K, and times |1/r − 1| above.

| T (K) | Sampling (meV) | Choice of levels (meV) | Supercell's size, by the wider groups (meV) | Amplitudes (meV) | In quadrature (meV) | DFT's restoring work over the harmonic one |
| --- | --- | --- | --- | --- | --- | --- |
| 0 | 48.4 | 138.8 | 11.3 | 14.4 | 148.1 | 1.21 |
| 300 | 86.5 | 408.3 | 51.4 | 239.8 | 484.1 | 1.89 |
| 600 | 115.8 | 604.8 | 102.8 | 464.1 | 777.9 | 2.24 |

| T (K) | In the supercell (meV) |
| --- | --- |
| 0 | −161 ± 148 |
| 300, with strained bonds | −510 ± 484 |
| 600, with strained bonds | −840 ± 778 |
| 300, by classical dynamics | −660 ± 683 |

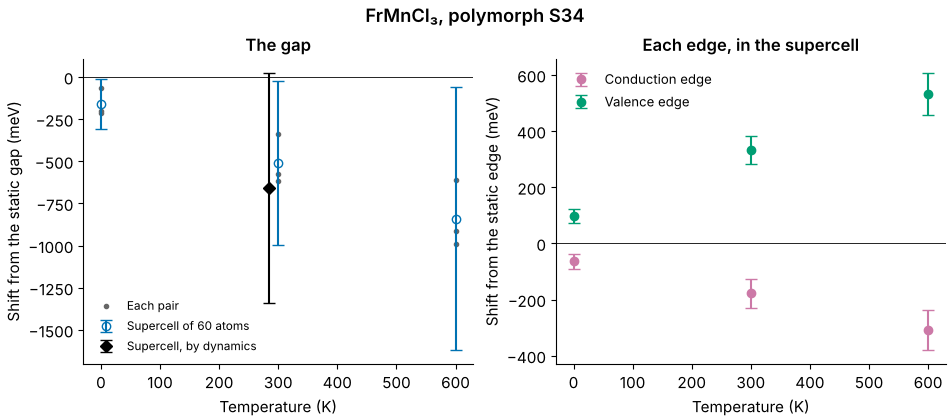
The gap's shift from its value with the atoms at rest, with its error bars (left), and each edge's shift in the main supercell, with its standard error (right). Points of one temperature are set a little apart. The diamond is measured from the potential's own structure at rest. The harmonic points at 300 and 600 K have strained bonds.

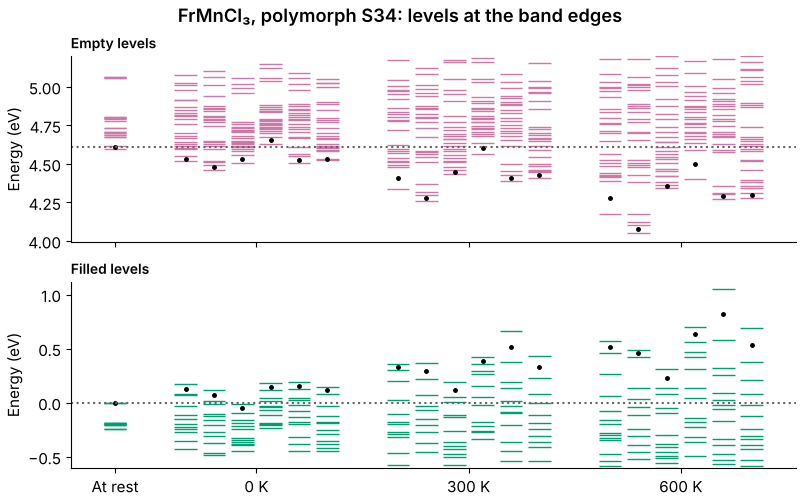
The levels at each band edge's wave vector in the main supercell, at rest and in each displaced arrangement that is used, measured from the highest filled level at rest. Black dots are the means that stand for the edges, and the dotted lines are those at rest.

### Limits

No bar covers the functional's error in the coupling. Self-trapping, spin disorder and spin–orbit coupling are left out. Each edge is followed at one wave vector and in one spin, and another may pass it.

The conduction edge lies among many close levels, so its outermost ones pick out whichever sites the displacements favour. Reversal doesn't cancel that, and it grows with the supercell. Its wider group moves by −12, −51 and −115 meV, which that edge's standard errors don't cover, and the error from the choice of levels is one-sided, towards a smaller shift.

The phonons are those of the potential's own structure, whose atoms lie up to 0.18 Å from DFT's.

At 300 and 600 K DFT's restoring work is over 1.25 times the harmonic one. The amplitudes' error is then one-sided, towards a smaller shift. Rows where it is over 1.5 times are marked as strained. At 600 K the most shortened contact, Cl–Mn, closes from 2.53 to 1.83 Å.

The row by dynamics has 8 snapshots of the potential's anharmonic motion, in which DFT's energy above rest is 1.50 times the potential's and atoms lie up to 0.64 Å from their sites. It is measured from the potential's own structure, whose gap is 4.238 eV and on which DFT's root mean square force is 0.97 eV/Å, so its edges need not be the same states. Its bar covers that gap's difference from DFT's structure's, sampling and the choice of levels. It lacks the supercell's zero-point motion, so it can't be set against the row at 0 K.

The polar waves longer than the supercell are left out, and would narrow the gap further.

Thermal expansion is left out.

The harmonic row at 300 K has strained bonds and the one by dynamics has its limits above, so neither is preferred, and their difference is a further measure of the error.

### Wall time and hardware

Phonons by finite displacements in PET-MAD, supercells of 60 and 20 atoms: 54 s of wall time on 16 virtual x86-64 CPUs (AMD EPYC), loading included
VASP, r²SCAN+rVV10+U with spin, self-consistent supercell of 60 atoms: 16 min of wall time in one run, on 60 virtual x86-64 CPUs of shared hosts
VASP, r²SCAN+rVV10+U with spin, self-consistent supercell of 60 atoms: a median of 28 min of wall time each (17 to 42 over 18 runs, to the nearest minute), on 16 virtual x86-64 CPUs of shared hosts
VASP, r²SCAN+rVV10+U with spin, self-consistent supercell of 20 atoms: a median of 2 min of wall time each (2 to 4 over 5 runs, to the nearest minute), on 16 virtual x86-64 CPUs of shared hosts
VASP, r²SCAN+rVV10+U with spin, the cell of 20 atoms on a 4×4×2 mesh: 13 min of wall time on 60 virtual x86-64 CPUs
VASP, r²SCAN+rVV10+U with spin, snapshot of the dynamics in a supercell of 60 atoms: a median of 20 min of wall time each (17 to 24 over 9 runs, to the nearest minute), on 16 virtual x86-64 CPUs of shared hosts
Molecular dynamics in PET-MAD, 60 atoms, 3800 steps: 477 s of wall time on 16 virtual x86-64 CPUs (AMD EPYC), loading included

## Absorption with the atoms in motion, of FrMnCl3 in polymorph S34

Structure: S34 (P1), 20 atoms
Spins: collinear, with opposed sublattices (Mn↑, Mn↓, Mn↓, Mn↑), held fully ordered at every temperature; U − J: Mn 1.6 eV, from the calculation of the Hubbard U

Displacing a supercell's atoms lets light drive transitions that the static crystal forbids, by momentum or by symmetry, and it shifts and smears the allowed ones. So the independent-particle spectrum of the main supercell of 60 atoms, from the calculation of the gap against temperature, is compared at rest and as displaced for 300 K. Each is VASP's, in r²SCAN+rVV10+U at the held density, on a 2×2×2 mesh of 4 distinct wave vectors, with Gaussians of 0.1 eV. It is used up to 5.84 eV, within which the empty bands cover every transition. The density comes from one wave vector and the mesh need not have the crystal's symmetry, so directions that should be alike can differ a little.

### At rest

The least gap on the mesh is 4.2820 eV. VASP printed these diagonal components:

```
  frequency dependent IMAGINARY DIELECTRIC FUNCTION (independent particle, no local field effects) density-density
     E(ev)      X         Y         Z
    2.500000    0.000000    0.000000    0.000000
    2.600000    0.000000    0.000000    0.000000
    2.700000    0.000000    0.000000    0.000000
    2.800000    0.000000    0.000000    0.000000
    2.900000    0.000000    0.000000    0.000000
    3.000000    0.000000    0.000000    0.000000
    3.100000    0.000000    0.000000    0.000000
    3.200000    0.000000    0.000000    0.000000
    3.300000    0.000000    0.000000    0.000000
    3.400000    0.000000    0.000000    0.000000
    3.500000    0.000000    0.000000    0.000000
    3.600000    0.000000    0.000000    0.000000
    3.700000    0.000000    0.000000    0.000000
    3.800000    0.000000    0.000000    0.000000
    3.900000    0.000000    0.000000    0.000000
    4.000000    0.000011    0.000012    0.000001
    4.100000    0.002129    0.002152    0.000133
    4.200000    0.064841    0.063263    0.005711
    4.300000    0.370690    0.373366    0.070621
    4.400000    0.597527    0.621798    0.344039
    4.500000    0.683489    0.670822    0.884276
    4.600000    0.743115    0.735170    1.529326
    4.700000    0.521205    0.514018    1.373299
    4.800000    0.250725    0.249021    0.530616
    4.900000    0.154610    0.152764    0.100950
    5.000000    0.284376    0.279198    0.156122
    5.100000    0.475611    0.476053    0.469016
    5.200000    0.711332    0.690779    1.046984
    5.300000    0.703202    0.634700    1.776058
    5.400000    0.688913    0.698951    1.626847
    5.500000    0.992746    1.113059    1.167135
    5.600000    1.465904    1.526225    1.116714
    5.700000    1.547684    1.568478    1.320037
    5.800000    1.283973    1.230321    1.827499
```

### At 300 K, snapshot 2

The least gap on the mesh is 3.1488 eV. VASP printed these diagonal components:

```
  frequency dependent IMAGINARY DIELECTRIC FUNCTION (independent particle, no local field effects) density-density
     E(ev)      X         Y         Z
    2.500000    0.000000    0.000000    0.000000
    2.600000    0.000000    0.000000    0.000000
    2.700000    0.000000    0.000000    0.000000
    2.800000    0.000000    0.000000    0.000000
    2.900000    0.000014    0.000004    0.000001
    3.000000    0.000801    0.000251    0.000063
    3.100000    0.006514    0.002116    0.000548
    3.200000    0.012777    0.004539    0.001314
    3.300000    0.020744    0.009298    0.004405
    3.400000    0.016636    0.016642    0.014415
    3.500000    0.019772    0.021074    0.018945
    3.600000    0.101683    0.068251    0.050343
    3.700000    0.307839    0.161419    0.186800
    3.800000    0.247920    0.162836    0.209563
    3.900000    0.147607    0.198709    0.181825
    4.000000    0.177255    0.243800    0.262122
    4.100000    0.252747    0.248066    0.356767
    4.200000    0.275751    0.251078    0.340393
    4.300000    0.329283    0.294093    0.308638
    4.400000    0.452783    0.338412    0.331345
    4.500000    0.529207    0.426279    0.420823
    4.600000    0.578750    0.550555    0.627248
    4.700000    0.662028    0.669370    0.730068
    4.800000    0.707560    0.753927    0.857743
    4.900000    0.639917    0.773001    0.957861
    5.000000    0.575228    0.709286    0.966732
    5.100000    0.593692    0.645393    0.950552
    5.200000    0.722262    0.739553    0.989512
    5.300000    0.811814    0.757894    1.103567
    5.400000    0.874491    0.804465    1.204921
    5.500000    0.923710    0.953280    1.442207
    5.600000    1.040739    1.095435    1.815453
    5.700000    1.151573    1.261006    2.102015
    5.800000    1.263269    1.389811    2.344358
```

### At 300 K, snapshot 4

The least gap on the mesh is 3.7114 eV. VASP printed these diagonal components:

```
  frequency dependent IMAGINARY DIELECTRIC FUNCTION (independent particle, no local field effects) density-density
     E(ev)      X         Y         Z
    2.500000    0.000000    0.000000    0.000000
    2.600000    0.000000    0.000000    0.000000
    2.700000    0.000000    0.000000    0.000000
    2.800000    0.000000    0.000000    0.000000
    2.900000    0.000000    0.000000    0.000000
    3.000000    0.000000    0.000000    0.000000
    3.100000    0.000000    0.000000    0.000000
    3.200000    0.000000    0.000000    0.000000
    3.300000    0.000000    0.000000    0.000000
    3.400000    0.000000    0.000000    0.000000
    3.500000    0.000027    0.000027    0.000006
    3.600000    0.001465    0.001468    0.000347
    3.700000    0.015111    0.014613    0.003773
    3.800000    0.049518    0.044142    0.011597
    3.900000    0.097352    0.080691    0.024950
    4.000000    0.169593    0.120153    0.062316
    4.100000    0.299343    0.239913    0.145761
    4.200000    0.374108    0.370956    0.289250
    4.300000    0.397479    0.411823    0.329683
    4.400000    0.418705    0.463864    0.378402
    4.500000    0.472690    0.589749    0.560170
    4.600000    0.557873    0.719308    0.694712
    4.700000    0.643686    0.818709    0.811563
    4.800000    0.623564    0.744303    0.959332
    4.900000    0.594730    0.607712    1.034614
    5.000000    0.665727    0.662949    1.063114
    5.100000    0.790966    0.710630    1.035236
    5.200000    0.775847    0.775940    1.030114
    5.300000    0.730852    0.829015    1.134335
    5.400000    0.825443    0.906428    1.205756
    5.500000    0.964425    1.020446    1.414532
    5.600000    1.098668    1.138532    1.811889
    5.700000    1.245425    1.202548    2.225527
    5.800000    1.417153    1.391569    2.671866
```

### At 300 K, snapshot 6

The least gap on the mesh is 2.9587 eV. VASP printed these diagonal components:

```
  frequency dependent IMAGINARY DIELECTRIC FUNCTION (independent particle, no local field effects) density-density
     E(ev)      X         Y         Z
    2.500000    0.000000    0.000000    0.000000
    2.600000    0.000000    0.000000    0.000000
    2.700000    0.000003    0.000008    0.000000
    2.800000    0.000244    0.000558    0.000037
    2.900000    0.002393    0.005477    0.000391
    3.000000    0.003226    0.007448    0.000568
    3.100000    0.001179    0.004112    0.000358
    3.200000    0.003818    0.015069    0.002061
    3.300000    0.011904    0.029742    0.006556
    3.400000    0.023843    0.033709    0.011492
    3.500000    0.077269    0.066524    0.019185
    3.600000    0.111757    0.113565    0.053813
    3.700000    0.082831    0.130475    0.127757
    3.800000    0.082106    0.117545    0.134949
    3.900000    0.125080    0.165539    0.097868
    4.000000    0.240076    0.349144    0.175869
    4.100000    0.302532    0.486010    0.386330
    4.200000    0.351920    0.483648    0.415976
    4.300000    0.379379    0.425989    0.445820
    4.400000    0.430784    0.419892    0.489263
    4.500000    0.541913    0.544470    0.533281
    4.600000    0.539840    0.656178    0.561093
    4.700000    0.501423    0.607939    0.586848
    4.800000    0.631132    0.608408    0.779235
    4.900000    0.751259    0.722800    0.917425
    5.000000    0.760101    0.762992    1.049338
    5.100000    0.780228    0.786684    1.058847
    5.200000    0.789429    0.808812    1.055849
    5.300000    0.888416    0.812872    1.132660
    5.400000    1.028004    0.902963    1.298886
    5.500000    1.094987    0.967725    1.528187
    5.600000    1.152184    1.074729    1.850495
    5.700000    1.240650    1.217508    2.325700
    5.800000    1.348264    1.421881    2.743569
```

### At 300 K, snapshot 8

The least gap on the mesh is 3.8521 eV. VASP printed these diagonal components:

```
  frequency dependent IMAGINARY DIELECTRIC FUNCTION (independent particle, no local field effects) density-density
     E(ev)      X         Y         Z
    2.500000    0.000000    0.000000    0.000000
    2.600000    0.000000    0.000000    0.000000
    2.700000    0.000000    0.000000    0.000000
    2.800000    0.000000    0.000000    0.000000
    2.900000    0.000000    0.000000    0.000000
    3.000000    0.000000    0.000000    0.000000
    3.100000    0.000000    0.000000    0.000000
    3.200000    0.000000    0.000000    0.000000
    3.300000    0.000000    0.000000    0.000000
    3.400000    0.000000    0.000000    0.000000
    3.500000    0.000000    0.000000    0.000000
    3.600000    0.000057    0.000010    0.000003
    3.700000    0.004584    0.000883    0.000351
    3.800000    0.066571    0.017654    0.007780
    3.900000    0.208286    0.091858    0.056679
    4.000000    0.230140    0.182513    0.132817
    4.100000    0.277899    0.289843    0.170939
    4.200000    0.318559    0.417816    0.232036
    4.300000    0.307865    0.491115    0.257943
    4.400000    0.272526    0.440606    0.279425
    4.500000    0.397983    0.420204    0.366839
    4.600000    0.620955    0.604489    0.512817
    4.700000    0.823765    0.706791    0.671560
    4.800000    0.885666    0.608669    0.849119
    4.900000    0.740766    0.637025    1.087037
    5.000000    0.672196    0.720633    1.119005
    5.100000    0.769842    0.758005    0.980063
    5.200000    0.878499    0.797728    1.022154
    5.300000    0.919055    0.917071    1.243210
    5.400000    0.891540    0.937344    1.395950
    5.500000    0.948282    0.947523    1.581986
    5.600000    1.095238    1.061974    1.973144
    5.700000    1.223600    1.247310    2.372745
    5.800000    1.260809    1.312176    2.606616
```

### The onset and the weight

VASP's data file has the same curves more finely. Averaged over the three directions, over steps of 0.02 eV, and over each pair of arrangements, they are:

```
E (eV), at rest, snapshots 2 and 4, snapshots 6 and 8
2.78 0.0000 0.0000 0.0001
2.80 0.0000 0.0000 0.0001
2.82 0.0000 0.0000 0.0003
2.84 0.0000 0.0000 0.0005
2.86 0.0000 0.0000 0.0007
2.88 0.0000 0.0000 0.0010
2.90 0.0000 0.0000 0.0014
2.92 0.0000 0.0000 0.0017
2.94 0.0000 0.0000 0.0020
2.96 0.0000 0.0000 0.0021
2.98 0.0000 0.0001 0.0020
3.00 0.0000 0.0002 0.0019
3.02 0.0000 0.0003 0.0016
3.04 0.0000 0.0005 0.0013
3.06 0.0000 0.0008 0.0011
3.08 0.0000 0.0012 0.0009
3.10 0.0000 0.0015 0.0010
3.12 0.0000 0.0019 0.0012
3.14 0.0000 0.0022 0.0015
3.16 0.0000 0.0025 0.0021
3.18 0.0000 0.0028 0.0027
3.20 0.0000 0.0031 0.0035
3.22 0.0000 0.0035 0.0044
3.24 0.0000 0.0040 0.0053
3.26 0.0000 0.0046 0.0062
3.28 0.0000 0.0052 0.0072
3.30 0.0000 0.0057 0.0080
3.32 0.0000 0.0062 0.0088
3.34 0.0000 0.0067 0.0094
3.36 0.0000 0.0071 0.0100
3.38 0.0000 0.0075 0.0106
3.40 0.0000 0.0079 0.0115
3.42 0.0000 0.0083 0.0130
3.44 0.0000 0.0086 0.0153
3.46 0.0000 0.0089 0.0185
3.48 0.0000 0.0093 0.0225
3.50 0.0000 0.0100 0.0272
3.52 0.0000 0.0115 0.0320
3.54 0.0000 0.0144 0.0366
3.56 0.0000 0.0193 0.0405
3.58 0.0000 0.0269 0.0438
3.60 0.0000 0.0375 0.0465
3.62 0.0000 0.0511 0.0489
3.64 0.0000 0.0672 0.0512
3.66 0.0000 0.0844 0.0535
3.68 0.0000 0.1008 0.0557
3.70 0.0000 0.1147 0.0578
3.72 0.0000 0.1243 0.0597
3.74 0.0000 0.1289 0.0616
3.76 0.0000 0.1290 0.0638
3.78 0.0000 0.1258 0.0669
3.80 0.0000 0.1209 0.0712
3.82 0.0000 0.1165 0.0774
3.84 0.0000 0.1138 0.0858
3.86 0.0000 0.1138 0.0965
3.88 0.0000 0.1166 0.1094
3.90 0.0000 0.1220 0.1243
3.92 0.0000 0.1294 0.1409
3.94 0.0000 0.1384 0.1589
3.96 0.0000 0.1486 0.1779
3.98 0.0000 0.1600 0.1979
4.00 0.0000 0.1726 0.2184
4.02 0.0000 0.1868 0.2394
4.04 0.0001 0.2027 0.2604
4.06 0.0002 0.2202 0.2810
4.08 0.0007 0.2386 0.3007
4.10 0.0015 0.2570 0.3188
4.12 0.0035 0.2743 0.3345
4.14 0.0073 0.2894 0.3474
4.16 0.0143 0.3015 0.3573
4.18 0.0263 0.3104 0.3646
4.20 0.0452 0.3168 0.3699
4.22 0.0728 0.3217 0.3740
4.24 0.1102 0.3262 0.3775
4.26 0.1573 0.3313 0.3805
4.28 0.2122 0.3376 0.3829
4.30 0.2716 0.3452 0.3846
4.32 0.3314 0.3540 0.3854
4.34 0.3878 0.3636 0.3854
4.36 0.4383 0.3738 0.3853
4.38 0.4822 0.3849 0.3860
4.40 0.5210 0.3974 0.3890
4.42 0.5577 0.4121 0.3954
4.44 0.5959 0.4296 0.4064
4.46 0.6390 0.4504 0.4224
4.48 0.6892 0.4741 0.4432
4.50 0.7465 0.4999 0.4676
4.52 0.8089 0.5264 0.4937
4.54 0.8719 0.5524 0.5195
4.56 0.9293 0.5770 0.5435
4.58 0.9744 0.5999 0.5645
4.60 1.0011 0.6213 0.5824
4.62 1.0055 0.6419 0.5976
4.64 0.9859 0.6623 0.6110
4.66 0.9433 0.6827 0.6237
4.68 0.8807 0.7030 0.6365
4.70 0.8021 0.7225 0.6498
4.72 0.7124 0.7401 0.6637
4.74 0.6168 0.7546 0.6783
4.76 0.5203 0.7653 0.6937
4.78 0.4280 0.7717 0.7099
4.80 0.3442 0.7742 0.7271
4.82 0.2724 0.7739 0.7450
4.84 0.2150 0.7720 0.7631
4.86 0.1733 0.7699 0.7804
4.88 0.1475 0.7685 0.7959
4.90 0.1370 0.7680 0.8092
4.92 0.1400 0.7685 0.8202
4.94 0.1545 0.7696 0.8291
4.96 0.1775 0.7710 0.8365
4.98 0.2067 0.7725 0.8426
5.00 0.2401 0.7738 0.8473
5.02 0.2768 0.7751 0.8505
5.04 0.3172 0.7765 0.8524
5.06 0.3627 0.7787 0.8534
5.08 0.4148 0.7823 0.8542
5.10 0.4740 0.7879 0.8557
5.12 0.5397 0.7956 0.8587
5.14 0.6098 0.8053 0.8637
5.16 0.6811 0.8162 0.8709
5.18 0.7506 0.8276 0.8803
5.20 0.8160 0.8388 0.8922
5.22 0.8760 0.8497 0.9068
5.24 0.9295 0.8604 0.9240
5.26 0.9755 0.8711 0.9434
5.28 1.0120 0.8825 0.9643
5.30 1.0372 0.8946 0.9855
5.32 1.0493 0.9076 1.0062
5.34 1.0487 0.9214 1.0255
5.36 1.0378 0.9362 1.0433
5.38 1.0214 0.9522 1.0599
5.40 1.0053 0.9704 1.0758
5.42 0.9959 0.9918 1.0920
5.44 0.9980 1.0171 1.1095
5.46 1.0146 1.0470 1.1292
5.48 1.0464 1.0815 1.1519
5.50 1.0916 1.1199 1.1784
5.52 1.1464 1.1614 1.2088
5.54 1.2061 1.2046 1.2432
5.56 1.2656 1.2482 1.2815
5.58 1.3209 1.2914 1.3233
5.60 1.3691 1.3334 1.3681
5.62 1.4085 1.3739 1.4151
5.64 1.4386 1.4133 1.4634
5.66 1.4599 1.4522 1.5118
5.68 1.4728 1.4913 1.5592
5.70 1.4783 1.5314 1.6044
5.72 1.4774 1.5729 1.6467
5.74 1.4716 1.6158 1.6858
5.76 1.4628 1.6597 1.7215
5.78 1.4537 1.7036 1.7537
5.80 1.4477 1.7462 1.7819
5.82 1.4488 1.7860 1.8056
```

Each is summed from zero, a row standing for 0.01 eV on either side, and the table gives the photon energy by which the area reaches each value. Areas are used since the mesh leaves spikes in the curve itself.

| Area under ε₂ from zero (eV) | Reached at rest by (eV) | At 300 K, snapshots 2 and 4 (eV) | At 300 K, snapshots 6 and 8 (eV) | Shift (meV) |
| --- | --- | --- | --- | --- |
| 0.01 | 4.276 | 3.683 | 3.647 | −611 ± 18 |
| 0.03 | 4.343 | 3.849 | 3.911 | −463 ± 31 |
| 0.1 | 4.474 | 4.197 | 4.180 | −286 ± 9 |
| 0.3 | 4.697 | 4.644 | 4.636 | −57 ± 4 |
| 1 | 5.656 | 5.490 | 5.456 | −183 ± 17 |

The area in each window, in eV, shows how the motion changes the absorption there.

| Window (eV) | At rest | At 300 K |
| --- | --- | --- |
| 2.5 to 3.0 | 0.0000 | 0.0001 ± 0.0001 |
| 3.0 to 3.5 | 0.0000 | 0.0030 ± 0.0007 |
| 3.5 to 4.0 | 0.0000 | 0.0449 ± 0.0033 |
| 4.0 to 4.5 | 0.1188 | 0.1725 ± 0.0078 |
| 4.5 to 5.0 | 0.2788 | 0.3484 ± 0.0049 |
| 5.0 to 5.5 | 0.3991 | 0.4618 ± 0.0195 |

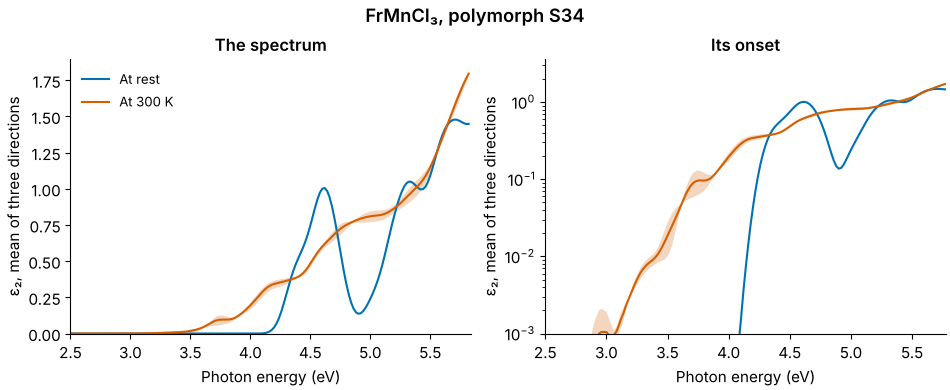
The imaginary part of the permittivity in a supercell of 60 atoms of PET-MAD's structure, at rest and displaced as at 300 K, on a linear and a logarithmic scale. The shading spans the two pairs of arrangements. Both curves have the same Gaussian smearing of 0.1 eV.

### Limits

Both curves are for PET-MAD's version of the structure, and not DFT's. At rest its gap is 4.24 eV where DFT's structure has 4.60 eV, and DFT's root mean square force on it is 0.97 eV/Å. So its band edges and its spectrum at rest differ from the polymorph's own, which no bar covers.

The mesh's least gap at rest is 4.28 eV, against 4.24 eV at the wave vectors where the gap's shift is followed. A mesh this coarse can leave false peaks in either curve, and no finer one was tried.

The smallest areas can follow the smearing's tail and each arrangement's outermost levels, whose least gaps on the mesh are 3.15, 3.71, 2.96 and 3.85 eV. Those depend on the supercell's size, so these shifts aren't the gap's.

Electrons and holes don't interact, the gap is that of r²SCAN+rVV10+U, and spin–orbit coupling, thermal expansion and polar waves longer than the supercell are left out.

The bars are half the difference between two pairs of arrangements, and at least one in the last digit. They cover sampling alone, and two pairs can agree by chance.

The arrangements are snapshots of classical dynamics in PET-MAD, with no zero-point motion. The farthest that an atom lies from its site in each is 0.42, 0.45, 0.59 and 0.58 Å.

### Wall time and hardware

VASP, r²SCAN+rVV10+U with spin, self-consistent density and optical spectrum of a supercell of 60 atoms: 26 min of wall time in one run, on 60 virtual x86-64 CPUs of shared hosts, with one rank on each or on every other one
VASP, r²SCAN+rVV10+U with spin, self-consistent density and optical spectrum of a supercell of 60 atoms: a median of 35.5 min of wall time each (30 to 51 over 4 runs, to the nearest minute), on 16 virtual x86-64 CPUs of shared hosts

